# Simulated properties of Yb4Pb3Se3N12, polymorph F1

The nominal charges in Yb4Pb3Se3N12 are Yb +3, Pb +4, Se +4 and N -3. A structure search gave the polymorphs and their orderings their names. “The learned potential” is the interatomic potential of that search. PET-MAD and PET-OMat are open learned potentials, and are named wherever they're used. Our DFT code, like VASP, is a plane-wave DFT code. These logs supplement a report on the compound, whose other calculations supply the inputs that aren't derived here.

F1-1, one ordering of polymorph F1, as partly relaxed in r²SCAN+rVV10 with no U, in fractional coordinates:
P1; a 6.118, b 6.129, c 25.972, α 83.4, β 88.4, γ 77.1
Yb 0.802 0.078 0.143
Yb 0.811 0.686 0.906
Yb 0.303 0.099 0.098
Yb 0.311 0.713 0.856
Yb 0.305 0.575 0.144
Yb 0.313 0.189 0.903
Yb 0.804 0.601 0.094
Yb 0.813 0.210 0.857
Pb 0.541 0.404 0.000
Pb 0.052 0.516 0.765
Pb 0.564 0.772 0.235
Pb 0.071 0.885 0.000
Pb 0.573 0.999 0.765
Pb 0.042 0.289 0.235
Se 0.526 0.254 0.231
Se 0.577 0.917 0.000
Se 0.089 0.033 0.768
Se 0.079 0.810 0.231
Se 0.035 0.372 0.000
Se 0.536 0.478 0.768
N 0.897 0.883 0.546
N 0.885 0.992 0.361
N 0.056 0.467 0.857
N 0.551 0.353 0.095
N 0.727 0.853 0.545
N 0.837 0.403 0.638
N 0.288 0.744 0.639
N 0.824 0.503 0.452
N 0.064 0.935 0.905
N 0.559 0.820 0.144
N 0.725 0.940 0.359
N 0.790 0.334 0.454
N 0.396 0.385 0.547
N 0.388 0.491 0.361
N 0.568 0.958 0.857
N 0.057 0.846 0.097
N 0.228 0.351 0.545
N 0.342 0.903 0.639
N 0.793 0.239 0.639
N 0.323 0.002 0.452
N 0.559 0.442 0.903
N 0.047 0.329 0.144
N 0.224 0.446 0.360
N 0.293 0.832 0.454
Yb has 4 N at 2.25–2.41 Å; Pb has 1 or 2 N at 2.35–2.51 Å; N–N contacts of 1.10 Å.
By those neighbours, the Yb polyhedra share corners and edges with one another and form sheets; no two Pb share an anion; no two Se share an anion. All the bonds between cations and anions together form isolated groups and sheets.

A calculation below may use another cell or other axes, or relax the structure again.

## Magnetism of Yb4Pb3Se3N12, polymorph F1

These runs look for the magnetic ground state. They fix a Hubbard U, try several fillings of the open shells, and go on to compare spin orders where there are any to compare.

Starting structure, polymorph F1 (state F1-1), from a relaxation in r²SCAN+rVV10 that didn't meet its tolerances
atoms  volume (Å³ an atom)
44     21.430

Our DFT code, linear response in r²SCAN+U, polymorph F1, in a first state, with U in = Yb 4.0 eV, cell repeated 2×1×1
Crystal: 88 atoms, lattice volume = 1885.822 Å³
Yb (atom 30 and its equivalents): n₀ = 13.0322, χ₀ = -0.1191 eV⁻¹, χ = -0.0773 eV⁻¹, U = 4.509 eV
Yb (atom 31 and its equivalents): n₀ = 13.0509, χ₀ = -0.3950 eV⁻¹, χ = -0.1173 eV⁻¹, U = 5.976 eV
Yb (atom 32 and its equivalents): n₀ = 13.0897, χ₀ = -1.4720 eV⁻¹, χ = -0.1493 eV⁻¹, U = 6.022 eV
Yb (atom 33 and its equivalents): n₀ = 13.0314, χ₀ = -0.1046 eV⁻¹, χ = -0.0721 eV⁻¹, U = 4.289 eV
Yb (atom 34 and its equivalents): n₀ = 13.0325, χ₀ = -0.1096 eV⁻¹, χ = -0.0740 eV⁻¹, U = 4.359 eV
Yb (atom 35 and its equivalents): n₀ = 13.0940, χ₀ = -1.4970 eV⁻¹, χ = -0.1495 eV⁻¹, U = 6.022 eV
Yb (atom 36 and its equivalents): n₀ = 13.0563, χ₀ = -0.5562 eV⁻¹, χ = -0.1254 eV⁻¹, U = 6.170 eV
Yb (atom 37 and its equivalents): n₀ = 13.0308, χ₀ = -0.1118 eV⁻¹, χ = -0.0747 eV⁻¹, U = 4.409 eV

Our DFT code, linear response in r²SCAN+U, polymorph F1, in the lowest state of an earlier search, with U in = Yb 5.22 eV, cell repeated 2×1×1
Crystal: 88 atoms, lattice volume = 1885.822 Å³
Yb (atom 30 and its equivalents): n₀ = 13.0038, χ₀ = -0.0402 eV⁻¹, χ = -0.0364 eV⁻¹, U = 2.613 eV
Yb (atom 31 and its equivalents): n₀ = 13.0033, χ₀ = -0.0438 eV⁻¹, χ = -0.0388 eV⁻¹, U = 2.888 eV
Yb (atom 32 and its equivalents): n₀ = 13.0087, χ₀ = -0.0688 eV⁻¹, χ = -0.0537 eV⁻¹, U = 4.062 eV
Yb (atom 33 and its equivalents): n₀ = 13.0040, χ₀ = -0.0394 eV⁻¹, χ = -0.0357 eV⁻¹, U = 2.595 eV
Yb (atom 34 and its equivalents): n₀ = 13.0044, χ₀ = -0.0401 eV⁻¹, χ = -0.0362 eV⁻¹, U = 2.644 eV
Yb (atom 35 and its equivalents): n₀ = 13.0134, χ₀ = -0.0949 eV⁻¹, χ = -0.0658 eV⁻¹, U = 4.649 eV
Yb (atom 36 and its equivalents): n₀ = 13.0049, χ₀ = -0.0522 eV⁻¹, χ = -0.0444 eV⁻¹, U = 3.374 eV
Yb (atom 37 and its equivalents): n₀ = 13.0034, χ₀ = -0.0392 eV⁻¹, χ = -0.0357 eV⁻¹, U = 2.550 eV

Our DFT code, linear response in r²SCAN+U, polymorph F1, in the lowest state of an earlier search, with U in = Yb 3.17 eV, cell repeated 2×1×1
Crystal: 88 atoms, lattice volume = 1885.822 Å³
The response gave no U.

Mean energy of the shell's filled levels (eV), polymorph F1, and the U at which r²SCAN+U meets HSE06: U in + (HSE06 − at U in) / (at U in + 1 − at U in)
element  measured from                      HSE06   at U in  at U in + 1  U (eV)
Yb       the mean of the filled N p levels  -0.154  0.901    0.015        4.36

Our DFT code, linear response in r²SCAN+U, polymorph F1, in the lowest state of the search below, with U in = Yb 4.36 eV, cell repeated 2×1×1
Crystal: 88 atoms, lattice volume = 1885.822 Å³
The response gave no U.

Mean energy of the shell's filled levels (eV), polymorph F1, and the U at which r²SCAN+U meets HSE06: U in + (HSE06 − at U in) / (at U in + 1 − at U in)
element  measured from                      HSE06   at U in  at U in + 1  U (eV)
Yb       the mean of the filled N p levels  -0.154  -0.163   -0.935       4.35

U by element, polymorph F1. The U used comes from the state before the last search, as the mean over that element's sites, and the last column is how far it moves when recalculated in that search's lowest state
element  U used (eV)  from              change (eV)
Yb       4.36         matched to HSE06  -0.01

Occupation-matrix control in r²SCAN+U, polymorph F1, Yb with 13 electrons: 11 of 11 starts converged (its two orbital bases give 11 distinct high-spin fillings), and the lowest 10 are listed.

start                                                                                     above lowest (eV an ion)  gap (eV)  moments (μB)
↑ z3 xz2 yz2 z(x2-y2) xyz x(x2-3y2) y(3x2-y2), ↓ z3 yz2 z(x2-y2) xyz x(x2-3y2) y(3x2-y2)  0.0000                    0.00      Yb |m| 0.92 to 0.96
↑ x3 y3 z3 x(y2-z2) y(z2-x2) z(x2-y2) xyz, ↓ y3 z3 x(y2-z2) y(z2-x2) z(x2-y2) xyz         0.0004                    0.00      Yb |m| 0.91 to 0.96
↑ x3 y3 z3 x(y2-z2) y(z2-x2) z(x2-y2) xyz, ↓ x3 y3 x(y2-z2) y(z2-x2) z(x2-y2) xyz         0.0005                    0.00      Yb |m| 0.91 to 0.96
↑ z3 xz2 yz2 z(x2-y2) xyz x(x2-3y2) y(3x2-y2), ↓ z3 xz2 yz2 z(x2-y2) xyz y(3x2-y2)        0.0005                    0.00      Yb |m| 0.91 to 0.96
↑ z3 xz2 yz2 z(x2-y2) xyz x(x2-3y2) y(3x2-y2), ↓ z3 xz2 yz2 z(x2-y2) xyz x(x2-3y2)        0.0006                    0.00      Yb |m| 0.91 to 0.96
↑ x3 y3 z3 x(y2-z2) y(z2-x2) z(x2-y2) xyz, ↓ x3 z3 x(y2-z2) y(z2-x2) z(x2-y2) xyz         0.0007                    0.00      Yb |m| 0.92 to 0.96
↑ z3 xz2 yz2 z(x2-y2) xyz x(x2-3y2) y(3x2-y2), ↓ z3 xz2 z(x2-y2) xyz x(x2-3y2) y(3x2-y2)  0.0009                    0.00      Yb |m| 0.92 to 0.96
↑ x3 y3 z3 x(y2-z2) y(z2-x2) z(x2-y2) xyz, ↓ x3 y3 z3 x(y2-z2) z(x2-y2) xyz               0.0606                    0.02      Yb |m| 0.91 to 0.98
↑ x3 y3 z3 x(y2-z2) y(z2-x2) z(x2-y2) xyz, ↓ x3 y3 z3 y(z2-x2) z(x2-y2) xyz               0.0614                    0.02      Yb |m| 0.91 to 0.98
↑ x3 y3 z3 x(y2-z2) y(z2-x2) z(x2-y2) xyz, ↓ x3 y3 z3 x(y2-z2) y(z2-x2) xyz               0.0889                    0.00      Yb |m| 0.91 to 1.00

The routes to the ground state at that U, polymorph F1. Each is named for its start, which the run is free to leave. The fillings tried have the nominal charge's count of electrons, or one within an electron of it. Where none of them beat the state that the search began with, an element's lowest filling is that state's
route                          E (eV)         gap (eV)  moments (μB)
lowest of all                  -224099.26568  0.0       Yb +0.96,+0.95,+0.92,+0.96,+0.96,+0.92,+0.94,+0.96
each element's lowest filling  -224099.26567  0.0       Yb +0.96,+0.95,+0.92,+0.96,+0.96,+0.92,+0.94,+0.96
Our code's search              not converged            none
U-ramping                      not converged            none

Unlike fillings after relaxation of the cell and atoms in r²SCAN+U+D4, polymorph F1. The spin orders are calculated on filling 1
state      atoms  volume (Å³ an atom)  space group  E (eV)         gap (eV)  moments (μB)
filling 1  44     21.594               P1           -224105.34342  0.665     Yb +0.98,+0.97,+0.97,+0.98,+0.98,+0.97,+0.97,+0.98
filling 2  44     21.592               P1           -224105.3409   0.665     Yb +0.98,+0.97,+0.97,+0.98,+0.98,+0.97,+0.97,+0.98

The primitive cell to which the supercells and wavevectors below refer, and its spins, polymorph F1
a =   6.0628  -0.0624   0.0016  (Å; length 6.063)
b =   1.2998   5.9221   0.0064  (Å; length 6.063)
c =   0.6807   2.8990  26.4065  (Å; length 26.574)
element  fractional position   moment (μB)
Yb       0.8047 0.0756 0.1445  +0.97
Yb       0.8051 0.6849 0.9024  +0.97
Yb       0.3017 0.0918 0.0976  +0.97
Yb       0.3093 0.7160 0.8550  +0.97
Yb       0.3082 0.5722 0.1446  +0.97
Yb       0.3165 0.1965 0.9020  +0.97
Yb       0.8123 0.6026 0.0971  +0.97
Yb       0.8127 0.2127 0.8550  +0.97

Collinear spin orders in r²SCAN+U, polymorph F1, with the occupation matrices held (which in tests changed such energies by up to about a third): the lowest 14 of 35, each against parallel spins in its own supercell (rows of the matrix on the primitive cell)
supercell    spins             above parallel (meV a primitive cell)  gap (eV)
110/020/001  uuuuudduddddduud  -12.827                                0.14
110/020/001  uddduuudduuudddu  -12.742                                0.14
110/020/001  ududdudddududduu  -12.613                                0.14
110/020/001  duddddududuuuudu  -12.211                                0.14
100/010/001  udduuddu          -12.191                                0.69
100/010/001  uudduudd          -12.142                                0.69
100/010/001  uududdud          -11.825                                0.73
100/010/001  uudddduu          -11.774                                0.73
101/011/002  duududduudduduud  -11.740                                0.14
110/020/001  udddduuuduuuuddd  -11.736                                0.14
100/010/001  ududdudu          -11.716                                0.73
100/010/001  uuuudddd          -11.716                                0.73
100/020/001  udddudduuuudduud  -11.710                                0.54
100/010/001  uuuddddu          -11.664                                0.73

The order that is called the lowest from here on, polymorph F1
uuuuudduddddduud in 110/020/001

Heisenberg fit, E = −Σ J s·s′ over pairs of unit spins within 13.5 Å, polymorph F1: 35 orders, rms energy 10.523 meV, rms miss of an order that is left out 0.954 meV
pair   distance (Å)  pairs a cell  J (meV)         error (meV)
Yb–Yb  3.24–3.31     16            -0.338          0.034
Yb–Yb  3.80–3.85     8             -0.091          0.036
Yb–Yb  4.60–4.71     6             -0.119          0.050
Yb–Yb  4.80–4.81     2             -0.649          0.105
Yb–Yb  5.14–5.17     2             -0.010          0.086
Yb–Yb  6.06–6.06     16            -0.065          0.013
Yb–Yb  6.29–6.43     20            -0.027          0.029
Yb–Yb  6.97–7.11     20            -0.007          0.018
Yb–Yb  7.36–7.47     16            not determined
Yb–Yb  7.64–7.65     10            not determined
Yb–Yb  7.88–8.03     8             not determined
Yb–Yb  8.54–8.56     4             not determined
Yb–Yb  8.89–9.04     36            not determined
Yb–Yb  9.14–9.25     20            not determined
Yb–Yb  9.41–9.41     8             not determined
Yb–Yb  9.67–9.78     24            not determined
Yb–Yb  9.92–10.07    20            not determined
Yb–Yb  10.15–10.34   16            not determined
Yb–Yb  10.36–10.37   4             not determined
Yb–Yb  10.63–10.82   7             not determined
Yb–Yb  10.85–10.85   1             not determined
Yb–Yb  11.06–11.17   16            not determined
Yb–Yb  11.38–11.50   16            not determined
Yb–Yb  11.70–11.81   24            not determined
Yb–Yb  11.90–12.03   32            not determined
Yb–Yb  12.12–12.13   20            not determined
Yb–Yb  12.40–12.60   20            not determined
Yb–Yb  12.71–12.72   8             not determined
Yb–Yb  13.08–13.26   24            not determined
Yb–Yb  13.37–13.50   26            not determined

Classical Monte Carlo on the fitted couplings, without anisotropy, polymorph F1. Those that aren't determined keep the damped fit's own values. The order parameter m is the root of the spins' share in their strongest wavevector, and the other columns are the largest cell's. χ is from the net moment's mean square with nothing subtracted, so in a cell with a net moment it grows with the cell
T (K)  m, 576 spins  m, 1024 spins  m, 2304 spins  C (k_B a spin)  χ (μB/T a spin)  net moment / saturation  wavevector
0.222  0.715         0.873          0.734          1.25            0.02             0.003                    0.333 0.333 0.5
0.294  0.762         0.810          0.874          0.78            0.0177           0.003                    0.333 0.333 0
0.39   0.739         0.708          0.666          1.07            0.0182           0.004                    0.333 0.333 0
0.518  0.780         0.669          0.665          1.12            0.0187           0.004                    0.333 0.333 0.5
0.687  0.701         0.720          0.660          1.26            0.0172           0.005                    0.333 0.333 0
0.912  0.613         0.595          0.644          1.11            0.0178           0.005                    0.333 0.333 0
1.21   0.553         0.394          0.487          1.57            0.0184           0.006                    0.333 0.333 0
1.61   0.392         0.283          0.234          1.24            0.0183           0.007                    0.333 0.333 0.5
2      0.305         0.227          0.168          0.86            0.0199           0.008                    0.333 0.333 0.5
2.64   0.240         0.188          0.132          0.65            0.0167           0.009                    0.25 0.333 0

Peaks in that Monte Carlo, polymorph F1
spins  peak of m's variance (K)  maximum of smoothed C (K)  its height (k_B a spin)
576    0.64                      1.21                       1.68
1024   1.08                      1.21                       1.59
2304   0.7                       1.21                       1.49
peak of m's variance for 8 sets of couplings drawn from the fit's errors, each cooled through half as many temperatures, 576 spins (K): 0.32, 0.89, 0.43, 0.47, 0.78, 0.43, 0.31, 0.87
their standard deviation (K): 0.24
m at the lowest temperature (0.222 K), from the smallest cell to the largest: 0.715, 0.873, 0.734
the largest cell's strongest wavevector at the 17 temperatures below the peak: 0.333 0.333 0.5 at 9; 0.333 0.333 0 at 8
its highest m there: 0.891
m stays large well above the peak of its variance, so that peak may lie below the temperature at which the order is lost
changes of that wavevector where m > 0.7: 0.24–0.26 K, [0.333, 0.333, 0.5] to [0.333, 0.333, 0.0]

The lowest order after its own relaxation in r²SCAN+U+D4, polymorph F1. A supercell has its own k-mesh, so this energy doesn't compare with the primitive cell's
state         atoms  volume (Å³ an atom)  space group  E (eV)         gap (eV)  moments (μB)
lowest order  88     21.681               P1           -448209.69311  0.408     Yb |m| 0.96 to 0.97



Our DFT code, the run with spin–orbit coupling, polymorph F1. Fully relativistic potentials give this energy a zero of its own.
r²SCAN+U gives a shell that isn't half full too little orbital moment, in an f shell by several times, so its orbital and total moments here are unreliable
Magnetization: |M| = 0.0000 μB,  M = (-0.0000, +0.0000, -0.0000) μB
E sigma→0 (E₀):  -447379.230335 eV
--- Hubbard shell moments (per corrected site; Tr N in electrons; μ in μ_B) ---
  shell 0 (Yb): Tr N=13.0073  μ_S=(+0.8727, +0.0010, -0.0001)  μ_L=(+0.6024, -0.0037, +0.0025)  μ=(+1.4751, -0.0027, +0.0025)
  shell 1 (Yb): Tr N=13.0104  μ_S=(+0.8669, -0.0004, +0.0001)  μ_L=(+0.5757, -0.0239, -0.0123)  μ=(+1.4426, -0.0243, -0.0122)
  shell 2 (Yb): Tr N=13.0140  μ_S=(+0.8640, -0.0004, -0.0000)  μ_L=(+0.5728, -0.0282, +0.0137)  μ=(+1.4368, -0.0286, +0.0137)
  shell 3 (Yb): Tr N=13.0071  μ_S=(+0.8696, +0.0014, +0.0001)  μ_L=(+0.5706, +0.0075, +0.0009)  μ=(+1.4402, +0.0089, +0.0010)
  shell 4 (Yb): Tr N=13.0075  μ_S=(+0.8692, +0.0012, -0.0001)  μ_L=(+0.5705, +0.0070, -0.0015)  μ=(+1.4397, +0.0082, -0.0016)
  (the other shells' lines are left out)

Our DFT code, high-frequency dielectric response in HSE06, polymorph F1
The run gave no tensor, so it sets no share of exact exchange, and the final method is HSE06+D4.

The calculations on polymorph F1 stopped here
The hybrid's relaxation didn't end.

### Limits

An order is the lowest only among the collinear ones that were tried, and on the one state of the open shells that they started from. Any temperature is for classical spins with fitted couplings. For an open f shell that isn't half filled, those leave out the shell's large anisotropy, and the temperature is no prediction.

## Charges and bonding of Yb4Pb3Se3N12 in polymorph F1

Values are for ordering F1-1 (P1) alone. It stands for 100% of this polymorph's weight at 300 K, which includes any orderings that have no DFT of their own.

Bader's analysis divides space at the surfaces across which the electron density has no gradient, so that each nucleus has a basin. The basins were found in the density of all electrons, rebuilt from the projector-augmented waves, with the weights of Yu and Trinkle in critic2. The smooth valence density was then added up in them, since a grid can't resolve the cusps at the nuclei.

The cell has 44 atoms, and these vectors in Å, which fix the axes x, y and z and all fractional coordinates: a₁ = (6.1184, 0.0000, 0.0000); a₂ = (1.3733, 5.9731, 0.0000); a₃ = (0.7100, 2.8981, 25.8005). The density is that of r²SCAN+rVV10 in VASP at 600 eV, on a 4×4×1 mesh of k-points, and is tabulated on a grid of 90×90×384 points. A Hubbard U − J of 5.5 eV on the f shell of Yb is added, as calculated in VASP for this composition, chosen within the range tried to match HSE06's moment, and the structure is kept as it was relaxed, without a U and with the relaxation's own spins. That relaxation ended with no gap. The spins are in the lowest collinear order that was found for a cell of 44 atoms, with opposed sublattices.

```
       N       E                     dE             d eps       ncg     rms          rms(c)
DAV:   1    -0.937035510806E+03   -0.93704E+03   -0.14304E-03 18465   0.196E-01    0.607E-01
DAV:   2    -0.937035521847E+03   -0.11042E-04   -0.11574E-04 12525   0.685E-02    0.571E-01
DAV:   3    -0.937035528126E+03   -0.62786E-05   -0.17719E-05  9555   0.120E-01    0.397E-01
DAV:   4    -0.937035547411E+03   -0.19285E-04   -0.34115E-05  9195   0.222E-01    0.178E-01
DAV:   5    -0.937035556992E+03   -0.95812E-05   -0.28745E-05  8700   0.706E-02
   1 F= -.93703556E+03 E0= -.93703273E+03  d E =-.564871E-02  mag=    -0.0027
```

This is critic2's table, with the atoms in order of atomic number. Volumes are in bohr³, each of 0.14818 Å³. The last column has the valence electrons in each basin, and the columns cp, ncp and mult, which label the sites, aren't used. Nor are Pop and Lap, the sums of the whole density and its Laplacian, which the cusps spoil.

```
* Integrated atomic properties
# Integrable properties 1 to 4
# Id   cp   ncp   Name  Z   mult     Volume            Pop             Lap          electrons
  1    1    1      N    7   --   1.47519593E+02  6.97964650E+00  6.72453653E-01  4.99486467E+00
  2    2    2      N    7   --   1.49386238E+02  6.99202200E+00  2.88889821E-01  5.01303296E+00
  3    3    3      N    7   --   1.07140987E+02  8.89149693E+00  6.23974960E-01  6.76972433E+00
  4    4    4      N    7   --   1.10456898E+02  8.76601942E+00  1.47525628E-01  6.79440714E+00
  5    5    5      N    7   --   1.47950940E+02  6.99560493E+00  2.56743521E-02  5.00506078E+00
  6    6    6      N    7   --   1.49336805E+02  6.98841374E+00 -2.06359094E-01  4.99415749E+00
  7    7    7      N    7   --   1.49858243E+02  7.03702687E+00 -1.23610415E-01  5.03003102E+00
  8    8    8      N    7   --   1.47374209E+02  7.00787669E+00 -1.86285276E-01  5.00844311E+00
  9    9    9      N    7   --   1.10832160E+02  8.78291652E+00  3.53853463E+00  6.79342374E+00
  10   10   10     N    7   --   1.06570432E+02  8.78265296E+00  3.57676699E+00  6.76976797E+00
  11   11   11     N    7   --   1.47370644E+02  7.00362782E+00  3.79381436E-01  5.00822953E+00
  12   12   12     N    7   --   1.47674941E+02  7.01525040E+00  4.48443282E-03  4.99140472E+00
  13   13   13     N    7   --   1.47811879E+02  6.98423892E+00  1.09591928E-01  4.99729840E+00
  14   14   14     N    7   --   1.48673337E+02  6.99768153E+00 -6.20462261E-02  4.99843107E+00
  15   15   15     N    7   --   1.06982492E+02  8.79750729E+00  2.70042693E+00  6.76906510E+00
  16   16   16     N    7   --   1.10724638E+02  8.80745307E+00 -7.46560148E-01  6.79138932E+00
  17   17   17     N    7   --   1.48095365E+02  6.98547896E+00  9.27498600E-02  5.00265013E+00
  18   18   18     N    7   --   1.48633487E+02  6.97717597E+00 -4.27448410E-01  4.99030119E+00
  19   19   19     N    7   --   1.49223776E+02  6.99856592E+00  1.03333327E-01  5.02488292E+00
  20   20   20     N    7   --   1.48139337E+02  7.00627308E+00  1.59751089E-01  5.00859902E+00
  21   21   21     N    7   --   1.10758506E+02  8.80272378E+00 -3.13597021E+00  6.79263587E+00
  22   22   22     N    7   --   1.06487318E+02  8.77351912E+00  1.68708782E+00  6.76886242E+00
  23   23   23     N    7   --   1.48214436E+02  7.04077649E+00  9.84935330E-02  5.02121411E+00
  24   24   24     N    7   --   1.47365991E+02  6.99019765E+00  1.79042161E-01  4.99126462E+00
  25   25   25     Se   34  --   2.23323846E+02  3.49143208E+01 -6.32360354E+00  7.05059364E+00
  26   26   26     Se   34  --   1.96883008E+02  3.42976043E+01 -4.08654449E+00  7.14307353E+00
  27   27   27     Se   34  --   2.24342234E+02  6.95754589E+01 -3.76317792E+01  7.04999945E+00
  28   28   28     Se   34  --   2.23267950E+02  3.80135429E+01 -1.42147911E+01  7.04697661E+00
  29   29   29     Se   34  --   1.96813703E+02  3.41419491E+01 -5.14619764E+00  7.14157519E+00
  30   30   30     Se   34  --   2.24792530E+02  4.02842085E+01 -5.22716694E+00  7.04589501E+00
  31   31   31     Yb   70  --   9.13109956E+01  7.79527960E+01 -2.03543978E+00  2.20932744E+01
  32   32   32     Yb   70  --   9.38864460E+01  7.60645628E+01 -3.73103703E-01  2.20731852E+01
  33   33   33     Yb   70  --   9.49311360E+01  6.51199513E+01 -3.56333787E-01  2.20654105E+01
  34   34   34     Yb   70  --   9.09859142E+01  6.73185580E+01 -5.32709671E-02  2.20932496E+01
  35   35   35     Yb   70  --   9.08097808E+01  6.32315333E+01 -3.23129583E-01  2.20948382E+01
  36   36   36     Yb   70  --   9.50512331E+01  7.35971243E+01 -5.38583739E-01  2.20648797E+01
  37   37   37     Yb   70  --   9.39533764E+01  6.79721703E+01 -1.05770770E-01  2.20725583E+01
  38   38   38     Yb   70  --   9.14939702E+01  7.66169881E+01 -1.46414678E+00  2.20916136E+01
  39   39   39     Pb   82  --   1.51688234E+02  7.70853152E+01  6.04564739E+00  1.51080147E+01
  40   40   40     Pb   82  --   1.96940340E+02  7.66394105E+01  1.76176117E+01  1.50828788E+01
  41   41   41     Pb   82  --   1.95339937E+02  7.65113471E+01  1.02434920E+01  1.50799568E+01
  42   42   42     Pb   82  --   1.51619270E+02  7.75771186E+01  6.12804072E+00  1.51078241E+01
  43   43   43     Pb   82  --   1.96631121E+02  7.64439365E+01  2.23319751E+01  1.50830714E+01
  44   44   44     Pb   82  --   1.96431495E+02  8.75691130E+01  6.01321240E+00  1.50819929E+01
------------------------------------------------------------------------------------------------
  Sum                            6.36307918E+03  1.47333116E+03 -6.05897554E-11  4.44000003E+02
```

critic2 took 6.4 s, reading the grids included, with 16 threads (AMD EPYC).

The basins hold 444.000 of the cell's 444 valence electrons, and fill 942.91 of its 942.91 Å³. An atom's charge is the valence count that the calculation gives it, less the electrons N in its basin. Its radius is that of a sphere of the basin's volume.

The moments are sums of VASP's spin density in soft-edged spheres round the atoms, as large as can be without overlapping (radii Yb 1.02 Å). They miss the spin between the spheres, so they can lie below VASP's projected moments.

| Site | Atoms | Fractional position | Valence | N | Charge (e) | Volume (Å³) | Radius (Å) | Moment in a sphere (μB) |
| --- | --- | --- | --- | --- | --- | --- | --- | --- |
| Yb1 | 1 | 0.802 0.078 0.143 | 24 | 22.093 | +1.907 | 13.53 | 1.48 | +0.98 |
| Yb2 | 1 | 0.811 0.686 0.906 | 24 | 22.073 | +1.927 | 13.91 | 1.49 | -0.99 |
| Yb3 | 1 | 0.303 0.099 0.098 | 24 | 22.065 | +1.935 | 14.07 | 1.50 | -0.98 |
| Yb4 | 1 | 0.311 0.713 0.856 | 24 | 22.093 | +1.907 | 13.48 | 1.48 | +0.98 |
| Yb5 | 1 | 0.305 0.575 0.144 | 24 | 22.095 | +1.905 | 13.46 | 1.48 | +0.98 |
| Yb6 | 1 | 0.313 0.189 0.903 | 24 | 22.065 | +1.935 | 14.09 | 1.50 | -0.98 |
| Yb7 | 1 | 0.804 0.601 0.094 | 24 | 22.073 | +1.927 | 13.92 | 1.49 | -0.99 |
| Yb8 | 1 | 0.813 0.210 0.857 | 24 | 22.092 | +1.908 | 13.56 | 1.48 | +0.98 |
| Pb1 | 1 | 0.541 0.404 0.000 | 16 | 15.108 | +0.892 | 22.48 | 1.75 | 0.00 |
| Pb2 | 1 | 0.052 0.516 0.765 | 16 | 15.083 | +0.917 | 29.18 | 1.91 | 0.00 |
| Pb3 | 1 | 0.564 0.772 0.235 | 16 | 15.080 | +0.920 | 28.95 | 1.90 | 0.00 |
| Pb4 | 1 | 0.071 0.885 0.000 | 16 | 15.108 | +0.892 | 22.47 | 1.75 | 0.00 |
| Pb5 | 1 | 0.573 0.999 0.765 | 16 | 15.083 | +0.917 | 29.14 | 1.91 | 0.00 |
| Pb6 | 1 | 0.042 0.289 0.235 | 16 | 15.082 | +0.918 | 29.11 | 1.91 | 0.00 |
| Se1 | 1 | 0.526 0.254 0.231 | 6 | 7.051 | -1.051 | 33.09 | 1.99 | 0.00 |
| Se2 | 1 | 0.577 0.917 0.000 | 6 | 7.143 | -1.143 | 29.18 | 1.91 | 0.00 |
| Se3 | 1 | 0.089 0.033 0.768 | 6 | 7.050 | -1.050 | 33.24 | 1.99 | 0.00 |
| Se4 | 1 | 0.079 0.810 0.231 | 6 | 7.047 | -1.047 | 33.08 | 1.99 | 0.00 |
| Se5 | 1 | 0.035 0.372 0.000 | 6 | 7.142 | -1.142 | 29.16 | 1.91 | 0.00 |
| Se6 | 1 | 0.536 0.478 0.768 | 6 | 7.046 | -1.046 | 33.31 | 2.00 | 0.00 |
| N1 | 1 | 0.897 0.883 0.546 | 5 | 4.995 | +0.005 | 21.86 | 1.73 | 0.00 |
| N2 | 1 | 0.885 0.992 0.361 | 5 | 5.013 | -0.013 | 22.14 | 1.74 | 0.00 |
| N3 | 1 | 0.056 0.467 0.857 | 5 | 6.770 | -1.770 | 15.88 | 1.56 | 0.00 |
| N4 | 1 | 0.551 0.353 0.095 | 5 | 6.794 | -1.794 | 16.37 | 1.58 | 0.00 |
| N5 | 1 | 0.727 0.853 0.545 | 5 | 5.005 | -0.005 | 21.92 | 1.74 | 0.00 |
| N6 | 1 | 0.837 0.403 0.638 | 5 | 4.994 | +0.006 | 22.13 | 1.74 | 0.00 |
| N7 | 1 | 0.288 0.744 0.639 | 5 | 5.030 | -0.030 | 22.21 | 1.74 | 0.00 |
| N8 | 1 | 0.824 0.503 0.452 | 5 | 5.008 | -0.008 | 21.84 | 1.73 | 0.00 |
| N9 | 1 | 0.064 0.935 0.905 | 5 | 6.793 | -1.793 | 16.42 | 1.58 | 0.00 |
| N10 | 1 | 0.559 0.820 0.144 | 5 | 6.770 | -1.770 | 15.79 | 1.56 | 0.00 |
| N11 | 1 | 0.725 0.940 0.359 | 5 | 5.008 | -0.008 | 21.84 | 1.73 | 0.00 |
| N12 | 1 | 0.790 0.334 0.454 | 5 | 4.991 | +0.009 | 21.88 | 1.74 | 0.00 |
| N13 | 1 | 0.396 0.385 0.547 | 5 | 4.997 | +0.003 | 21.90 | 1.74 | 0.00 |
| N14 | 1 | 0.388 0.491 0.361 | 5 | 4.998 | +0.002 | 22.03 | 1.74 | 0.00 |
| N15 | 1 | 0.568 0.958 0.857 | 5 | 6.769 | -1.769 | 15.85 | 1.56 | 0.00 |
| N16 | 1 | 0.057 0.846 0.097 | 5 | 6.791 | -1.791 | 16.41 | 1.58 | 0.00 |
| N17 | 1 | 0.228 0.351 0.544 | 5 | 5.003 | -0.003 | 21.95 | 1.74 | 0.00 |
| N18 | 1 | 0.342 0.903 0.639 | 5 | 4.990 | +0.010 | 22.03 | 1.74 | 0.00 |
| N19 | 1 | 0.793 0.239 0.639 | 5 | 5.025 | -0.025 | 22.11 | 1.74 | 0.00 |
| N20 | 1 | 0.323 0.002 0.452 | 5 | 5.009 | -0.009 | 21.95 | 1.74 | 0.00 |
| N21 | 1 | 0.559 0.442 0.903 | 5 | 6.793 | -1.793 | 16.41 | 1.58 | 0.00 |
| N22 | 1 | 0.047 0.329 0.144 | 5 | 6.769 | -1.769 | 15.78 | 1.56 | 0.00 |
| N23 | 1 | 0.224 0.446 0.360 | 5 | 5.021 | -0.021 | 21.96 | 1.74 | 0.00 |
| N24 | 1 | 0.293 0.832 0.454 | 5 | 4.991 | +0.009 | 21.84 | 1.73 | 0.00 |

For an error bar the charges were found again in r²SCAN+U with lighter settings: 500 eV, a 2×2×1 mesh, a grid of 72×80×320 points and no rVV10.

```
* Integrated atomic properties
# Integrable properties 1 to 4
# Id   cp   ncp   Name  Z   mult     Volume            Pop             Lap          electrons
  1    1    1      N    7   --   1.47878229E+02  6.95927291E+00  1.70892319E-01  4.99801211E+00
  2    2    2      N    7   --   1.48613982E+02  6.93341518E+00  7.02686652E-01  4.97444860E+00
  3    3    3      N    7   --   1.06961689E+02  8.79038967E+00 -1.60555196E+00  6.76648688E+00
  4    4    4      N    7   --   1.09982852E+02  8.73510893E+00 -7.52210807E+00  6.77971692E+00
  5    5    5      N    7   --   1.48122248E+02  6.95727093E+00  1.33959515E-01  5.00199496E+00
  6    6    6      N    7   --   1.49602374E+02  7.02259797E+00 -9.57843627E-02  5.03176842E+00
  7    7    7      N    7   --   1.48789380E+02  6.92423824E+00  1.02169832E-02  4.97722103E+00
  8    8    8      N    7   --   1.46929857E+02  6.96533906E+00 -2.95593194E-01  4.98986562E+00
  9    9    9      N    7   --   1.10395771E+02  8.72729533E+00  1.82429036E+00  6.77904252E+00
  10   10   10     N    7   --   1.06444848E+02  8.78022980E+00 -5.85117946E+00  6.76668905E+00
  11   11   11     N    7   --   1.47865754E+02  7.08288895E+00 -1.60976822E-01  5.04674416E+00
  12   12   12     N    7   --   1.48045387E+02  7.01773457E+00  4.82738095E-02  5.01002780E+00
  13   13   13     N    7   --   1.48069795E+02  6.98063823E+00  1.51476867E-02  4.99846033E+00
  14   14   14     N    7   --   1.48510426E+02  6.99847213E+00  3.34639529E-01  5.00170925E+00
  15   15   15     N    7   --   1.06850004E+02  8.80460578E+00 -2.39578282E+00  6.76634184E+00
  16   16   16     N    7   --   1.10251371E+02  8.85583532E+00 -3.65783495E+00  6.77721536E+00
  17   17   17     N    7   --   1.48239337E+02  6.97301220E+00  1.64224836E-01  5.00149939E+00
  18   18   18     N    7   --   1.49224359E+02  6.98852992E+00  3.55390532E-02  5.04320085E+00
  19   19   19     N    7   --   1.48398619E+02  6.98593278E+00 -1.96165035E-01  4.98722689E+00
  20   20   20     N    7   --   1.47625879E+02  6.96681037E+00  2.37632579E-01  4.98684438E+00
  21   21   21     N    7   --   1.10300340E+02  8.78324619E+00  1.85734527E+00  6.77799697E+00
  22   22   22     N    7   --   1.06348551E+02  8.74288014E+00 -1.08788001E+01  6.76552639E+00
  23   23   23     N    7   --   1.48077460E+02  7.04441350E+00 -4.86583747E-02  5.01783531E+00
  24   24   24     N    7   --   1.47814926E+02  7.01624026E+00  4.20336577E-01  5.01307204E+00
  25   25   25     Se   34  --   2.24912021E+02  3.59553913E+01  7.61644196E-01  7.10136021E+00
  26   26   26     Se   34  --   1.98316477E+02  3.37797086E+01  2.71465378E+00  7.19817113E+00
  27   27   27     Se   34  --   2.25979601E+02  3.36770273E+01 -2.18619135E+00  7.10111806E+00
  28   28   28     Se   34  --   2.24937017E+02  3.42659691E+01  7.67645181E-01  7.09845849E+00
  29   29   29     Se   34  --   1.98239829E+02  3.37177219E+01 -4.89066625E+00  7.19605482E+00
  30   30   30     Se   34  --   2.26421844E+02  3.38731157E+01  4.41629547E-02  7.09697151E+00
  31   31   31     Yb   70  --   9.14362493E+01  6.77684191E+01  1.34934124E+00  2.20938290E+01
  32   32   32     Yb   70  --   9.41584015E+01  6.74050490E+01  1.49907565E+00  2.20764346E+01
  33   33   33     Yb   70  --   9.50766860E+01  7.06205063E+01  5.73566185E-01  2.20655569E+01
  34   34   34     Yb   70  --   9.12707268E+01  6.62196969E+01  3.29996079E-01  2.20950220E+01
  35   35   35     Yb   70  --   9.10972137E+01  8.24376122E+01  1.02506473E+01  2.20965746E+01
  36   36   36     Yb   70  --   9.51848366E+01  6.55019237E+01  3.11506818E-01  2.20637613E+01
  37   37   37     Yb   70  --   9.42271387E+01  9.19874662E+01  1.54283113E+01  2.20756170E+01
  38   38   38     Yb   70  --   9.16253860E+01  6.27849229E+01 -1.37789556E-01  2.20923888E+01
  39   39   39     Pb   82  --   1.50693243E+02  8.29132694E+01 -5.44939319E+00  1.50777619E+01
  40   40   40     Pb   82  --   1.95130274E+02  8.29870284E+01  3.10727789E+00  1.50347203E+01
  41   41   41     Pb   82  --   1.93455353E+02  7.45232056E+01 -2.83437840E+00  1.50317541E+01
  42   42   42     Pb   82  --   1.50559126E+02  1.02428433E+02 -2.75328282E+00  1.50761000E+01
  43   43   43     Pb   82  --   1.94826993E+02  8.55000759E+01  2.66149444E+00  1.50348706E+01
  44   44   44     Pb   82  --   1.94574354E+02  1.05527662E+02  5.15257586E+00  1.50340223E+01
  45    --   --    ??   --  --   4.68192875E-01  1.63837833E-04  9.57239310E-03  1.63863232E-04
  46    --   --    ??   --  --   5.25215694E-01  1.81295155E-04 -2.90521778E-02  1.81283923E-04
  47    --   --    ??   --  --   3.17941639E-01  7.79872087E-05  3.26687631E-02  7.80376767E-05
  48    --   --    ??   --  --   3.01618084E-01  6.96208211E-05  3.98636555E-02  6.96586116E-05
------------------------------------------------------------------------------------------------
  Sum                            6.36307918E+03  1.49591110E+03 -9.44809439E-11  4.43999987E+02
```

critic2 took 4.9 s, reading the grids included, with 16 threads (AMD EPYC).

The error bar is the size of the change in each element's mean. It covers the settings, but neither the functional nor the choice of how to divide space.

| Element | First run (e) | Lighter settings (e) | ± |
| --- | --- | --- | --- |
| Yb | +1.919 | +1.918 | 0.001 |
| Pb | +0.909 | +0.952 | 0.042 |
| Se | -1.080 | -1.132 | 0.052 |
| N | -0.597 | -0.594 | 0.003 |

Hirshfeld's rule divides space otherwise. It shares the density at each point among the atoms in proportion to their free, neutral densities, and usually gives smaller charges. Here it was applied to the smooth valence density of the first run.

```
* Integrated atomic properties
# Integrable properties 1 to 4
# Id   cp   ncp   Name  Z   mult     Volume            Pop             Lap          electrons
  1    1    1      N    7   --   1.47506600E+02  6.98421578E+00  1.77428645E-03  4.99945145E+00
  2    2    2      N    7   --   1.42501216E+02  6.97380353E+00 -7.69820382E-02  4.99478826E+00
  3    3    3      N    7   --   6.04495667E+01  7.66927491E+00 -1.83538025E+00  5.55075372E+00
  4    4    4      N    7   --   6.15415861E+01  7.53898286E+00 -1.82367021E+00  5.57114481E+00
  5    5    5      N    7   --   1.47704097E+02  6.99031995E+00 -4.97027796E-03  4.99975891E+00
  6    6    6      N    7   --   1.43357841E+02  6.98862830E+00 -7.98522936E-02  4.99439748E+00
  7    7    7      N    7   --   1.42888773E+02  7.00141703E+00 -7.48771136E-02  4.99434723E+00
  8    8    8      N    7   --   1.47178395E+02  6.99898635E+00 -2.24126887E-03  4.99953192E+00
  9    9    9      N    7   --   6.16854831E+01  7.55606399E+00 -1.82142156E+00  5.57032211E+00
  10   10   10     N    7   --   6.02314281E+01  7.56053168E+00 -1.83175171E+00  5.55086564E+00
  11   11   11     N    7   --   1.41244508E+02  6.98964029E+00 -8.49278251E-02  4.99422321E+00
  12   12   12     N    7   --   1.47606228E+02  7.02355684E+00 -7.94127725E-04  4.99973276E+00
  13   13   13     N    7   --   1.47723497E+02  6.98629023E+00  1.04802227E-04  4.99936264E+00
  14   14   14     N    7   --   1.42146335E+02  6.99352471E+00 -7.64828412E-02  4.99428796E+00
  15   15   15     N    7   --   6.04446455E+01  7.57618598E+00 -1.82920493E+00  5.55103014E+00
  16   16   16     N    7   --   6.18073973E+01  7.58642045E+00 -1.81584091E+00  5.57444514E+00
  17   17   17     N    7   --   1.47854668E+02  6.98254481E+00 -3.99321200E-03  4.99970371E+00
  18   18   18     N    7   --   1.42703950E+02  6.98198491E+00 -8.02883250E-02  4.99514423E+00
  19   19   19     N    7   --   1.42428711E+02  6.96758674E+00 -7.47177778E-02  4.99384390E+00
  20   20   20     N    7   --   1.47835815E+02  6.99708186E+00 -7.53530681E-04  4.99938442E+00
  21   21   21     N    7   --   6.18036951E+01  7.58119812E+00 -1.81295394E+00  5.57523033E+00
  22   22   22     N    7   --   6.02405656E+01  7.55224490E+00 -1.83115653E+00  5.55082123E+00
  23   23   23     N    7   --   1.41925200E+02  7.01333613E+00 -8.20308206E-02  4.99372256E+00
  24   24   24     N    7   --   1.47392650E+02  6.99856319E+00 -2.96480248E-03  4.99965421E+00
  25   25   25     Se   34  --   1.72883836E+02  3.41187894E+01 -9.78154487E-01  6.28133417E+00
  26   26   26     Se   34  --   1.44480130E+02  3.33290463E+01 -1.27548774E+00  6.20738340E+00
  27   27   27     Se   34  --   1.73523216E+02  6.87809647E+01 -1.04683490E+00  6.28158978E+00
  28   28   28     Se   34  --   1.72942360E+02  3.72224170E+01 -9.83534641E-01  6.28194440E+00
  29   29   29     Se   34  --   1.44482099E+02  3.31743201E+01 -1.27428572E+00  6.20680636E+00
  30   30   30     Se   34  --   1.73954710E+02  3.94943858E+01 -9.86370126E-01  6.28190444E+00
  31   31   31     Yb   70  --   1.52324194E+02  7.93954167E+01  2.07047250E+00  2.35090255E+01
  32   32   32     Yb   70  --   1.55973787E+02  7.74843782E+01  2.09695211E+00  2.34694859E+01
  33   33   33     Yb   70  --   1.55697836E+02  6.65312142E+01  2.12750316E+00  2.34541834E+01
  34   34   34     Yb   70  --   1.52797021E+02  6.87635842E+01  2.13116341E+00  2.35110707E+01
  35   35   35     Yb   70  --   1.52337704E+02  6.46757187E+01  2.10893484E+00  2.35115842E+01
  36   36   36     Yb   70  --   1.56027067E+02  7.50084183E+01  2.11020556E+00  2.34535357E+01
  37   37   37     Yb   70  --   1.55920138E+02  6.93904578E+01  2.11480193E+00  2.34673024E+01
  38   38   38     Yb   70  --   1.52858423E+02  7.80605752E+01  2.10754012E+00  2.35085573E+01
  39   39   39     Pb   82  --   1.78213167E+02  7.76668145E+01  7.25106074E-01  1.56937054E+01
  40   40   40     Pb   82  --   2.46336569E+02  7.72434783E+01  8.73778143E-01  1.56852705E+01
  41   41   41     Pb   82  --   2.44542966E+02  7.71181720E+01  8.61649442E-01  1.56852220E+01
  42   42   42     Pb   82  --   1.78215007E+02  7.81594273E+01  7.26113351E-01  1.56942754E+01
  43   43   43     Pb   82  --   2.46009388E+02  7.70473299E+01  8.75822523E-01  1.56847182E+01
  44   44   44     Pb   82  --   2.45356705E+02  8.81738643E+01  8.60001667E-01  1.56851561E+01
------------------------------------------------------------------------------------------------
  Sum                            6.36307918E+03  1.47333116E+03  6.24818308E-10  4.44000003E+02
```

critic2 took 9.7 s, reading the grids included, with 16 threads (AMD EPYC).

| Element | Valence | Mean N | Hirshfeld charge (e) | Bader charge (e) |
| --- | --- | --- | --- | --- |
| Yb | 24 | 23.486 | +0.514 | +1.919 |
| Pb | 16 | 15.688 | +0.312 | +0.909 |
| Se | 6 | 6.257 | -0.257 | -1.080 |
| N | 5 | 5.185 | -0.185 | -0.597 |

The nominal charges are oxidation states that were assumed with the composition, and not calculated, so they need not be this structure's. Against them the mean Bader charges are Yb +1.92 for +3 (64%), Pb +0.91 for +4 (23%), Se -1.08 for +4 (the opposite sign) and N -0.60 for -3 (20%).

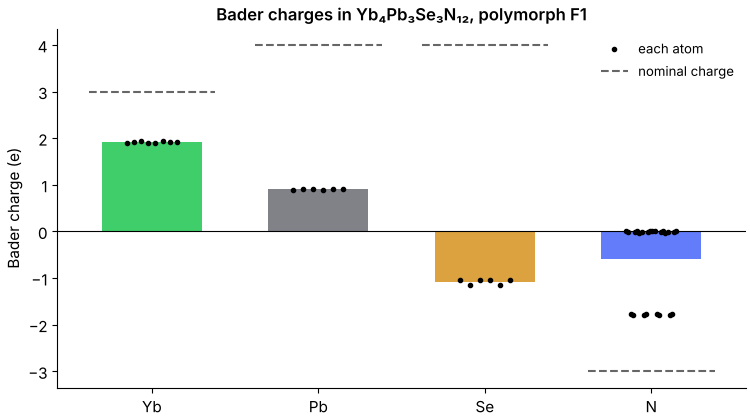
The Bader charge of each atom (dots) and each element's mean (bars), with the assumed nominal charges (dashed).

Neighbours are pairs with no third atom in the sphere that they span, and within 1.2 times either atom's nearest distance, with each distance scaled by the two covalent radii. A contact with under a fifth of the density of the densest one between the same elements is left out, as is one whose line dips twice. Along each pair's straight line the density of all electrons was interpolated, and its least value found. That lies close to the bond critical point of an unbent bond. It is low where closed shells touch, and higher where electrons are shared. Its place divides the distance into two radii.

| Pair | Distance (Å) | In the cell | Least density (e/Å³) | First radius (Å) | Second radius (Å) |
| --- | --- | --- | --- | --- | --- |
| N1–N5 | 1.097 | 1 | 4.822 | 0.55 | 0.55 |
| N11–N2 | 1.097 | 1 | 4.813 | 0.55 | 0.55 |
| N12–N8 | 1.097 | 1 | 4.823 | 0.55 | 0.55 |
| N13–N17 | 1.097 | 1 | 4.822 | 0.55 | 0.55 |
| N14–N23 | 1.097 | 1 | 4.815 | 0.55 | 0.55 |
| N18–N7 | 1.097 | 1 | 4.813 | 0.55 | 0.55 |
| N19–N6 | 1.097 | 1 | 4.815 | 0.55 | 0.55 |
| N20–N24 | 1.097 | 1 | 4.823 | 0.55 | 0.55 |
| Yb5–N16 | 2.255 | 1 | 0.510 | 1.17 | 1.08 |
| Yb2–N3 | 2.256 | 1 | 0.516 | 1.17 | 1.08 |
| Yb4–N21 | 2.256 | 1 | 0.510 | 1.17 | 1.08 |
| Yb7–N10 | 2.259 | 1 | 0.511 | 1.17 | 1.08 |
| Yb5–N4 | 2.263 | 1 | 0.501 | 1.18 | 1.09 |
| Yb2–N15 | 2.266 | 1 | 0.502 | 1.18 | 1.09 |
| Yb4–N9 | 2.267 | 1 | 0.496 | 1.18 | 1.09 |
| Yb7–N22 | 2.267 | 1 | 0.504 | 1.18 | 1.09 |
| Yb3–N22 | 2.272 | 1 | 0.493 | 1.18 | 1.09 |
| Yb1–N16 | 2.274 | 1 | 0.492 | 1.18 | 1.09 |
| Yb8–N21 | 2.275 | 1 | 0.490 | 1.18 | 1.09 |
| Yb1–N4 | 2.280 | 1 | 0.485 | 1.19 | 1.09 |
| Yb6–N15 | 2.280 | 1 | 0.485 | 1.19 | 1.09 |
| Yb8–N9 | 2.280 | 1 | 0.484 | 1.19 | 1.09 |
| Yb3–N10 | 2.286 | 1 | 0.479 | 1.19 | 1.10 |
| Yb6–N3 | 2.296 | 1 | 0.469 | 1.19 | 1.10 |
| Yb1–N22 | 2.380 | 1 | 0.391 | 1.21 | 1.17 |
| Yb8–N15 | 2.381 | 1 | 0.391 | 1.21 | 1.17 |
| Yb3–N16 | 2.388 | 1 | 0.390 | 1.22 | 1.17 |
| Yb2–N21 | 2.389 | 1 | 0.386 | 1.22 | 1.17 |
| Yb6–N21 | 2.391 | 1 | 0.389 | 1.22 | 1.17 |
| Yb1–N10 | 2.394 | 1 | 0.381 | 1.22 | 1.17 |
| Yb4–N3 | 2.395 | 1 | 0.380 | 1.22 | 1.17 |
| Yb5–N10 | 2.395 | 1 | 0.380 | 1.22 | 1.17 |
| Yb8–N3 | 2.396 | 1 | 0.379 | 1.22 | 1.17 |
| Yb3–N4 | 2.398 | 1 | 0.382 | 1.22 | 1.18 |
| Yb7–N4 | 2.398 | 1 | 0.379 | 1.22 | 1.18 |
| Yb7–N16 | 2.400 | 1 | 0.379 | 1.22 | 1.18 |
| Yb2–N9 | 2.402 | 1 | 0.377 | 1.23 | 1.18 |
| Yb6–N9 | 2.402 | 1 | 0.378 | 1.23 | 1.18 |
| Yb4–N15 | 2.412 | 1 | 0.367 | 1.23 | 1.18 |
| Yb5–N22 | 2.414 | 1 | 0.365 | 1.23 | 1.18 |
| Pb3–N10 | 2.353 | 1 | 0.467 | 1.25 | 1.11 |
| Pb6–N22 | 2.354 | 1 | 0.466 | 1.25 | 1.11 |
| Pb2–N3 | 2.361 | 1 | 0.460 | 1.25 | 1.11 |
| Pb5–N15 | 2.365 | 1 | 0.457 | 1.25 | 1.11 |
| Pb1–N4 | 2.451 | 1 | 0.379 | 1.30 | 1.15 |
| Pb4–N9 | 2.452 | 1 | 0.378 | 1.30 | 1.15 |
| Pb4–N16 | 2.505 | 1 | 0.343 | 1.33 | 1.18 |
| Pb1–N21 | 2.508 | 1 | 0.341 | 1.33 | 1.18 |
| Pb5–Se6 | 2.905 | 1 | 0.276 | 1.42 | 1.48 |
| Pb3–Se1 | 2.906 | 1 | 0.275 | 1.42 | 1.48 |
| Pb6–Se4 | 2.906 | 1 | 0.275 | 1.42 | 1.48 |
| Pb2–Se3 | 2.908 | 1 | 0.275 | 1.42 | 1.48 |
| Pb2–Se6 | 2.919 | 1 | 0.269 | 1.43 | 1.49 |
| Pb5–Se3 | 2.919 | 1 | 0.269 | 1.43 | 1.49 |
| Pb6–Se1 | 2.922 | 1 | 0.267 | 1.43 | 1.49 |
| Pb3–Se4 | 2.924 | 1 | 0.267 | 1.43 | 1.49 |
| Pb4–Se5 | 2.944 | 1 | 0.258 | 1.44 | 1.50 |
| Pb1–Se2 | 2.950 | 1 | 0.256 | 1.45 | 1.50 |
| Pb1–Se5 | 2.985 | 1 | 0.241 | 1.46 | 1.52 |
| Pb4–Se2 | 2.986 | 1 | 0.241 | 1.46 | 1.52 |
| Pb4–Se2 | 3.144 | 1 | 0.184 | 1.54 | 1.60 |
| Pb1–Se5 | 3.145 | 1 | 0.184 | 1.54 | 1.60 |
| Pb1–Se2 | 3.195 | 1 | 0.171 | 1.57 | 1.63 |
| Pb4–Se5 | 3.200 | 1 | 0.169 | 1.57 | 1.63 |
| Pb6–Se1 | 3.214 | 1 | 0.158 | 1.57 | 1.64 |
| Pb5–Se3 | 3.217 | 1 | 0.157 | 1.58 | 1.64 |
| Yb5–Se4 | 2.959 | 1 | 0.213 | 1.36 | 1.60 |
| Yb5–Se1 | 2.960 | 1 | 0.213 | 1.36 | 1.60 |
| Yb4–Se3 | 2.965 | 1 | 0.211 | 1.36 | 1.60 |
| Yb4–Se6 | 2.968 | 1 | 0.210 | 1.37 | 1.60 |
| Yb1–Se1 | 2.974 | 1 | 0.208 | 1.37 | 1.61 |
| Yb8–Se3 | 2.979 | 1 | 0.206 | 1.37 | 1.61 |
| Yb1–Se4 | 2.989 | 1 | 0.202 | 1.37 | 1.61 |
| Yb8–Se6 | 2.996 | 1 | 0.200 | 1.38 | 1.62 |
| Yb2–Se5 | 3.079 | 1 | 0.160 | 1.42 | 1.66 |
| Yb7–Se2 | 3.088 | 1 | 0.159 | 1.42 | 1.67 |
| Yb7–Se5 | 3.100 | 1 | 0.154 | 1.43 | 1.67 |
| Yb2–Se2 | 3.111 | 1 | 0.152 | 1.43 | 1.68 |
| Yb6–Se2 | 3.128 | 1 | 0.148 | 1.44 | 1.69 |
| Yb3–Se5 | 3.151 | 1 | 0.141 | 1.45 | 1.70 |
| Yb3–Se2 | 3.174 | 1 | 0.135 | 1.46 | 1.71 |
| Yb6–Se5 | 3.174 | 1 | 0.135 | 1.46 | 1.71 |
| Yb1–Yb3 | 3.270 | 1 | 0.126 | 1.64 | 1.64 |
| Yb1–Yb3 | 3.278 | 1 | 0.129 | 1.64 | 1.64 |
| Yb6–Yb8 | 3.281 | 1 | 0.129 | 1.64 | 1.64 |
| Yb6–Yb8 | 3.283 | 1 | 0.125 | 1.64 | 1.64 |
| Yb3–Yb5 | 3.287 | 1 | 0.127 | 1.64 | 1.64 |
| Yb4–Yb6 | 3.296 | 1 | 0.126 | 1.65 | 1.65 |
| Yb5–Pb3 | 3.347 | 1 | 0.104 | 1.54 | 1.81 |
| Yb4–Pb2 | 3.348 | 1 | 0.104 | 1.54 | 1.81 |
| Yb4–Pb5 | 3.360 | 1 | 0.102 | 1.55 | 1.81 |
| Yb5–Pb6 | 3.360 | 1 | 0.102 | 1.55 | 1.81 |
| Yb2–Pb4 | 3.421 | 1 | 0.093 | 1.57 | 1.85 |
| Yb7–Pb1 | 3.424 | 1 | 0.094 | 1.58 | 1.85 |
| Yb7–Pb4 | 3.432 | 1 | 0.090 | 1.58 | 1.85 |
| Yb2–Pb1 | 3.435 | 1 | 0.091 | 1.58 | 1.85 |
| Yb6–Pb1 | 3.443 | 1 | 0.090 | 1.58 | 1.86 |

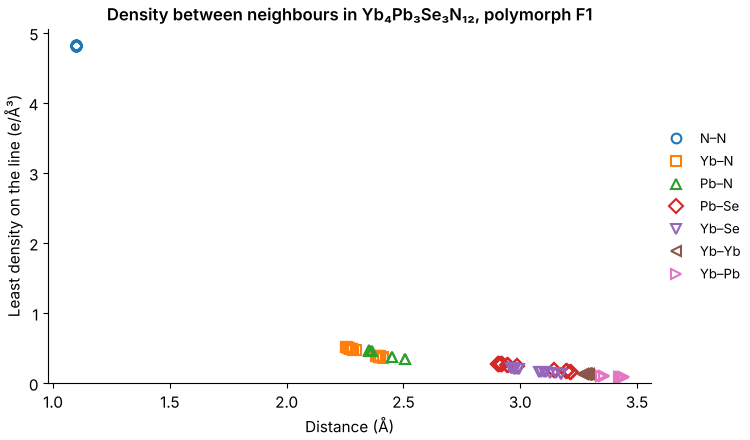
The least electron density on the straight line between each pair of neighbours, against their distance.

This is the density in e/Å³ along the densest contact of each pair of elements, against the share of the way from the first atom to the second.

| Share | N–N, 1.10 Å | Yb–N, 2.26 Å | Pb–N, 2.35 Å | Pb–Se, 2.90 Å | Yb–Se, 2.96 Å | Yb–Yb, 3.28 Å | Yb–Pb, 3.35 Å |
| --- | --- | --- | --- | --- | --- | --- | --- |
| 0.15 | 23.9 | 59.1 | 38.7 | 20.5 | 16.9 | 12.3 | 11.4 |
| 0.20 | 9.48 | 17.1 | 16.7 | 8.39 | 6.01 | 4.34 | 4.03 |
| 0.25 | 6.05 | 7.4 | 8.03 | 3.28 | 2.65 | 1.65 | 1.5 |
| 0.30 | 5.25 | 3.79 | 3.71 | 1.38 | 1.14 | 0.629 | 0.557 |
| 0.35 | 5.04 | 1.98 | 1.78 | 0.675 | 0.518 | 0.283 | 0.235 |
| 0.40 | 4.92 | 1.07 | 0.957 | 0.399 | 0.283 | 0.168 | 0.131 |
| 0.45 | 4.85 | 0.662 | 0.609 | 0.295 | 0.216 | 0.136 | 0.105 |
| 0.50 | 4.82 | 0.526 | 0.482 | 0.278 | 0.229 | 0.129 | 0.11 |
| 0.55 | 4.85 | 0.537 | 0.475 | 0.317 | 0.29 | 0.136 | 0.137 |
| 0.60 | 4.93 | 0.662 | 0.56 | 0.409 | 0.398 | 0.169 | 0.197 |
| 0.65 | 5.04 | 0.91 | 0.749 | 0.567 | 0.566 | 0.282 | 0.337 |
| 0.70 | 5.25 | 1.32 | 1.08 | 0.813 | 0.815 | 0.62 | 0.685 |
| 0.75 | 6.05 | 1.91 | 1.59 | 1.25 | 1.23 | 1.64 | 1.67 |
| 0.80 | 9.47 | 2.7 | 2.3 | 2.72 | 2.54 | 4.3 | 4.72 |
| 0.85 | 23.9 | 3.68 | 3.19 | 11.1 | 10.1 | 12.2 | 13.7 |

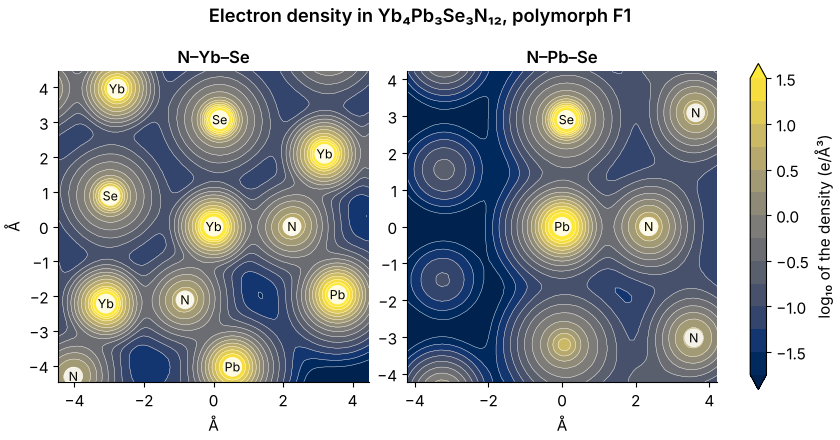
The density of all electrons in planes through N–Yb–Se and N–Pb–Se, with contours a quarter of a decade apart. Atoms within 0.35 Å of a plane are labelled.

The electron localisation function, ELF, is near 1 where electrons pair, 0.5 in a uniform gas, and near 0 between closed shells. It was found from the smooth valence orbitals, as the mean of the two spins', on a grid of 40×40×160 points, so it is only qualitative near a nucleus, and means nothing inside the cores. These are its values along the same lines.

| Share | N–N | Yb–N | Pb–N | Pb–Se | Yb–Se | Yb–Yb | Yb–Pb |
| --- | --- | --- | --- | --- | --- | --- | --- |
| 0.25 | 0.50 | 0.83 | 0.14 | 0.22 | 0.73 | 0.60 | 0.58 |
| 0.30 | 0.66 | 0.75 | 0.18 | 0.36 | 0.54 | 0.32 | 0.32 |
| 0.35 | 0.77 | 0.60 | 0.29 | 0.38 | 0.29 | 0.10 | 0.10 |
| 0.40 | 0.83 | 0.39 | 0.34 | 0.29 | 0.12 | 0.06 | 0.04 |
| 0.45 | 0.86 | 0.21 | 0.30 | 0.24 | 0.12 | 0.07 | 0.06 |
| 0.50 | 0.87 | 0.18 | 0.26 | 0.35 | 0.33 | 0.09 | 0.09 |
| 0.55 | 0.86 | 0.31 | 0.34 | 0.54 | 0.65 | 0.07 | 0.14 |
| 0.60 | 0.83 | 0.59 | 0.53 | 0.71 | 0.81 | 0.06 | 0.19 |
| 0.65 | 0.76 | 0.78 | 0.70 | 0.81 | 0.86 | 0.10 | 0.28 |
| 0.70 | 0.65 | 0.84 | 0.78 | 0.83 | 0.87 | 0.32 | 0.38 |
| 0.75 | 0.51 | 0.83 | 0.78 | 0.82 | 0.86 | 0.60 | 0.32 |

| Pair | Mean ELF where the density is least |
| --- | --- |
| N–N | 0.87 |
| Yb–N | 0.18 |
| Pb–N | 0.25 |
| Pb–Se | 0.27 |
| Yb–Se | 0.12 |
| Yb–Yb | 0.08 |
| Yb–Pb | 0.06 |

Its maxima above 0.6 that lie over 0.45 Å from every nucleus mark bonding pairs, lone pairs, or the closed outer shell of an anion or a cation. One this close to a heavy atom can lie inside its core. In a void with almost no density the function is unreliable. Those over 0.5 Å beyond the nearest atom's covalent radius aren't listed. This is the highest beside each site.

| Nearest site | ELF | Fractional position | Distance (Å) | Next nearest | Its distance (Å) |
| --- | --- | --- | --- | --- | --- |
| N17 | 0.97 | 0.125 0.325 0.544 | 0.69 | N13 | 1.78 |
| N24 | 0.97 | 0.275 0.725 0.456 | 0.68 | N20 | 1.78 |
| N5 | 0.97 | 0.625 0.825 0.544 | 0.69 | N1 | 1.78 |
| N12 | 0.97 | 0.775 0.225 0.456 | 0.69 | N8 | 1.78 |
| N13 | 0.97 | 0.500 0.400 0.550 | 0.67 | N17 | 1.77 |
| N11 | 0.97 | 0.625 0.900 0.356 | 0.72 | N2 | 1.81 |
| N1 | 0.97 | 0.000 0.900 0.550 | 0.67 | N5 | 1.77 |
| N7 | 0.97 | 0.250 0.650 0.638 | 0.67 | N18 | 1.77 |
| N6 | 0.97 | 0.875 0.500 0.638 | 0.68 | N19 | 1.78 |
| N18 | 0.97 | 0.375 0.000 0.638 | 0.67 | N7 | 1.76 |
| N20 | 0.97 | 0.350 0.100 0.450 | 0.65 | N24 | 1.75 |
| N19 | 0.97 | 0.775 0.125 0.638 | 0.74 | N6 | 1.83 |
| N8 | 0.97 | 0.850 0.600 0.450 | 0.65 | N12 | 1.74 |
| N14 | 0.97 | 0.500 0.525 0.362 | 0.77 | N23 | 1.86 |
| N2 | 0.97 | 0.000 0.025 0.362 | 0.78 | N11 | 1.87 |
| N23 | 0.97 | 0.125 0.400 0.362 | 0.72 | N14 | 1.81 |
| Se4 | 0.91 | 0.050 0.775 0.262 | 0.84 | N2 | 3.05 |
| Se1 | 0.91 | 0.550 0.275 0.262 | 0.85 | N14 | 3.04 |
| Se6 | 0.91 | 0.550 0.525 0.738 | 0.83 | N7 | 3.06 |
| Se3 | 0.91 | 0.050 0.025 0.738 | 0.85 | Pb5 | 3.02 |
| Se2 | 0.88 | 0.600 0.850 0.031 | 0.86 | Yb7 | 2.29 |
| Se5 | 0.88 | 0.025 0.450 0.969 | 0.89 | Yb2 | 2.28 |
| Yb5 | 0.86 | 0.300 0.575 0.125 | 0.50 | N4 | 2.01 |
| Yb4 | 0.86 | 0.300 0.700 0.875 | 0.50 | N9 | 2.01 |
| Yb2 | 0.86 | 0.800 0.675 0.888 | 0.51 | N3 | 2.00 |
| Yb3 | 0.86 | 0.250 0.050 0.106 | 0.52 | N16 | 1.94 |
| Yb7 | 0.86 | 0.800 0.575 0.112 | 0.49 | N22 | 1.99 |
| Yb6 | 0.85 | 0.375 0.225 0.894 | 0.52 | N21 | 1.96 |
| Yb1 | 0.85 | 0.750 0.125 0.156 | 0.53 | N4 | 2.18 |
| Yb8 | 0.85 | 0.875 0.150 0.850 | 0.51 | N9 | 2.02 |
| N3 | 0.85 | 0.950 0.500 0.862 | 0.65 | Yb2 | 1.77 |
| N15 | 0.85 | 0.675 0.925 0.862 | 0.65 | Yb2 | 1.80 |
| N22 | 0.85 | 0.050 0.225 0.138 | 0.67 | Yb3 | 1.90 |
| N10 | 0.85 | 0.650 0.750 0.138 | 0.65 | Yb7 | 1.67 |
| N4 | 0.84 | 0.450 0.425 0.094 | 0.67 | Yb5 | 1.79 |
| N9 | 0.84 | 0.175 0.900 0.906 | 0.66 | Yb4 | 1.89 |
| N21 | 0.84 | 0.450 0.475 0.900 | 0.66 | Yb4 | 1.81 |
| N16 | 0.84 | 0.125 0.750 0.094 | 0.65 | Yb5 | 1.82 |
| Pb6 | 0.64 | 0.000 0.300 0.294 | 1.55 | N23 | 2.58 |
| Pb2 | 0.64 | 0.025 0.575 0.706 | 1.54 | N6 | 2.58 |
| Pb3 | 0.64 | 0.600 0.700 0.294 | 1.55 | N14 | 2.54 |
| Pb5 | 0.64 | 0.625 0.975 0.706 | 1.57 | N19 | 2.59 |

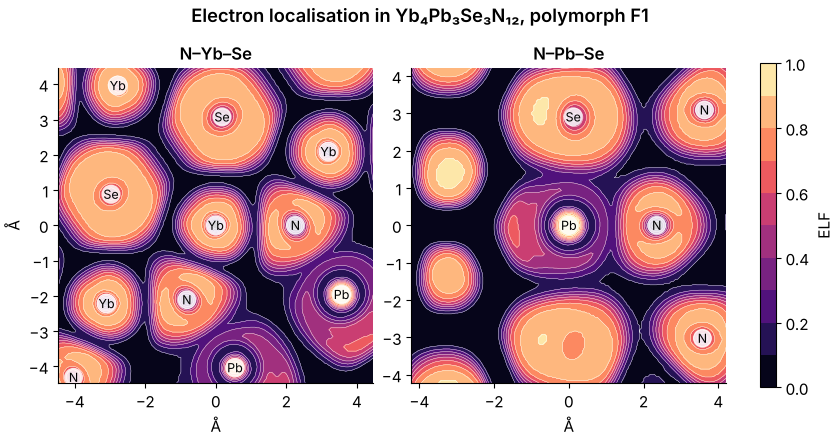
The electron localisation function of the valence electrons in planes through N–Yb–Se and N–Pb–Se. Atoms within 0.35 Å of a plane are labelled, and values inside their cores mean nothing. Any specks or ragged edges where the density is low are numerical noise.

VASP averages an electron's electrostatic energy in the smooth density over a small sphere round each nucleus. Between atoms of one element, a lower energy tends to bind the core electrons more tightly. It isn't a core level, which also feels exchange and correlation, and the true shape of the atom's own shells inside its sphere. So calculated core levels can split by more or less. These are VASP's values in eV, with the atoms in order of atomic number.

```
 average (electrostatic) potential at core
       1-126.8791       2-126.8998       3-122.5751       4-122.2746       5-126.8793
       6-126.8948       7-126.8847       8-126.8834       9-122.2525      10-122.6063
      11-126.9016      12-126.8831      13-126.8823      14-126.9039      15-122.5774
      16-122.1997      17-126.8822      18-126.8836      19-126.8962      20-126.8853
      21-122.1839      22-122.6079      23-126.9052      24-126.8850      25 -59.4455
      26 -60.2144      27 -59.4270      28 -59.4174      29 -60.2168      30 -59.4006
      31 -78.7908      32 -79.0912      33 -79.2618      34 -78.7329      35 -78.7496
      36 -79.2636      37 -79.1340      38 -78.7730      39 -58.7988      40 -58.8427
      41 -58.8596      42 -58.7906      43 -58.8453      44 -58.8611
```

| Site | Energy at the core (eV) | Below the element's mean (eV) | Madelung potential of the Bader charges (V) | Of the nominal charges (V) |
| --- | --- | --- | --- | --- |
| Yb1 | -78.791 | -0.18 | -17.67 | +191.60 |
| Yb2 | -79.091 | +0.12 | -17.63 | +241.63 |
| Yb3 | -79.262 | +0.29 | -17.47 | +238.50 |
| Yb4 | -78.733 | -0.24 | -17.69 | +190.36 |
| Yb5 | -78.750 | -0.23 | -17.65 | +189.59 |
| Yb6 | -79.264 | +0.29 | -17.45 | +239.83 |
| Yb7 | -79.134 | +0.16 | -17.57 | +241.09 |
| Yb8 | -78.773 | -0.20 | -17.72 | +192.28 |
| Pb1 | -58.799 | -0.03 | -7.98 | +290.24 |
| Pb2 | -58.843 | +0.01 | -8.23 | +50.92 |
| Pb3 | -58.860 | +0.03 | -8.23 | +49.28 |
| Pb4 | -58.791 | -0.04 | -7.99 | +290.22 |
| Pb5 | -58.845 | +0.01 | -8.23 | +50.64 |
| Pb6 | -58.861 | +0.03 | -8.22 | +49.38 |
| Se1 | -59.446 | -0.24 | +8.59 | +59.28 |
| Se2 | -60.214 | +0.53 | +10.60 | +295.85 |
| Se3 | -59.427 | -0.26 | +8.53 | +60.40 |
| Se4 | -59.417 | -0.27 | +8.49 | +59.50 |
| Se5 | -60.217 | +0.53 | +10.58 | +295.84 |
| Se6 | -59.401 | -0.29 | +8.43 | +60.32 |
| N1 | -126.879 | +1.48 | -1.10 | -362.63 |
| N2 | -126.900 | +1.50 | -0.97 | -223.08 |
| N3 | -122.575 | -2.82 | +19.83 | +251.89 |
| N4 | -122.275 | -3.12 | +20.05 | +300.64 |
| N5 | -126.879 | +1.48 | -0.96 | -363.84 |
| N6 | -126.895 | +1.50 | -1.22 | -223.98 |
| N7 | -126.885 | +1.49 | -0.76 | -221.63 |
| N8 | -126.883 | +1.49 | -0.90 | -362.28 |
| N9 | -122.252 | -3.14 | +19.99 | +301.09 |
| N10 | -122.606 | -2.79 | +19.91 | +250.91 |
| N11 | -126.902 | +1.51 | -1.03 | -219.40 |
| N12 | -126.883 | +1.49 | -1.13 | -363.49 |
| N13 | -126.882 | +1.49 | -1.08 | -362.05 |
| N14 | -126.904 | +1.51 | -1.13 | -222.71 |
| N15 | -122.577 | -2.82 | +19.84 | +251.89 |
| N16 | -122.200 | -3.20 | +19.97 | +298.90 |
| N17 | -126.882 | +1.49 | -1.01 | -363.96 |
| N18 | -126.884 | +1.49 | -1.29 | -222.12 |
| N19 | -126.896 | +1.50 | -0.81 | -222.12 |
| N20 | -126.885 | +1.49 | -0.92 | -361.92 |
| N21 | -122.184 | -3.21 | +19.97 | +299.42 |
| N22 | -122.608 | -2.79 | +19.90 | +251.00 |
| N23 | -126.905 | +1.51 | -0.84 | -221.37 |
| N24 | -126.885 | +1.49 | -1.15 | -363.39 |

The Madelung potentials are Ewald sums over point charges at the other nuclei. A higher one binds electrons more tightly, but it leaves out the atom's own charge and the shapes of its neighbours, so it need not follow small shifts. Their energy, E = ½ Σ qV, is -7.48 eV per atom with the Bader charges and 216.42 with the nominal ones.

## Elastic constants of Yb4Pb3Se3N12, polymorph F1

The elastic tensor says how hard the crystal is to deform in each way, and so whether it is mechanically stable, how stiff a polycrystal or a film of it would be, and how fast sound travels in it. It is found here by straining the cell a little, relaxing the atoms and reading the stress.

The runs' final points are from VASP's builds patched-r8, patched-r9 and patched-r10.

The values are for this polymorph's structure F1-1.

### The set-up

The calculations are in VASP, with the projector augmented-wave method, plane waves up to 600 eV and r²SCAN+rVV10. The cell has 44 atoms, and its k-mesh is 7×7×2, centred on Γ. Since its first relaxation, with the 4f shell in the valence, had no gap, the levels are filled by linear tetrahedra, without Blöchl's correction and ignoring SIGMA, and the strains are twice the usual ones. Both lessen the swing of the shear constants with the mesh. There is no spin polarisation or spin–orbit coupling. The 4f electrons of Yb are frozen in the core, as in the trivalent ion, so any moment of theirs, its coupling to strain and any change of valence are left out. The polymorph's first relaxation had them in the valence. They are frozen here because, with them in the valence and a U on them, the electrons of another structure of this crystal, S42, did not settle within the cycles and time allowed. Every distorted cell keeps that mesh and the same Fourier grids, of which the finer is 90×90×384, so that the errors of the grids cancel between cells. VASP calculates one fixed geometry at a time, which is called a point, and a quasi-Newton optimiser outside it moves the atoms between points, with a first guess at the curvatures that it corrects as it goes. The first point of a run starts from rough orbitals in PBE.

These settings move the minimum, so the cell was relaxed again, from where an earlier relaxation had ended, and then the atoms alone. The points' volumes were 942.91, 928.46, 933.28, 938.61, 933.51, 933.51, 931.85, 931.37, 931.42, 931.68, 931.93, 931.93, 931.93, 931.93, 931.93, 931.93, 931.93, 931.93, 931.93, 931.93, 931.93, 931.93 and 931.93 Å³. A soft crystal's stress depends strongly on where its atoms sit, so the limit on forces is 3 meV/Å, or 6 after eight points. A relaxation that never meets its limits ends by calculating its best geometry again. VASP's input for the last of these points was:

```
ENCUT = 600
PREC = Normal
LASPH = True
GGA_COMPAT = False
LMAXMIX = 6
LREAL = False
ISIF = 2
ALGO = Normal
EDIFF = 2.2e-06
NELM = 100
NELMIN = 14
NBANDS = 226
ISMEAR = -4
SIGMA = 0.03
NGXF = 90
NGYF = 90
NGZF = 384
NGX = 40
NGY = 40
NGZ = 162
AMIX = 0.2
AMIX_MAG = 0.6
BMIX_MAG = 0.3
AMIN = 0.03
METAGGA = R2SCAN
LUSE_VDW = True
IVDW_NL = 2
BPARAM = 11.95
CPARAM = 0.0093
```

The run was last resumed at point 6, which starts the electrons afresh. There they settled in these cycles, whose columns are the step, the energy in eV, its change, the change of the band energy, the number of evaluations, and the residuals of the orbitals and of the density:

```
DAV:   1    -0.962120642667E+03   -0.96212E+03   -0.81206E+00 29175   0.136E+01    0.445E+00
DAV:   2    -0.962106708601E+03    0.13934E-01   -0.46777E-01 39090   0.272E+00    0.534E+00
DAV:   3    -0.962172626289E+03   -0.65918E-01   -0.64369E-02 38880   0.853E-01    0.727E+00
DAV:   4    -0.962065196561E+03    0.10743E+00   -0.31860E-01 35220   0.191E+00    0.188E+00
DAV:   5    -0.962068276318E+03   -0.30798E-02   -0.29840E-02 38730   0.573E-01    0.617E-01
DAV:   6    -0.962068379356E+03   -0.10304E-03   -0.34521E-03 38220   0.173E-01    0.389E-01
DAV:   7    -0.962068180262E+03    0.19909E-03   -0.80177E-04 40905   0.109E-01    0.260E-01
DAV:   8    -0.962068181117E+03   -0.85520E-06   -0.41325E-04 36510   0.546E-02    0.664E-02
DAV:   9    -0.962068172157E+03    0.89597E-05   -0.32559E-05 34695   0.198E-02    0.338E-02
DAV:  10    -0.962068165368E+03    0.67890E-05   -0.31594E-05 37005   0.207E-02    0.721E-03
DAV:  11    -0.962068162388E+03    0.29806E-05   -0.93658E-06 28530   0.848E-03    0.788E-03
DAV:  12    -0.962068160688E+03    0.16995E-05   -0.13545E-06 20220   0.819E-03
```

For each point the next listing has VASP's last cycle, its energy in eV and its stress, and then the largest force. The stress is in kbar, in the order xx, yy, zz, xy, yz, zx, and is positive in compression. Below, stresses are multiplied by −0.1, to be in GPa and positive in tension, and are put in the order xx, yy, zz, yz, xz, xy.

```
point 1
DAV:  16    -0.961780057852E+03    0.14502E-05   -0.18003E-06 22905   0.687E-03
   1 F= -.96178006E+03 E0= -.96178006E+03  d E =0.000000E+00
  in kB     -11.94056   -14.16155     7.36931     2.56281     0.71280     0.33419
  largest force 858.0 meV/Å
point 2
DAV:  16    -0.961779570986E+03    0.10379E-05   -0.98178E-06 28980   0.800E-03
   1 F= -.96177957E+03 E0= -.96177957E+03  d E =0.000000E+00
  in kB      -8.95640   -11.17217     9.84282     2.52452     0.73843     0.32568
  largest force 871.1 meV/Å
point 3
DAV:  17    -0.962059359557E+03    0.21258E-05   -0.10421E-05 29190   0.100E-02
   1 F= -.96205936E+03 E0= -.96205936E+03  d E =0.000000E+00
  in kB       0.53301     1.43433    -0.14262    -1.08846    -0.07087     0.04362
  largest force 81.5 meV/Å
point 4
DAV:  10    -0.962061988595E+03    0.13548E-05   -0.80445E-06 28185   0.832E-03
   1 F= -.96206199E+03 E0= -.96206199E+03  d E =0.000000E+00
  in kB      -2.34865    -2.44861    -1.79147     0.10682    -0.01001    -0.05388
  largest force 150.6 meV/Å
point 5
DAV:  10    -0.962068160560E+03    0.50750E-08   -0.86487E-06 30030   0.117E-02
   1 F= -.96206816E+03 E0= -.96206816E+03  d E =0.000000E+00
  in kB      -1.91203    -2.56412    -1.91775     0.91427     0.00212    -0.02946
  largest force 91.9 meV/Å
point 6
DAV:  12    -0.962068160688E+03    0.16995E-05   -0.13545E-06 20220   0.819E-03
   1 F= -.96206816E+03 E0= -.96206816E+03  d E =0.000000E+00
  in kB      -1.73165    -2.38169    -1.70387     0.90821     0.00314    -0.03023
  largest force 85.7 meV/Å
point 7
DAV:  10    -0.962076014255E+03   -0.98365E-06   -0.11107E-05 26100   0.860E-03
   1 F= -.96207601E+03 E0= -.96207601E+03  d E =0.000000E+00
  in kB      -1.52484    -1.53024    -1.64671    -0.15383     0.10486    -0.01435
  largest force 78.2 meV/Å
point 8
DAV:  10    -0.962083177297E+03   -0.69805E-06   -0.13304E-05 29955   0.813E-03
   1 F= -.96208318E+03 E0= -.96208318E+03  d E =0.000000E+00
  in kB      -0.82245    -0.60692    -0.38607    -0.19077     0.05468     0.00902
  largest force 66.0 meV/Å
point 9
DAV:   9    -0.962085588784E+03   -0.13630E-05   -0.10642E-05 29925   0.968E-03
   1 F= -.96208559E+03 E0= -.96208559E+03  d E =0.000000E+00
  in kB      -1.35889    -1.41107    -1.40877     0.13809     0.00022    -0.03929
  largest force 30.1 meV/Å
point 10
DAV:   9    -0.962086187131E+03   -0.54685E-06   -0.56054E-06 23310   0.810E-03
   1 F= -.96208619E+03 E0= -.96208619E+03  d E =0.000000E+00
  in kB      -1.32307    -1.42959    -1.07199     0.18227     0.01077    -0.03293
  largest force 40.8 meV/Å
point 11
DAV:   8    -0.962086664168E+03    0.67666E-06   -0.77675E-06 24720   0.100E-02
   1 F= -.96208666E+03 E0= -.96208666E+03  d E =0.000000E+00
  in kB      -1.45531    -1.41588    -1.51735    -0.09359     0.00919    -0.00751
  largest force 14.2 meV/Å
point 12
DAV:   5    -0.962086665367E+03   -0.10286E-06   -0.30843E-07 14625   0.295E-03
   1 F= -.96208667E+03 E0= -.96208667E+03  d E =0.000000E+00
  in kB      -1.47487    -1.43707    -1.52554    -0.09600     0.00809    -0.00936
  largest force 15.2 meV/Å
point 13
DAV:   7    -0.962086541099E+03    0.10862E-05   -0.76496E-06 30855   0.111E-02
   1 F= -.96208654E+03 E0= -.96208654E+03  d E =0.000000E+00
  in kB      -1.40328    -1.42850    -1.22858     0.07776     0.00208    -0.04079
  largest force 33.2 meV/Å
point 14
DAV:   6    -0.962086784928E+03    0.18829E-05   -0.72011E-06 28230   0.103E-02
   1 F= -.96208678E+03 E0= -.96208678E+03  d E =0.000000E+00
  in kB      -1.48927    -1.48445    -1.56177     0.01489    -0.00215    -0.05278
  largest force 8.7 meV/Å
point 15
DAV:   9    -0.962085988342E+03   -0.92321E-06   -0.41413E-06 21435   0.811E-03
   1 F= -.96208599E+03 E0= -.96208599E+03  d E =0.000000E+00
  in kB      -1.60660    -1.54021    -2.04814    -0.18900    -0.02726    -0.03812
  largest force 46.4 meV/Å
point 16
DAV:  14    -0.962086823606E+03    0.26921E-08   -0.93222E-08 14325   0.202E-03
   1 F= -.96208682E+03 E0= -.96208682E+03  d E =0.000000E+00
  in kB      -1.48966    -1.47040    -1.61768    -0.06106     0.00272    -0.04677
  largest force 10.0 meV/Å
point 17
DAV:  14    -0.962086872361E+03    0.73705E-08   -0.44978E-08 14250   0.134E-03
   1 F= -.96208687E+03 E0= -.96208687E+03  d E =0.000000E+00
  in kB      -1.47052    -1.45917    -1.58282    -0.05486    -0.00083    -0.03900
  largest force 4.5 meV/Å
point 18
DAV:  14    -0.962086926167E+03   -0.21973E-08   -0.35286E-08 14250   0.105E-03
   1 F= -.96208693E+03 E0= -.96208693E+03  d E =0.000000E+00
  in kB      -1.45623    -1.45626    -1.49286    -0.01721     0.00056    -0.03648
  largest force 4.8 meV/Å
point 19
DAV:  14    -0.962086958672E+03   -0.35798E-08   -0.31467E-08 14250   0.104E-03
   1 F= -.96208696E+03 E0= -.96208696E+03  d E =0.000000E+00
  in kB      -1.44785    -1.45037    -1.47999    -0.02669     0.00726    -0.04199
  largest force 5.4 meV/Å
point 20
DAV:  14    -0.962086992367E+03   -0.33833E-09   -0.48299E-08 14250   0.131E-03
   1 F= -.96208699E+03 E0= -.96208699E+03  d E =0.000000E+00
  in kB      -1.47345    -1.47586    -1.50992    -0.03562     0.02031    -0.04798
  largest force 9.0 meV/Å
point 21
DAV:  14    -0.962087010139E+03   -0.65302E-08   -0.45587E-08 14250   0.128E-03
   1 F= -.96208701E+03 E0= -.96208701E+03  d E =0.000000E+00
  in kB      -1.48306    -1.47854    -1.54354    -0.05617     0.02761    -0.04475
  largest force 8.4 meV/Å
point 22
DAV:  14    -0.962087022463E+03   -0.17390E-08   -0.23283E-08 14205   0.875E-04
   1 F= -.96208702E+03 E0= -.96208702E+03  d E =0.000000E+00
  in kB      -1.45583    -1.45237    -1.56805    -0.03874     0.02201    -0.05583
  largest force 1.7 meV/Å
point 23
DAV:  14    -0.962087022457E+03   -0.25539E-08   -0.37105E-09 13935   0.310E-04
   1 F= -.96208702E+03 E0= -.96208702E+03  d E =0.000000E+00
  in kB      -1.45569    -1.45223    -1.56816    -0.03873     0.02196    -0.05581
  largest force 1.7 meV/Å
```

The last point's cell, and its atoms' positions in Å and forces in eV/Å, follow. The atoms are in the order 24 N, 6 Se, 8 Yb and 6 Pb.

```
  volume of cell :      931.93
      direct lattice vectors                 reciprocal lattice vectors
     6.076497204 -0.005414411 -0.002245944     0.164534831 -0.037719692 -0.000146465
     1.358561161  5.926058722  0.010385263     0.000143316  0.168746764 -0.019059063
     0.692998841  2.922398609 25.879794447     0.000014221 -0.000070990  0.038647819

 POSITION                                       TOTAL-FORCE (eV/Angst)
 -----------------------------------------------------------------------------------
      7.00869      6.82630     14.12095         0.000554      0.000006      0.000007
      6.97187      6.92579      9.44141         0.000097      0.000329     -0.000401
      1.58462      5.26346     22.11287        -0.000039      0.000365      0.000096
      3.89439      2.35792      2.56280         0.000278     -0.000157     -0.001048
      5.92890      6.63406     14.09591        -0.000429      0.000188      0.000264
      6.04616      4.24383     16.43792         0.000493      0.001066      0.000786
      3.19223      6.26506     16.45944        -0.000627      0.000223     -0.000234
      6.00535      4.29154     11.75342        -0.000360      0.000394      0.000474
      2.30124      8.20008     23.31877        -0.000138      0.000290      0.000787
      4.61093      5.29472      3.76846         0.000164     -0.000258     -0.000004
      5.91425      6.63322      9.41951         0.000100     -0.001136      0.000258
      5.55296      3.29271     11.78834         0.000406     -0.000489     -0.000657
      3.29739      3.87929     14.13762        -0.000272     -0.000410     -0.000211
      3.27592      3.91911      9.42606        -0.000405     -0.000083     -0.000706
      5.34264      8.17884     22.11633        -0.000070      0.000253      0.000110
      1.56053      5.31955      2.67748         0.000272     -0.000242     -0.000367
      2.22112      3.67032     14.09839         0.000341      0.000501      0.000353
      3.71398      7.23067     16.46201         0.000302     -0.000072      0.000877
      5.58737      3.24709     16.46008        -0.000502     -0.000481     -0.000459
      2.27019      1.32443     11.74278        -0.000822     -0.000276      0.000787
      4.63517      5.23844     23.20406        -0.000190      0.000224      0.000557
      0.85287      2.37922      3.76540         0.000183     -0.000165     -0.000122
      2.20287      3.68900      9.41642         0.000500      0.000011      0.000454
      3.19696      6.24226     11.77718         0.001300      0.000554     -0.000902
      3.75293      2.21889      6.08211        -0.000197     -0.000047     -0.000142
      5.46387      8.36170     25.87832         0.000772      0.000637      0.000015
      1.08384      2.41292     19.78924         0.000157     -0.000077      0.000053
      1.73166      5.45976      6.11875        -0.000016      0.000047     -0.000116
      1.42148      5.12281     25.88327        -0.000806     -0.000728     -0.000132
      4.46465      5.09687     19.76272        -0.000025     -0.000062      0.000090
      5.08253      0.88577      3.78277        -0.000016     -0.000075     -0.000095
      6.45029      6.67167     23.33167        -0.000074     -0.000163     -0.000107
      2.00608      0.84382      2.59410        -0.000218      0.000005      0.000187
      3.45287      6.72903     22.07288        -0.000050     -0.000038     -0.000011
      2.74269      3.82906      3.80895        -0.000061     -0.000044     -0.000152
      2.83139      3.78790     23.27704         0.000098      0.000041     -0.000232
      5.82191      3.88056      2.54764        -0.000225      0.000072      0.000111
      5.83120      3.74072     22.08591        -0.000142      0.000100     -0.000015
      3.84144      2.43021      0.16467        -0.000074      0.000057      0.000783
      1.57025      5.27959     19.69213        -0.000024      0.000182     -0.000194
      4.62642      5.27823      6.18917         0.000001     -0.000163      0.000176
      2.35082      8.13203     25.71705        -0.000228     -0.000216     -0.000787
      3.99799      2.24486     19.68598        -0.000016      0.000040     -0.000233
      0.83866      2.38575      6.18540         0.000004     -0.000202      0.000101
 -----------------------------------------------------------------------------------
    total drift:                                0.003275     -0.000330      0.001030
```

This is the unstrained structure of polymorph F1. Reduced by its symmetry, with the conventional cell in Å and degrees and one atom of each site, it is:

```
P1; a 6.077, b 6.080, c 26.052, α 83.3, β 88.5, γ 77.1
Yb 0.198 0.776 0.146
Yb 0.194 0.417 0.901
Yb 0.702 0.807 0.100
Yb 0.689 0.432 0.853
Yb 0.694 0.279 0.147
Yb 0.680 0.905 0.899
Yb 0.189 0.295 0.098
Yb 0.185 0.935 0.853
Pb 0.460 0.586 0.006
Pb 0.944 0.723 0.761
Pb 0.439 0.988 0.239
Pb 0.924 0.124 0.993
Pb 0.430 0.235 0.761
Pb 0.953 0.476 0.239
Se 0.467 0.506 0.235
Se 0.420 0.082 0.000
Se 0.916 0.205 0.765
Se 0.922 0.959 0.236
Se 0.963 0.629 0.000
Se 0.461 0.752 0.763
N 0.106 0.571 0.545
N 0.116 0.646 0.364
N 0.941 0.679 0.854
N 0.449 0.551 0.099
N 0.277 0.604 0.544
N 0.168 0.961 0.635
N 0.713 0.620 0.636
N 0.176 0.045 0.454
N 0.934 0.160 0.901
N 0.442 0.032 0.145
N 0.278 0.696 0.364
N 0.212 0.213 0.455
N 0.606 0.068 0.546
N 0.610 0.154 0.364
N 0.433 0.186 0.854
N 0.944 0.050 0.103
N 0.775 0.104 0.545
N 0.664 0.457 0.636
N 0.206 0.129 0.636
N 0.678 0.546 0.454
N 0.438 0.661 0.896
N 0.950 0.525 0.145
N 0.778 0.193 0.364
N 0.711 0.716 0.455
Yb has 4 N at 2.21–2.46 Å; Pb has 1 or 2 N at 2.40–2.84 Å; N–N contacts of 1.10 Å.
```

Tensors and directions refer to the frame that has x along a and y in the plane of a and b. In it the conventional cell's vectors, in Å, are:

```
a = -6.0765 0.0054 0.0022
b = -1.3586 -5.9261 -0.0104
c = -0.6656 -3.0037 25.8694
```

### The strained cells

Hooke's law in Voigt's notation is σ = C ε, where the indices 1 to 6 stand for xx, yy, zz, yz, xz and xy, and a shear is the engineering strain, twice the tensor's entry. The symmetry of this cell leaves 21 independent constants. Each strain gives six stresses, and 6 strains fix them all. Each is taken with both signs, and half the difference of the two stresses is used, which cancels the stress at rest and the term of second order. In each run the first point has the atoms carried along by the strain, and the later ones relax them at a fixed cell.

Strain 1 is ε₄ = 3%.

```
point 1
DAV:  16    -0.962002455284E+03    0.75403E-06   -0.29391E-06 23790   0.663E-03
   1 F= -.96200246E+03 E0= -.96200246E+03  d E =0.000000E+00
  in kB      -1.41423    -0.50035    -1.13437    -0.16190    -9.70433    -0.45423
  largest force 355.8 meV/Å
point 2
DAV:  10    -0.962076169612E+03    0.13187E-05   -0.17609E-05 32130   0.171E-02
   1 F= -.96207617E+03 E0= -.96207617E+03  d E =0.000000E+00
  in kB      -1.19189    -1.37387    -1.12872    -0.15663    -0.76062     0.40950
  largest force 29.5 meV/Å
point 3
DAV:   9    -0.962076869239E+03   -0.95718E-06   -0.90060E-06 27015   0.949E-03
   1 F= -.96207687E+03 E0= -.96207687E+03  d E =0.000000E+00
  in kB      -1.27781    -1.40653    -1.40989    -0.19217    -1.30029     0.00407
  largest force 19.4 meV/Å
point 4
DAV:   8    -0.962077467512E+03    0.21816E-05   -0.39036E-06 21765   0.980E-03
   1 F= -.96207747E+03 E0= -.96207747E+03  d E =0.000000E+00
  in kB      -1.39744    -1.60684    -1.37504    -0.06681    -1.28238     0.06223
  largest force 14.3 meV/Å
point 5
DAV:  14    -0.962077768904E+03   -0.25237E-07   -0.10330E-07 14250   0.208E-03
   1 F= -.96207777E+03 E0= -.96207777E+03  d E =0.000000E+00
  in kB      -1.38532    -1.63529    -1.39589    -0.09990    -1.09541     0.19739
  largest force 17.3 meV/Å
point 6
DAV:  14    -0.962078112258E+03   -0.20729E-07   -0.81236E-08 14250   0.170E-03
   1 F= -.96207811E+03 E0= -.96207811E+03  d E =0.000000E+00
  in kB      -1.38241    -1.63299    -1.34905    -0.12941    -0.95622     0.20605
  largest force 26.8 meV/Å
point 7
DAV:  14    -0.962078670467E+03   -0.29981E-07   -0.21059E-07 15495   0.300E-03
   1 F= -.96207867E+03 E0= -.96207867E+03  d E =0.000000E+00
  in kB      -1.47362    -1.99490    -1.30071    -0.29006    -0.84351     0.14286
  largest force 145.1 meV/Å
point 8
DAV:  14    -0.962078974744E+03   -0.94005E-08   -0.76070E-08 14265   0.191E-03
   1 F= -.96207897E+03 E0= -.96207897E+03  d E =0.000000E+00
  in kB      -1.47292    -1.90563    -1.31732    -0.25776    -0.92468     0.06799
  largest force 115.2 meV/Å
point 9
DAV:  14    -0.962079271821E+03   -0.86766E-08   -0.74919E-08 14250   0.145E-03
   1 F= -.96207927E+03 E0= -.96207927E+03  d E =0.000000E+00
  in kB      -1.39245    -1.48358    -1.36337    -0.05742    -1.04387     0.02692
  largest force 27.5 meV/Å
point 10
DAV:  14    -0.962079458819E+03   -0.10627E-07   -0.79554E-08 14250   0.171E-03
   1 F= -.96207946E+03 E0= -.96207946E+03  d E =0.000000E+00
  in kB      -1.46926    -1.79236    -1.37840    -0.19138    -1.05536     0.02669
  largest force 71.6 meV/Å
point 11
DAV:  14    -0.962079735597E+03   -0.65447E-08   -0.87223E-08 14250   0.196E-03
   1 F= -.96207974E+03 E0= -.96207974E+03  d E =0.000000E+00
  in kB      -1.47983    -1.78402    -1.39700    -0.19019    -0.99789     0.08406
  largest force 63.4 meV/Å
point 12
DAV:  14    -0.962079972897E+03   -0.20736E-08   -0.82255E-08 14250   0.185E-03
   1 F= -.96207997E+03 E0= -.96207997E+03  d E =0.000000E+00
  in kB      -1.45229    -1.60990    -1.40362    -0.10866    -0.88292     0.12815
  largest force 14.6 meV/Å
point 13
DAV:  14    -0.962080050774E+03   -0.11612E-07   -0.74257E-08 14250   0.181E-03
   1 F= -.96208005E+03 E0= -.96208005E+03  d E =0.000000E+00
  in kB      -1.55486    -1.87226    -1.43001    -0.23968    -0.85654     0.11201
  largest force 80.2 meV/Å
point 14
DAV:  14    -0.962080139762E+03   -0.39181E-08   -0.54643E-08 14250   0.150E-03
   1 F= -.96208014E+03 E0= -.96208014E+03  d E =0.000000E+00
  in kB      -1.42006    -1.51228    -1.42067    -0.08320    -0.83509     0.10733
  largest force 20.8 meV/Å
point 15
DAV:  14    -0.962080216393E+03   -0.11190E-07   -0.59645E-08 14250   0.143E-03
   1 F= -.96208022E+03 E0= -.96208022E+03  d E =0.000000E+00
  in kB      -1.40583    -1.55360    -1.40227    -0.08888    -0.85902     0.06777
  largest force 18.9 meV/Å
point 16
DAV:  14    -0.962080257676E+03   -0.13421E-07   -0.62207E-08 14250   0.138E-03
   1 F= -.96208026E+03 E0= -.96208026E+03  d E =0.000000E+00
  in kB      -1.51842    -1.65520    -1.38017    -0.16144    -0.88141     0.03385
  largest force 33.3 meV/Å
point 17
DAV:  14    -0.962080284202E+03   -0.66611E-08   -0.60802E-08 14250   0.140E-03
   1 F= -.96208028E+03 E0= -.96208028E+03  d E =0.000000E+00
  in kB      -1.41462    -1.56668    -1.36045    -0.10525    -0.86849     0.03503
  largest force 17.5 meV/Å
point 18
DAV:  14    -0.962080319385E+03   -0.53660E-08   -0.35285E-08 14250   0.979E-04
   1 F= -.96208032E+03 E0= -.96208032E+03  d E =0.000000E+00
  in kB      -1.29566    -1.46533    -1.37237    -0.03244    -0.84304     0.04985
  largest force 35.1 meV/Å
point 19
DAV:  14    -0.962080284174E+03   -0.31105E-08   -0.33134E-08 14250   0.996E-04
   1 F= -.96208028E+03 E0= -.96208028E+03  d E =0.000000E+00
  in kB      -1.41585    -1.56795    -1.36129    -0.10571    -0.86867     0.03498
  largest force 17.3 meV/Å
point 20
DAV:  14    -0.962080284217E+03   -0.93132E-09   -0.15396E-09 13950   0.299E-04
   1 F= -.96208028E+03 E0= -.96208028E+03  d E =0.000000E+00
  in kB      -1.41582    -1.56798    -1.36096    -0.10548    -0.86851     0.03517
  largest force 17.4 meV/Å
point 21
DAV:  14    -0.962080287389E+03    0.20869E-05   -0.27814E-06 24945   0.805E-03
   1 F= -.96208029E+03 E0= -.96208029E+03  d E =0.000000E+00
  in kB      -1.41404    -1.56631    -1.39152    -0.10597    -0.86887     0.03496
  largest force 18.9 meV/Å
point 22
DAV:  14    -0.962080284170E+03   -0.98480E-08   -0.42731E-08 14250   0.874E-04
   1 F= -.96208028E+03 E0= -.96208028E+03  d E =0.000000E+00
  in kB      -1.41582    -1.56819    -1.36151    -0.10551    -0.86854     0.03516
  largest force 17.5 meV/Å
point 23
DAV:  14    -0.962080287388E+03    0.20871E-05   -0.27814E-06 24945   0.805E-03
   1 F= -.96208029E+03 E0= -.96208029E+03  d E =0.000000E+00
  in kB      -1.41404    -1.56631    -1.39152    -0.10597    -0.86887     0.03496
  largest force 18.9 meV/Å
point 24
DAV:  14    -0.962080284209E+03   -0.53697E-08   -0.12585E-07 14670   0.172E-03
   1 F= -.96208028E+03 E0= -.96208028E+03  d E =0.000000E+00
  in kB      -1.41463    -1.56705    -1.35909    -0.10553    -0.86860     0.03522
  largest force 17.3 meV/Å
point 25
DAV:  14    -0.962080287388E+03    0.20870E-05   -0.27814E-06 24945   0.805E-03
   1 F= -.96208029E+03 E0= -.96208029E+03  d E =0.000000E+00
  in kB      -1.41404    -1.56631    -1.39152    -0.10597    -0.86887     0.03496
  largest force 18.9 meV/Å
point 26
DAV:  14    -0.962080284170E+03   -0.10325E-07   -0.42740E-08 14250   0.874E-04
   1 F= -.96208028E+03 E0= -.96208028E+03  d E =0.000000E+00
  in kB      -1.41582    -1.56819    -1.36151    -0.10551    -0.86854     0.03516
  largest force 17.5 meV/Å
```

The last point's cell, positions and forces are:

```
  volume of cell :      931.72
      direct lattice vectors                 reciprocal lattice vectors
     6.076497200 -0.005448100 -0.002327100     0.164534831 -0.037725985  0.000419426
     1.358561200  5.926214500  0.099276200     0.000143316  0.169070691 -0.021595123
     0.692998800  3.310595500 25.923630400     0.000014221 -0.000650854  0.038657582

 POSITION                                       TOTAL-FORCE (eV/Angst)
 -----------------------------------------------------------------------------------
      7.02375      7.08264     14.19981        -0.016965     -0.003727     -0.002045
      6.96846      6.96035      9.51480         0.004415      0.001656      0.001228
      1.61012      5.67205     22.19162         0.000256     -0.000073      0.000205
      3.86576      2.36433      2.59615         0.000113      0.000039     -0.000110
      5.94418      6.88957     14.23226         0.015723      0.002645      0.000970
      6.04233      4.56058     16.54658         0.006470      0.013313     -0.001412
      3.18830      6.59412     16.52869        -0.002347     -0.005290     -0.000038
      5.99926      4.42993     11.89790        -0.002734     -0.005893     -0.000389
      2.32662      8.59137     23.44422         0.000003      0.000022      0.000031
      4.58249      5.28419      3.84838        -0.000206     -0.000080     -0.000341
      5.91215      6.66341      9.53990        -0.004513     -0.000261     -0.000002
      5.56929      3.43093     11.75375         0.002509      0.005759      0.001218
      3.30705      4.13870     14.16300        -0.012354     -0.002628     -0.001880
      3.26301      3.93695      9.46145        -0.004834     -0.001469      0.000372
      5.36795      8.58718     22.23942         0.000143      0.000406      0.000717
      1.53099      5.32629      2.76068        -0.000163      0.000180     -0.000288
      2.22888      3.93665     14.18503         0.012904      0.002425      0.001266
      3.71031      7.55722     16.59577         0.002819      0.004265     -0.001356
      5.57617      3.57015     16.46878        -0.006672     -0.013342     -0.000020
      3.62536      7.38454     11.94972        -0.002120     -0.004860     -0.000268
      4.66134      5.63031     23.27960         0.000421      0.000087      0.000346
      0.82450      2.36928      3.80080        -0.000320     -0.000307     -0.000675
      2.18958      3.71025      9.49193         0.005312      0.002516      0.001192
      3.21440      6.38143     11.78075         0.002535      0.006013      0.001097
      3.72189      2.17876      6.11524        -0.000149     -0.000644     -0.000412
      5.47194      8.75181     26.00019         0.000246      0.000207     -0.000065
      1.11385      2.85190     19.82553        -0.000025      0.000590      0.000674
      1.70076      5.41960      6.20006         0.000036     -0.000321     -0.000097
      0.72985      2.19594      0.03815        -0.000381     -0.000339      0.000279
      4.49482      5.53568     19.84045        -0.000014      0.000253      0.000350
      5.05255      0.87643      3.79739         0.000032     -0.000404      0.000242
      6.47665      7.05922     23.43147        -0.000296      0.000036     -0.000579
      1.97258      0.85390      2.60782         0.000621     -0.000133      0.000366
      3.47817      7.13775     22.17480        -0.000197      0.000449     -0.000321
      2.71430      3.81890      3.86525         0.000211     -0.000481      0.000266
      2.86053      4.17732     23.33321        -0.000656     -0.000121     -0.000426
      5.79220      3.89296      2.60646         0.000170     -0.000286      0.000388
      5.85749      4.14900     22.14136         0.000054      0.000133     -0.000255
      3.84345      2.43074      0.20008         0.000023      0.000022      0.000060
      1.59715      5.71968     19.77124        -0.000117      0.000441     -0.000053
      4.59570      5.23597      6.26849         0.000364     -0.000625      0.000133
      2.35795      8.51624     25.83951        -0.000399     -0.000106     -0.000290
      4.02389      2.68428     19.72124         0.000008      0.000106     -0.000006
      0.80919      2.34439      6.22019         0.000076     -0.000174     -0.000075
 -----------------------------------------------------------------------------------
    total drift:                               -0.002714     -0.006544      0.002368
```

Strain 1 reversed is ε₄ = −3%.

```
point 1
DAV:  14    -0.962001649039E+03    0.18945E-05   -0.23146E-06 23850   0.752E-03
   1 F= -.96200165E+03 E0= -.96200165E+03  d E =0.000000E+00
  in kB      -1.15346    -1.58419    -1.25446    -0.45550     9.76336     0.35032
  largest force 355.3 meV/Å
point 2
DAV:  12    -0.962075540265E+03   -0.31765E-06   -0.81128E-06 25095   0.102E-02
   1 F= -.96207554E+03 E0= -.96207554E+03  d E =0.000000E+00
  in kB      -1.32177    -1.28515    -1.26405    -0.25138     0.91444    -0.39297
  largest force 27.7 meV/Å
point 3
DAV:   9    -0.962076521235E+03   -0.99996E-06   -0.84476E-06 28440   0.983E-03
   1 F= -.96207652E+03 E0= -.96207652E+03  d E =0.000000E+00
  in kB      -1.47389    -1.52847    -1.45689     0.02557     1.25922    -0.10782
  largest force 13.4 meV/Å
point 4
DAV:   7    -0.962076867760E+03   -0.20328E-05   -0.89437E-06 28830   0.121E-02
   1 F= -.96207687E+03 E0= -.96207687E+03  d E =0.000000E+00
  in kB      -1.48760    -1.52154    -1.45657    -0.03497     1.20737    -0.20014
  largest force 12.4 meV/Å
point 5
DAV:  14    -0.962072641848E+03   -0.53904E-07   -0.37001E-07 16275   0.344E-03
   1 F= -.96207264E+03 E0= -.96207264E+03  d E =0.000000E+00
  in kB      -1.39046    -1.48015    -0.99029    -0.25222     0.78662    -0.82727
  largest force 68.9 meV/Å
point 6
DAV:  14    -0.962076987607E+03   -0.35663E-07   -0.28826E-07 15795   0.342E-03
   1 F= -.96207699E+03 E0= -.96207699E+03  d E =0.000000E+00
  in kB      -1.40498    -1.43647    -1.25181    -0.08320     1.04137    -0.38449
  largest force 10.7 meV/Å
point 7
DAV:  14    -0.962077281765E+03   -0.31312E-07   -0.57111E-08 14250   0.158E-03
   1 F= -.96207728E+03 E0= -.96207728E+03  d E =0.000000E+00
  in kB      -1.40988    -1.46501    -1.26040    -0.08609     1.03209    -0.38009
  largest force 18.9 meV/Å
point 8
DAV:  14    -0.962077887104E+03   -0.10881E-07   -0.11212E-07 14250   0.230E-03
   1 F= -.96207789E+03 E0= -.96207789E+03  d E =0.000000E+00
  in kB      -1.43911    -1.56109    -1.30842    -0.09242     1.02077    -0.33164
  largest force 39.7 meV/Å
point 9
DAV:  14    -0.962078291286E+03    0.32203E-07   -0.18199E-07 14355   0.265E-03
   1 F= -.96207829E+03 E0= -.96207829E+03  d E =0.000000E+00
  in kB      -1.49041    -1.79574    -1.35404    -0.17746     1.04741    -0.24147
  largest force 102.8 meV/Å
point 10
DAV:  14    -0.962078294307E+03    0.16441E-05   -0.21509E-06 23415   0.740E-03
   1 F= -.96207829E+03 E0= -.96207829E+03  d E =0.000000E+00
  in kB      -1.48821    -1.79340    -1.38434    -0.17849     1.04742    -0.24126
  largest force 104.7 meV/Å
point 11
DAV:  14    -0.962078428849E+03   -0.16425E-07   -0.72632E-08 14250   0.136E-03
   1 F= -.96207843E+03 E0= -.96207843E+03  d E =0.000000E+00
  in kB      -1.41855    -1.48618    -1.41182    -0.05126     0.98484    -0.27607
  largest force 9.5 meV/Å
point 12
DAV:  14    -0.962078474189E+03    0.19572E-08   -0.42769E-08 14220   0.115E-03
   1 F= -.96207847E+03 E0= -.96207847E+03  d E =0.000000E+00
  in kB      -1.40189    -1.35408    -1.38619     0.03103     0.97202    -0.28277
  largest force 38.1 meV/Å
point 13
DAV:  14    -0.962078525098E+03    0.94296E-08   -0.42820E-08 14250   0.118E-03
   1 F= -.96207853E+03 E0= -.96207853E+03  d E =0.000000E+00
  in kB      -1.39378    -1.36235    -1.35534    -0.00409     0.97105    -0.28007
  largest force 30.8 meV/Å
point 14
DAV:  14    -0.962078615183E+03   -0.45329E-08   -0.41124E-08 14250   0.116E-03
   1 F= -.96207862E+03 E0= -.96207862E+03  d E =0.000000E+00
  in kB      -1.42433    -1.50241    -1.30565    -0.07650     0.98148    -0.27595
  largest force 15.7 meV/Å
point 15
DAV:  14    -0.962078695547E+03   -0.15021E-07   -0.52837E-08 14250   0.121E-03
   1 F= -.96207870E+03 E0= -.96207870E+03  d E =0.000000E+00
  in kB      -1.47278    -1.66971    -1.30008    -0.16220     1.00676    -0.24169
  largest force 65.8 meV/Å
point 16
DAV:  14    -0.962078758170E+03   -0.22184E-07   -0.59769E-08 14250   0.149E-03
   1 F= -.96207876E+03 E0= -.96207876E+03  d E =0.000000E+00
  in kB      -1.53794    -1.80121    -1.28324    -0.22227     0.99546    -0.24012
  largest force 105.0 meV/Å
point 17
DAV:  14    -0.962078872701E+03   -0.48254E-07   -0.53015E-08 14250   0.145E-03
   1 F= -.96207887E+03 E0= -.96207887E+03  d E =0.000000E+00
  in kB      -1.49409    -1.63207    -1.32044    -0.13251     0.96797    -0.22341
  largest force 51.1 meV/Å
point 18
DAV:  14    -0.962078946140E+03   -0.42492E-08   -0.65593E-08 14250   0.147E-03
   1 F= -.96207895E+03 E0= -.96207895E+03  d E =0.000000E+00
  in kB      -1.44841    -1.46437    -1.34617    -0.04704     0.90746    -0.25450
  largest force 8.9 meV/Å
point 19
DAV:  14    -0.962078980888E+03   -0.12278E-07   -0.78696E-08 14250   0.172E-03
   1 F= -.96207898E+03 E0= -.96207898E+03  d E =0.000000E+00
  in kB      -1.51992    -1.56891    -1.37432    -0.10088     0.90988    -0.21642
  largest force 32.6 meV/Å
point 20
DAV:  14    -0.962079019817E+03   -0.71341E-08   -0.35952E-08 14250   0.102E-03
   1 F= -.96207902E+03 E0= -.96207902E+03  d E =0.000000E+00
  in kB      -1.41407    -1.46206    -1.35411    -0.04992     0.89137    -0.21221
  largest force 4.4 meV/Å
point 21
DAV:  14    -0.962079019827E+03   -0.65484E-10   -0.20146E-09 14250   0.261E-04
   1 F= -.96207902E+03 E0= -.96207902E+03  d E =0.000000E+00
  in kB      -1.41460    -1.46278    -1.35491    -0.05024     0.89140    -0.21228
  largest force 4.4 meV/Å
```

The last point's cell, positions and forces are:

```
  volume of cell :      931.72
      direct lattice vectors                 reciprocal lattice vectors
     6.076497200 -0.005380700 -0.002164700     0.164534831 -0.037730380 -0.000712420
     1.358561200  5.925902900 -0.078505600     0.000143315  0.168498791 -0.016531581
     0.692998800  2.534201700 25.835958400     0.000014221  0.000508842  0.038655451

 POSITION                                       TOTAL-FORCE (eV/Angst)
 -----------------------------------------------------------------------------------
      7.01251      6.58180     14.04511        -0.000890     -0.000068      0.000827
      5.59851      0.95344      9.43574        -0.000918     -0.001053      0.000413
      1.55268      4.84865     22.03489         0.000091     -0.000065      0.000136
      3.91908      2.35092      2.52864        -0.000160     -0.000058     -0.000021
      5.93274      6.39891     13.98007         0.001106      0.000887     -0.000946
      6.06420      3.94668     16.34459         0.000289      0.002190     -0.000037
      3.19619      5.95597     16.38386        -0.000277     -0.001074      0.000021
      5.99585      4.15411     11.62574        -0.000358     -0.002183     -0.000819
      2.26958      7.80234     23.19371         0.000074     -0.000055      0.000015
      4.63564      5.30432      3.68724        -0.000033      0.000173     -0.000189
      5.89927      6.59247      9.29866         0.001071     -0.000482     -0.000953
      5.58579      3.15246     11.80498        -0.001202      0.001627      0.000297
      3.30211      3.62414     14.10108        -0.003457     -0.000632      0.000207
      3.29972      3.88957      9.37913        -0.002530     -0.000829      0.000069
      5.31112      7.76412     21.99377         0.000045     -0.000072      0.000189
      1.58623      5.31233      2.59398        -0.000173     -0.000007      0.000170
      2.22600      3.42519     14.02348         0.003290      0.001378      0.000211
      3.72662      6.91561     16.33526         0.001095      0.000286      0.001237
      5.59991      2.95647     16.43632         0.000090     -0.001557      0.000859
      2.25738      1.18847     11.65459         0.002223      0.003669     -0.001027
      4.60252      4.84039     23.12861         0.000027     -0.000216     -0.000152
      0.87727      2.38866      3.72867        -0.000004      0.000046     -0.000069
      2.22649      3.66228      9.34680         0.001490      0.000649     -0.000105
      3.22093      6.10707     11.75725        -0.002105     -0.003071      0.000143
      3.78021      2.25821      6.04640         0.000168      0.000270      0.000315
      5.45360      7.96770     25.75543         0.000047      0.000038     -0.000063
      1.04778      1.96809     19.75483         0.000027     -0.000217     -0.000157
      1.75944      5.49995      6.03578        -0.000086      0.000207      0.000209
      1.41589      4.73261     25.80213         0.000322      0.000002     -0.000046
      4.42811      4.65142     19.68675         0.000015      0.000103     -0.000225
      5.10845      0.89471      3.76689        -0.000025      0.000184     -0.000033
      6.41769      6.27776     23.23177         0.000150     -0.000213     -0.000144
      2.03519      0.83286      2.58042        -0.000079      0.000315      0.000201
      3.42129      6.31407     21.97170         0.000052     -0.000227     -0.000038
      2.76705      3.83847      3.75124        -0.000049      0.000288     -0.000054
      2.79615      3.39269     23.22047         0.000255      0.000025     -0.000146
      5.84760      3.86805      2.48844         0.000041      0.000209      0.000152
      5.79851      3.32607     22.03146         0.000100     -0.000063      0.000009
      3.83588      2.42585      0.12924        -0.000011     -0.000020      0.000131
      1.53721      4.83321     19.61511         0.000145      0.000060     -0.000165
      4.65342      5.31974      6.10732        -0.000181     -0.000023     -0.000381
      2.34056      7.74108     25.59342         0.000262     -0.000065     -0.000178
      5.32487      7.72517     19.57394         0.000285     -0.000241     -0.000055
      0.86433      2.42678      6.14836        -0.000225     -0.000113      0.000190
 -----------------------------------------------------------------------------------
    total drift:                               -0.006008      0.001315     -0.000767
```

Strain 2 is ε₅ = 3%.

```
point 1
DAV:  14    -0.962000176871E+03    0.18376E-05   -0.24044E-06 23850   0.770E-03
   1 F= -.96200018E+03 E0= -.96200018E+03  d E =0.000000E+00
  in kB      -2.05381    -1.10168    -1.39899    -0.31838    -0.38779    -9.90097
  largest force 302.3 meV/Å
point 2
DAV:  13    -0.962075514013E+03   -0.14976E-06   -0.15322E-06 16680   0.565E-03
   1 F= -.96207551E+03 E0= -.96207551E+03  d E =0.000000E+00
  in kB      -1.65352    -1.31169    -1.31326    -0.03859     0.59956    -0.68845
  largest force 32.1 meV/Å
point 3
DAV:   9    -0.962076712256E+03   -0.86663E-06   -0.51594E-06 25050   0.850E-03
   1 F= -.96207671E+03 E0= -.96207671E+03  d E =0.000000E+00
  in kB      -1.56709    -1.36052    -1.39739    -0.05046     0.13797    -1.14764
  largest force 10.4 meV/Å
point 4
DAV:   7    -0.962076971072E+03   -0.75357E-06   -0.62251E-06 26685   0.102E-02
   1 F= -.96207697E+03 E0= -.96207697E+03  d E =0.000000E+00
  in kB      -1.63485    -1.44814    -1.35289    -0.02381     0.17493    -1.15860
  largest force 12.8 meV/Å
point 5
DAV:  14    -0.962052497902E+03   -0.50935E-06   -0.10776E-06 16500   0.487E-03
   1 F= -.96205250E+03 E0= -.96205250E+03  d E =0.000000E+00
  in kB      -4.42035    -2.38034    -0.07397    -0.41036     0.52614    -1.50839
  largest force 689.1 meV/Å
point 6
DAV:  14    -0.962077321778E+03   -0.12672E-06   -0.88689E-07 16500   0.460E-03
   1 F= -.96207732E+03 E0= -.96207732E+03  d E =0.000000E+00
  in kB      -1.50237    -1.50762    -1.21784     0.03249     0.32035    -1.03852
  largest force 34.9 meV/Å
point 7
DAV:  14    -0.962077781671E+03   -0.16662E-08   -0.81318E-08 14250   0.203E-03
   1 F= -.96207778E+03 E0= -.96207778E+03  d E =0.000000E+00
  in kB      -1.81322    -1.51715    -1.29510    -0.04388     0.25164    -1.06917
  largest force 49.1 meV/Å
point 8
DAV:  14    -0.962078088488E+03   -0.10903E-07   -0.18294E-07 14385   0.265E-03
   1 F= -.96207809E+03 E0= -.96207809E+03  d E =0.000000E+00
  in kB      -2.32444    -1.48422    -1.43961    -0.18677     0.17146    -1.03894
  largest force 189.1 meV/Å
point 9
DAV:  14    -0.962078317426E+03   -0.30959E-08   -0.53447E-08 14250   0.145E-03
   1 F= -.96207832E+03 E0= -.96207832E+03  d E =0.000000E+00
  in kB      -1.78043    -1.41467    -1.38048    -0.07528     0.16280    -1.01845
  largest force 49.5 meV/Å
point 10
DAV:  14    -0.962078404567E+03   -0.15327E-07   -0.52948E-08 14250   0.143E-03
   1 F= -.96207840E+03 E0= -.96207840E+03  d E =0.000000E+00
  in kB      -1.63088    -1.38747    -1.36773    -0.05195     0.16120    -0.99562
  largest force 17.1 meV/Å
point 11
DAV:  14    -0.962078407742E+03    0.17123E-05   -0.22442E-06 23775   0.771E-03
   1 F= -.96207841E+03 E0= -.96207841E+03  d E =0.000000E+00
  in kB      -1.62669    -1.38286    -1.39448    -0.05293     0.16111    -0.99577
  largest force 18.5 meV/Å
point 12
DAV:  14    -0.962078415223E+03   -0.42684E-07   -0.11146E-07 14250   0.186E-03
   1 F= -.96207842E+03 E0= -.96207842E+03  d E =0.000000E+00
  in kB      -1.59330    -1.41037    -1.41581    -0.02490     0.19182    -0.96691
  largest force 4.9 meV/Å
point 13
DAV:  14    -0.962078415264E+03   -0.16771E-08   -0.53271E-09 14250   0.377E-04
   1 F= -.96207842E+03 E0= -.96207842E+03  d E =0.000000E+00
  in kB      -1.59210    -1.40885    -1.41123    -0.02506     0.19184    -0.96704
  largest force 4.3 meV/Å
```

The last point's cell, positions and forces are:

```
  volume of cell :      931.72
      direct lattice vectors                 reciprocal lattice vectors
     6.076463500 -0.005414400  0.088901600     0.164574058 -0.037719694 -0.002615075
     1.358717000  5.926058700  0.030763700     0.000429298  0.168746764 -0.019065502
     1.081195700  2.922398600 25.890189400    -0.000565624 -0.000070990  0.038656303

 POSITION                                       TOTAL-FORCE (eV/Angst)
 -----------------------------------------------------------------------------------
      7.25095      6.83540     14.26181        -0.000320     -0.001019      0.004193
      7.05640      6.92005      9.56005        -0.000625     -0.000551      0.000278
      1.98634      5.28948     22.13737        -0.000078      0.000029     -0.000376
      3.87602      2.32768      2.62210         0.000036     -0.000049     -0.000393
      6.17600      6.64819     14.14780         0.000130      0.001205     -0.003915
      6.38242      4.26431     16.53022        -0.000665      0.000012     -0.000816
      3.51201      6.27045     16.51340         0.000566      0.000390      0.001460
      6.17616      4.29450     11.85535         0.001331      0.001582     -0.001318
      2.68597      8.22570     23.35087        -0.000095     -0.000183      0.000364
      4.57554      5.26413      3.83529         0.000078     -0.000113      0.000384
      6.00175      6.62085      9.50706         0.000756      0.000532     -0.001631
      5.72834      3.29308     11.86631        -0.001500     -0.001437      0.000484
      3.55032      3.89140     14.22381         0.000178     -0.000751      0.003526
      3.39048      3.91501      9.49551        -0.000904     -0.000851     -0.000250
      5.74491      8.20520     22.19664        -0.000062      0.000027     -0.000354
      1.54135      5.28831      2.69576        -0.000136      0.000092      0.000145
      2.48022      3.68680     14.09506        -0.000308      0.000726     -0.003135
      4.03752      7.23404     16.51044        -0.000364     -0.000504     -0.000317
      5.92523      3.26656     16.53250         0.000695      0.000515      0.001950
      2.42877      1.32979     11.79185         0.000837      0.001604     -0.001392
      5.02027      5.26558     23.27662         0.000002     -0.000006      0.000229
      0.81696      2.34843      3.77635        -0.000001     -0.000085      0.000407
      2.31948      3.68248      9.43685         0.000540      0.000690     -0.001310
      3.36287      6.24431     11.81998        -0.001139     -0.001615      0.000335
      3.68492      2.18353      6.13746        -0.000271     -0.000219     -0.001037
      5.84470      8.35324     25.96394        -0.001040     -0.000593     -0.000086
      1.51737      2.44302     19.80500         0.000250      0.000319      0.001137
      1.66386      5.42417      6.14109         0.000336      0.000354     -0.000968
      1.80650      5.11483     25.89938         0.000889      0.000608     -0.000006
      4.89829      5.12689     19.83116        -0.000350     -0.000332      0.001177
      5.04749      0.85441      3.85608         0.000023     -0.000029      0.000078
      6.83440      6.70218     23.42847         0.000174      0.000012     -0.000136
      1.99057      0.81095      2.62247         0.000313      0.000058      0.000083
      3.85620      6.75590     22.12393        -0.000123      0.000085      0.000045
      2.70549      3.79822      3.84868         0.000042     -0.000099      0.000010
      3.21197      3.81771     23.31955        -0.000017     -0.000260     -0.000065
      5.80363      3.84704      2.63322         0.000231     -0.000162      0.000163
      6.23199      3.76825     22.17487         0.000115     -0.000185      0.000114
      3.83710      2.42076      0.22170         0.000604     -0.000957      0.000654
      2.00334      5.30734     19.71721         0.000480     -0.000193     -0.000669
      4.55970      5.24711      6.25477        -0.000266      0.000247      0.000960
      2.73266      8.12438     25.75089        -0.000574      0.000995     -0.000513
      4.43241      2.27326     19.74654         0.000053      0.000515     -0.000569
      0.77092      2.35414      6.19592         0.000179     -0.000405      0.001078
 -----------------------------------------------------------------------------------
    total drift:                               -0.004282      0.000055     -0.000130
```

Strain 2 reversed is ε₅ = −3%.

```
point 1
DAV:  14    -0.962002154522E+03    0.19834E-05   -0.24970E-06 24210   0.784E-03
   1 F= -.96200215E+03 E0= -.96200215E+03  d E =0.000000E+00
  in kB      -0.49836    -1.46452    -1.36984    -0.21555     0.42875     9.76818
  largest force 303.2 meV/Å
point 2
DAV:  13    -0.962077875524E+03   -0.69413E-07   -0.16325E-06 16845   0.573E-03
   1 F= -.96207788E+03 E0= -.96207788E+03  d E =0.000000E+00
  in kB      -1.42506    -1.43885    -1.39690    -0.04573    -0.28431     0.73720
  largest force 24.5 meV/Å
point 3
DAV:   9    -0.962078608133E+03   -0.86654E-06   -0.47314E-06 24570   0.791E-03
   1 F= -.96207861E+03 E0= -.96207861E+03  d E =0.000000E+00
  in kB      -1.37315    -1.35347    -1.48470    -0.12704    -0.12599     1.00385
  largest force 16.5 meV/Å
point 4
DAV:   7    -0.962079076756E+03    0.50340E-06   -0.11733E-05 29640   0.114E-02
   1 F= -.96207908E+03 E0= -.96207908E+03  d E =0.000000E+00
  in kB      -1.51378    -1.43738    -1.40677     0.00065    -0.10866     1.09263
  largest force 16.5 meV/Å
point 5
DAV:  14    -0.962031037579E+03   -0.17975E-06   -0.10044E-06 16545   0.568E-03
   1 F= -.96203104E+03 E0= -.96203104E+03  d E =0.000000E+00
  in kB      -3.36400    -1.67378    -0.29657     0.56374     0.01995     1.76644
  largest force 317.4 meV/Å
point 6
DAV:  14    -0.962079187619E+03   -0.37818E-06   -0.98276E-07 16620   0.508E-03
   1 F= -.96207919E+03 E0= -.96207919E+03  d E =0.000000E+00
  in kB      -1.55028    -1.43714    -1.21173     0.07598    -0.16586     1.08060
  largest force 16.8 meV/Å
point 7
DAV:  14    -0.962079513737E+03    0.13933E-08   -0.56897E-08 14250   0.146E-03
   1 F= -.96207951E+03 E0= -.96207951E+03  d E =0.000000E+00
  in kB      -1.61158    -1.45157    -1.30134     0.02477    -0.15779     1.01758
  largest force 30.8 meV/Å
point 8
DAV:  14    -0.962079516804E+03    0.19060E-05   -0.25002E-06 24120   0.793E-03
   1 F= -.96207952E+03 E0= -.96207952E+03  d E =0.000000E+00
  in kB      -1.61098    -1.45012    -1.33506     0.02418    -0.15798     1.01736
  largest force 32.3 meV/Å
point 9
DAV:  14    -0.962079721530E+03    0.43219E-08   -0.69306E-08 14280   0.159E-03
   1 F= -.96207972E+03 E0= -.96207972E+03  d E =0.000000E+00
  in kB      -1.45129    -1.39663    -1.49329    -0.05778    -0.17232     0.90212
  largest force 9.8 meV/Å
point 10
DAV:  14    -0.962079892738E+03   -0.10623E-08   -0.49194E-08 14250   0.139E-03
   1 F= -.96207989E+03 E0= -.96207989E+03  d E =0.000000E+00
  in kB      -1.44682    -1.39940    -1.41763    -0.02438    -0.17111     0.90333
  largest force 9.3 meV/Å
point 11
DAV:  14    -0.962080190585E+03    0.37617E-08   -0.91637E-08 14205   0.190E-03
   1 F= -.96208019E+03 E0= -.96208019E+03  d E =0.000000E+00
  in kB      -1.52114    -1.40508    -1.35179    -0.02393    -0.18043     0.89513
  largest force 17.3 meV/Å
point 12
DAV:  14    -0.962080097492E+03    0.20416E-07   -0.18604E-07 14835   0.263E-03
   1 F= -.96208010E+03 E0= -.96208010E+03  d E =0.000000E+00
  in kB      -2.55423    -1.43244    -1.11073    -0.20287    -0.15042     0.94049
  largest force 275.4 meV/Å
point 13
DAV:  14    -0.962080193586E+03    0.19436E-05   -0.25481E-06 24195   0.788E-03
   1 F= -.96208019E+03 E0= -.96208019E+03  d E =0.000000E+00
  in kB      -1.52105    -1.40432    -1.38411    -0.02455    -0.17996     0.89446
  largest force 18.5 meV/Å
point 14
DAV:  14    -0.962080253915E+03   -0.52318E-07   -0.56479E-08 14265   0.162E-03
   1 F= -.96208025E+03 E0= -.96208025E+03  d E =0.000000E+00
  in kB      -1.47744    -1.41303    -1.48075    -0.02649    -0.16831     0.88307
  largest force 7.8 meV/Å
point 15
DAV:  14    -0.962080355694E+03   -0.64028E-09   -0.29977E-08 14250   0.106E-03
   1 F= -.96208036E+03 E0= -.96208036E+03  d E =0.000000E+00
  in kB      -1.46845    -1.41439    -1.47372    -0.01461    -0.15947     0.88183
  largest force 8.7 meV/Å
point 16
DAV:  14    -0.962080740155E+03   -0.15258E-07   -0.15911E-07 14310   0.248E-03
   1 F= -.96208074E+03 E0= -.96208074E+03  d E =0.000000E+00
  in kB      -2.19872    -1.44334    -1.36063    -0.15878    -0.12430     0.88009
  largest force 179.1 meV/Å
point 17
DAV:  14    -0.962080972127E+03   -0.89203E-08   -0.45977E-08 14250   0.123E-03
   1 F= -.96208097E+03 E0= -.96208097E+03  d E =0.000000E+00
  in kB      -1.60560    -1.41441    -1.38768    -0.03617    -0.14515     0.81912
  largest force 26.8 meV/Å
point 18
DAV:  14    -0.962081154634E+03   -0.49768E-08   -0.92104E-08 14250   0.182E-03
   1 F= -.96208115E+03 E0= -.96208115E+03  d E =0.000000E+00
  in kB      -1.61864    -1.42696    -1.41238    -0.04479    -0.14656     0.77132
  largest force 28.1 meV/Å
point 19
DAV:  14    -0.962080512156E+03    0.82517E-07   -0.24925E-07 15555   0.309E-03
   1 F= -.96208051E+03 E0= -.96208051E+03  d E =0.000000E+00
  in kB      -2.69060    -1.56911    -1.41495    -0.32140    -0.08797     0.83490
  largest force 303.0 meV/Å
point 20
DAV:  14    -0.962081267317E+03   -0.96708E-07   -0.21688E-07 14745   0.269E-03
   1 F= -.96208127E+03 E0= -.96208127E+03  d E =0.000000E+00
  in kB      -1.40633    -1.39998    -1.40539    -0.01287    -0.13851     0.74828
  largest force 27.3 meV/Å
point 21
DAV:  14    -0.962081267420E+03    0.11460E-08   -0.43226E-09 14250   0.396E-04
   1 F= -.96208127E+03 E0= -.96208127E+03  d E =0.000000E+00
  in kB      -1.40568    -1.39944    -1.40280    -0.01360    -0.13806     0.74828
  largest force 27.3 meV/Å
point 22
DAV:  14    -0.962081270583E+03    0.19329E-05   -0.25489E-06 24300   0.791E-03
   1 F= -.96208127E+03 E0= -.96208127E+03  d E =0.000000E+00
  in kB      -1.40337    -1.39710    -1.43344    -0.01401    -0.13774     0.74846
  largest force 25.8 meV/Å
point 23
DAV:  14    -0.962081281309E+03   -0.12966E-07   -0.68591E-08 14250   0.149E-03
   1 F= -.96208128E+03 E0= -.96208128E+03  d E =0.000000E+00
  in kB      -1.51279    -1.41031    -1.47565    -0.00740    -0.12581     0.75781
  largest force 4.5 meV/Å
point 24
DAV:  14    -0.962081281341E+03   -0.24593E-08   -0.41807E-09 14250   0.332E-04
   1 F= -.96208128E+03 E0= -.96208128E+03  d E =0.000000E+00
  in kB      -1.51280    -1.41032    -1.47264    -0.00782    -0.12589     0.75806
  largest force 4.5 meV/Å
```

The last point's cell, positions and forces are:

```
  volume of cell :      931.72
      direct lattice vectors                 reciprocal lattice vectors
     6.076530900 -0.005414400 -0.093393400     0.164569662 -0.037719693  0.002322081
     1.358405400  5.926058700 -0.009993100    -0.000142602  0.168746764 -0.019061202
     0.304801900  2.922398600 25.869399400     0.000594072 -0.000070990  0.038656730

 POSITION                                       TOTAL-FORCE (eV/Angst)
 -----------------------------------------------------------------------------------
      6.77016      6.84670     13.95039         0.003709     -0.000920     -0.002227
      6.90588      6.94049      9.32799        -0.000429     -0.000161     -0.001608
      1.16716      5.22837     22.08929        -0.000064      0.000116     -0.000479
      3.90513      2.37223      2.50260         0.000188      0.000042     -0.000497
      5.69643      6.65551     14.06896        -0.003350      0.000797      0.002840
      5.70287      4.26635     16.35068         0.000155     -0.000441      0.002290
      2.85369      6.27887     16.39006         0.000523      0.000194      0.000282
      5.86918      4.31061     11.67073         0.000557      0.001106      0.002412
      1.90080      8.16511     23.28602        -0.000133      0.000118      0.000527
      4.63924      5.30891      3.69955         0.000029      0.000047      0.000461
      5.85053      6.63959      9.34662         0.000619     -0.000071      0.000224
      5.42070      3.30987     11.70090        -0.000478     -0.001455     -0.003190
      3.05624      3.89432     14.01929         0.003616     -0.000227     -0.001998
      3.20812      3.92953      9.35205        -0.000808      0.000510     -0.000849
      4.92494      8.14354     22.03650         0.000053     -0.000014     -0.000513
      1.57261      5.33481      2.65756        -0.000179      0.000273      0.000142
      1.98498      3.68436     14.12800        -0.003151      0.000272      0.002707
      3.37659      7.24345     16.41922        -0.000140     -0.000246      0.000962
      5.24270      3.27010     16.36712         0.000309      0.000353     -0.001031
      2.14808      1.35024     11.71546         0.000625      0.001116      0.001810
      4.23397      5.20216     23.13117         0.000289     -0.000233     -0.000281
      0.88139      2.39380      3.75268        -0.000090      0.000076      0.000410
      2.13515      3.70809      9.41692        -0.000144     -0.000968     -0.000357
      3.07669      6.26711     11.72395        -0.000386     -0.001389     -0.002719
      3.81360      2.23796      6.02498        -0.000099     -0.000158     -0.001053
      5.07775      8.35490     25.79283        -0.000256      0.000057      0.000161
      0.63507      2.37488     19.77331         0.000112      0.000219      0.001034
      1.79313      5.47962      6.09467         0.000329      0.000303     -0.000989
      0.72235      2.19055     -0.00279         0.000024      0.000365     -0.000018
      4.01423      5.05831     19.69400        -0.000463     -0.000242      0.000956
      5.11038      0.90119      3.70766        -0.000018      0.000117     -0.000131
      6.05022      6.63281     23.23479        -0.000009      0.000115     -0.000072
      2.01432      0.86050      2.56498        -0.000093      0.000004     -0.000067
      3.03397      6.69327     22.02166        -0.000100      0.000126      0.000153
      2.77251      3.84384      3.76746         0.000047      0.000008     -0.000086
      2.43454      3.74987     23.23380        -0.000078      0.000052      0.000044
      5.83297      3.89819      2.46069        -0.000134     -0.000066     -0.000008
      5.41440      3.70423     21.99729        -0.000044     -0.000024      0.000203
      3.83717      2.42436      0.10756         0.000553     -0.000828      0.000772
      1.12088      5.24354     19.66912         0.000254     -0.000293     -0.000668
      4.68695      5.29330      6.12009        -0.000582      0.000441      0.000948
      1.96249      8.12146     25.68173        -0.000573      0.000877     -0.000648
      4.90681      8.13357     19.61663        -0.000450      0.000470     -0.000553
      0.90004      2.40226      6.17185         0.000261     -0.000436      0.000701
 -----------------------------------------------------------------------------------
    total drift:                               -0.005318     -0.007037      0.003610
```

Strain 3 is ε₆ = 3%.

```
point 1
DAV:  14    -0.961916984646E+03    0.19427E-05   -0.21792E-06 24150   0.786E-03
   1 F= -.96191698E+03 E0= -.96191698E+03  d E =0.000000E+00
  in kB     -11.03654   -15.39940    -1.10149   -19.45443     0.15517    -0.10734
  largest force 2062.1 meV/Å
point 2
DAV:  12    -0.962001721344E+03    0.14359E-06   -0.27666E-06 22380   0.826E-03
   1 F= -.96200172E+03 E0= -.96200172E+03  d E =0.000000E+00
  in kB      -2.19650    -5.39475    -1.77617    -8.84189     0.08266     0.06093
  largest force 97.9 meV/Å
point 3
DAV:  10    -0.962004469114E+03   -0.14313E-06   -0.11796E-06 16650   0.585E-03
   1 F= -.96200447E+03 E0= -.96200447E+03  d E =0.000000E+00
  in kB      -0.94394    -3.87108    -1.48706    -8.83050    -0.12524    -0.12541
  largest force 152.6 meV/Å
point 4
DAV:   8    -0.962006547715E+03    0.20670E-06   -0.16517E-05 33555   0.114E-02
   1 F= -.96200655E+03 E0= -.96200655E+03  d E =0.000000E+00
  in kB      -1.69843    -4.88013    -1.46212    -9.28827    -0.02754    -0.06398
  largest force 66.7 meV/Å
point 5
DAV:  14    -0.962006636780E+03    0.11627E-07   -0.73940E-08 14250   0.163E-03
   1 F= -.96200664E+03 E0= -.96200664E+03  d E =0.000000E+00
  in kB      -1.61644    -4.69737    -1.38633    -9.13775    -0.02847    -0.04568
  largest force 30.9 meV/Å
point 6
DAV:  14    -0.962006724067E+03    0.00000E+00   -0.36646E-08 14250   0.115E-03
   1 F= -.96200672E+03 E0= -.96200672E+03  d E =0.000000E+00
  in kB      -1.62114    -4.70721    -1.37441    -9.12886    -0.03514    -0.06479
  largest force 11.7 meV/Å
point 7
DAV:  14    -0.962006882550E+03   -0.45475E-08   -0.88729E-08 14250   0.187E-03
   1 F= -.96200688E+03 E0= -.96200688E+03  d E =0.000000E+00
  in kB      -1.77916    -4.82042    -1.39779    -9.18612     0.00487    -0.06636
  largest force 50.9 meV/Å
point 8
DAV:  14    -0.962006906041E+03   -0.99317E-08   -0.70004E-08 14250   0.179E-03
   1 F= -.96200691E+03 E0= -.96200691E+03  d E =0.000000E+00
  in kB      -1.98564    -4.80018    -1.42723    -9.19347    -0.00618    -0.12089
  largest force 68.6 meV/Å
point 9
DAV:  14    -0.962006990721E+03   -0.13599E-07   -0.44039E-08 14250   0.122E-03
   1 F= -.96200699E+03 E0= -.96200699E+03  d E =0.000000E+00
  in kB      -1.66319    -4.77579    -1.44109    -9.12621    -0.01483    -0.10897
  largest force 27.6 meV/Å
point 10
DAV:  14    -0.962007000437E+03   -0.13635E-07   -0.45706E-08 14205   0.122E-03
   1 F= -.96200700E+03 E0= -.96200700E+03  d E =0.000000E+00
  in kB      -1.50951    -4.67232    -1.44759    -9.03755     0.00107    -0.08541
  largest force 25.0 meV/Å
point 11
DAV:  14    -0.962007012744E+03   -0.33469E-08   -0.31335E-08 14145   0.975E-04
   1 F= -.96200701E+03 E0= -.96200701E+03  d E =0.000000E+00
  in kB      -1.62898    -4.75105    -1.44924    -9.09811    -0.00723    -0.09976
  largest force 4.0 meV/Å
point 12
DAV:  14    -0.962007012748E+03    0.98225E-09   -0.26655E-09 13935   0.318E-04
   1 F= -.96200701E+03 E0= -.96200701E+03  d E =0.000000E+00
  in kB      -1.62906    -4.75104    -1.45017    -9.09834    -0.00723    -0.09967
  largest force 4.0 meV/Å
```

The last point's cell, positions and forces are:

```
  volume of cell :      931.72
      direct lattice vectors                 reciprocal lattice vectors
     6.076416000  0.085733100 -0.002245900     0.165137783 -0.040196761 -0.000146464
     1.447452100  5.946437100  0.010385300    -0.002388424  0.168782591 -0.019059063
     0.736834800  2.932793600 25.879794400     0.000015289 -0.000071219  0.038647819

 POSITION                                       TOTAL-FORCE (eV/Angst)
 -----------------------------------------------------------------------------------
      7.08759      6.95400     14.10845        -0.001221      0.000499     -0.000340
      7.04939      7.04239      9.45607        -0.003557     -0.001548     -0.000727
      1.66114      5.30145     22.10911         0.000344     -0.000494     -0.000408
      3.93450      2.40254      2.55674        -0.000259     -0.000127      0.000633
      6.01930      6.70493     14.09100         0.001191     -0.000289      0.000803
      6.10948      4.32417     16.42844        -0.000584     -0.000986      0.000495
      3.24715      6.32416     16.45141         0.001730      0.002394      0.000129
      6.06959      4.36767     11.76427        -0.001457     -0.003399      0.000043
      2.43504      8.25078     23.32638         0.000137      0.000081     -0.000547
      4.70814      5.35197      3.77389        -0.000505      0.000450      0.000323
      6.01185      6.68540      9.43193         0.003228      0.001455      0.000487
      5.57662      3.38781     11.78615         0.001629      0.003113     -0.000110
      3.33155      3.95339     14.12779        -0.001915      0.000396      0.000231
      3.32153      3.97446      9.43066         0.001338      0.000196     -0.000688
      5.46984      8.26785     22.11256        -0.000125      0.000313     -0.000083
      1.65497      5.33268      2.68151         0.000162      0.000260      0.000231
      2.26793      3.68600     14.09892         0.001752     -0.000232      0.000116
      3.81900      7.26092     16.45117        -0.001565     -0.002701      0.000376
      5.60479      3.34980     16.44192         0.000742      0.000806      0.000085
      3.74027      7.29888     11.75943        -0.000311     -0.001155     -0.000160
      4.71421      5.32089     23.20159        -0.000145     -0.000197     -0.000051
      0.89951      2.38555      3.77057        -0.000006     -0.000267      0.000139
      2.25895      3.70020      9.42943        -0.000804     -0.000197     -0.000045
      3.26946      6.30801     11.77003         0.000760      0.001132     -0.000056
      3.77415      2.24217      6.10406         0.000480      0.000385     -0.000246
      5.61690      8.46303     25.87866        -0.000148      0.000018     -0.000217
      1.14715      2.46537     19.76829        -0.000370     -0.000334      0.000147
      1.85904      5.50729      6.14146        -0.000447     -0.000377     -0.000375
      0.75496      2.18817      0.00428        -0.000087      0.000094      0.000171
      4.51072      5.14561     19.74199         0.000347      0.000363      0.000335
      5.11039      0.96011      3.79507        -0.000031     -0.000155     -0.000048
      6.52893      6.76353     23.34593        -0.000327     -0.000072      0.000198
      2.02539      0.85741      2.58695        -0.000084     -0.000173     -0.000089
      3.54656      6.79319     22.05789         0.000013      0.000069     -0.000033
      2.82286      3.86031      3.82514        -0.000073     -0.000015     -0.000036
      2.89644      3.84987     23.28578         0.000100      0.000163     -0.000001
      5.91687      3.97599      2.53497         0.000249      0.000029     -0.000286
      5.88787      3.83279     22.07541        -0.000052      0.000039     -0.000074
      3.87514      2.50070      0.19874        -0.000531      0.000636     -0.000606
      1.63334      5.32197     19.70090         0.000083      0.000597     -0.000197
      4.73612      5.33130      6.18218        -0.000005     -0.000462      0.000065
      2.49680      8.15011     25.68422         0.000382     -0.000303      0.000568
      4.04402      2.30460     19.69546         0.000298     -0.000055     -0.000213
      0.87681      2.40129      6.17719        -0.000353      0.000051      0.000062
 -----------------------------------------------------------------------------------
    total drift:                                0.001347      0.001574      0.000352
```

Strain 3 reversed is ε₆ = −3%.

```
point 1
DAV:  14    -0.961916509222E+03    0.21254E-05   -0.24550E-06 23970   0.732E-03
   1 F= -.96191651E+03 E0= -.96191651E+03  d E =0.000000E+00
  in kB       9.84539    15.49499    -1.60428    19.58163    -0.13594    -0.00506
  largest force 2277.8 meV/Å
point 2
DAV:  11    -0.962001200735E+03   -0.22893E-06   -0.29819E-06 23580   0.936E-03
   1 F= -.96200120E+03 E0= -.96200120E+03  d E =0.000000E+00
  in kB       1.55357     5.94534    -1.54205     9.52229    -0.03655     0.01561
  largest force 265.2 meV/Å
point 3
DAV:  10    -0.962004866167E+03   -0.14388E-06   -0.27140E-06 20025   0.916E-03
   1 F= -.96200487E+03 E0= -.96200487E+03  d E =0.000000E+00
  in kB      -0.61774     2.86132    -1.21771     8.97660     0.10422    -0.09479
  largest force 124.6 meV/Å
point 4
DAV:   8    -0.962006723425E+03   -0.42048E-06   -0.27438E-06 22080   0.759E-03
   1 F= -.96200672E+03 E0= -.96200672E+03  d E =0.000000E+00
  in kB       0.00470     3.73221    -1.42943     9.23538     0.04141    -0.02640
  largest force 12.7 meV/Å
point 5
DAV:  14    -0.962006894317E+03   -0.55043E-08   -0.59067E-08 14250   0.144E-03
   1 F= -.96200689E+03 E0= -.96200689E+03  d E =0.000000E+00
  in kB       0.10239     3.81511    -1.47984     9.30504     0.06797    -0.03202
  largest force 5.7 meV/Å
```

The point above is the first whose force is down to about 10 meV/Å, and is the one used. Its positions weren't kept. The relaxation went on, with restarts, and the atoms slid towards a lower structure. It was stopped before they had settled. Those later points were:

```
point 6
DAV:  14    -0.962006948016E+03   -0.32742E-08   -0.43698E-08 14235   0.124E-03
   1 F= -.96200695E+03 E0= -.96200695E+03  d E =0.000000E+00
  in kB       0.06639     3.78529    -1.55992     9.28963     0.04422    -0.05050
  largest force 3.7 meV/Å
point 7
DAV:  14    -0.962007032825E+03   -0.17859E-07   -0.48366E-08 14250   0.141E-03
   1 F= -.96200703E+03 E0= -.96200703E+03  d E =0.000000E+00
  in kB      -0.00180     3.73284    -1.67986     9.24022     0.04660    -0.03982
  largest force 6.4 meV/Å
point 8
DAV:  14    -0.962007156912E+03   -0.21897E-07   -0.10881E-07 15585   0.196E-03
   1 F= -.96200716E+03 E0= -.96200716E+03  d E =0.000000E+00
  in kB      -0.14038     3.68217    -1.83367     9.13312     0.02361    -0.05524
  largest force 21.7 meV/Å
point 9
DAV:  14    -0.962007760204E+03    0.12147E-07   -0.17966E-07 16470   0.268E-03
   1 F= -.96200776E+03 E0= -.96200776E+03  d E =0.000000E+00
  in kB      -0.63924     3.55129    -2.04433     8.75997     0.00392    -0.09067
  largest force 107.3 meV/Å
point 10
DAV:  14    -0.962007336450E+03   -0.44420E-08   -0.34391E-07 16335   0.370E-03
   1 F= -.96200734E+03 E0= -.96200734E+03  d E =0.000000E+00
  in kB      -2.35949     3.22207    -2.26393     7.59746     0.03794    -0.21801
  largest force 442.8 meV/Å
point 11
DAV:  14    -0.962009366365E+03    0.18914E-07   -0.26180E-07 16470   0.315E-03
   1 F= -.96200937E+03 E0= -.96200937E+03  d E =0.000000E+00
  in kB      -0.31884     3.85322    -1.94287     8.67395     0.01927    -0.08731
  largest force 84.6 meV/Å
point 12
DAV:  14    -0.962012504900E+03    0.11823E-08   -0.14155E-07 16095   0.226E-03
   1 F= -.96201250E+03 E0= -.96201250E+03  d E =0.000000E+00
  in kB       0.26661     4.35325    -1.72870     8.49715     0.07424    -0.09681
  largest force 54.6 meV/Å
point 13
DAV:  14    -0.962014799400E+03   -0.25884E-07   -0.16662E-07 16425   0.269E-03
   1 F= -.96201480E+03 E0= -.96201480E+03  d E =0.000000E+00
  in kB       1.23414     5.21890    -1.52957     8.20674     0.16403    -0.10478
  largest force 19.2 meV/Å
point 14
DAV:  14    -0.962015018947E+03    0.21679E-07   -0.10320E-07 14775   0.222E-03
   1 F= -.96201502E+03 E0= -.96201502E+03  d E =0.000000E+00
  in kB       1.71554     5.56729    -1.42565     8.40888     0.14355    -0.05980
  largest force 61.1 meV/Å
point 15
DAV:  14    -0.962015335425E+03   -0.18281E-07   -0.50169E-08 14265   0.145E-03
   1 F= -.96201534E+03 E0= -.96201534E+03  d E =0.000000E+00
  in kB       1.41499     5.41866    -1.48627     8.18714     0.14822    -0.08964
  largest force 15.4 meV/Å
point 16
DAV:  14    -0.962015469803E+03   -0.10394E-07   -0.91177E-08 14490   0.196E-03
   1 F= -.96201547E+03 E0= -.96201547E+03  d E =0.000000E+00
  in kB       1.20401     5.35649    -1.58377     7.99353     0.15200    -0.13455
  largest force 27.2 meV/Å
point 17
DAV:  14    -0.962015648681E+03   -0.85856E-08   -0.56170E-08 14265   0.161E-03
   1 F= -.96201565E+03 E0= -.96201565E+03  d E =0.000000E+00
  in kB       1.22457     5.40182    -1.64530     7.92049     0.16757    -0.16840
  largest force 32.7 meV/Å
point 18
DAV:  14    -0.962015978147E+03   -0.26892E-07   -0.12206E-07 15285   0.257E-03
   1 F= -.96201598E+03 E0= -.96201598E+03  d E =0.000000E+00
  in kB       1.34152     5.54650    -1.70419     7.87891     0.20643    -0.21867
  largest force 28.3 meV/Å
point 19
DAV:  14    -0.962015978179E+03    0.24374E-09   -0.12622E-09 14250   0.227E-04
   1 F= -.96201598E+03 E0= -.96201598E+03  d E =0.000000E+00
  in kB       1.34265     5.54749    -1.70308     7.87905     0.20653    -0.21875
  largest force 28.2 meV/Å
point 20
DAV:  14    -0.962015980688E+03    0.99256E-06   -0.14107E-06 20010   0.662E-03
   1 F= -.96201598E+03 E0= -.96201598E+03  d E =0.000000E+00
  in kB       1.34700     5.55205    -1.73172     7.87865     0.20654    -0.21883
  largest force 28.9 meV/Å
point 21
DAV:  14    -0.962016198419E+03   -0.10081E-07   -0.80976E-08 14265   0.190E-03
   1 F= -.96201620E+03 E0= -.96201620E+03  d E =0.000000E+00
  in kB       1.57627     5.69419    -1.68437     7.91261     0.30478    -0.21099
  largest force 4.8 meV/Å
point 22
DAV:  14    -0.962016426685E+03   -0.48989E-07   -0.95523E-08 14490   0.208E-03
   1 F= -.96201643E+03 E0= -.96201643E+03  d E =0.000000E+00
  in kB       1.79033     5.82294    -1.60916     7.92898     0.39308    -0.23829
  largest force 21.1 meV/Å
point 23
DAV:  14    -0.962017096594E+03   -0.88035E-07   -0.36396E-07 15870   0.359E-03
   1 F= -.96201710E+03 E0= -.96201710E+03  d E =0.000000E+00
  in kB       2.07298     6.04165    -1.48154     7.87563     0.56143    -0.34145
  largest force 42.8 meV/Å
point 24
DAV:  14    -0.962019562840E+03   -0.54675E-07   -0.46194E-07 16305   0.377E-03
   1 F= -.96201956E+03 E0= -.96201956E+03  d E =0.000000E+00
  in kB       2.29576     6.29399    -1.35884     7.67121     0.83972    -0.58618
  largest force 45.9 meV/Å
point 25
DAV:  14    -0.962028031882E+03   -0.86475E-07   -0.76321E-07 16500   0.515E-03
   1 F= -.96202803E+03 E0= -.96202803E+03  d E =0.000000E+00
  in kB       2.32490     6.54737    -1.24466     7.15117     1.35043    -1.06032
  largest force 44.0 meV/Å
point 26
DAV:  14    -0.962047383481E+03   -0.38917E-06   -0.10687E-06 16545   0.607E-03
   1 F= -.96204738E+03 E0= -.96204738E+03  d E =0.000000E+00
  in kB       2.16140     6.83178    -1.08596     6.31818     2.20848    -1.79212
  largest force 132.8 meV/Å
point 27
DAV:  14    -0.962073862679E+03    0.17488E-07   -0.11410E-06 16515   0.658E-03
   1 F= -.96207386E+03 E0= -.96207386E+03  d E =0.000000E+00
  in kB       2.14897     7.12901    -1.36622     5.71610     2.66810    -2.26903
  largest force 113.9 meV/Å
point 28
DAV:  14    -0.962102781491E+03    0.26996E-06   -0.11121E-06 16560   0.775E-03
   1 F= -.96210278E+03 E0= -.96210278E+03  d E =0.000000E+00
  in kB       3.07646     7.86567    -2.34335     5.70141     2.68356    -2.34674
  largest force 177.8 meV/Å
point 29
DAV:  14    -0.962102788520E+03    0.13869E-05   -0.36309E-06 23895   0.752E-03
   1 F= -.96210279E+03 E0= -.96210279E+03  d E =0.000000E+00
  in kB       3.08649     7.87820    -2.38113     5.69911     2.68535    -2.34803
  largest force 178.3 meV/Å
point 30
DAV:  14    -0.962118841006E+03    0.27656E-06   -0.10372E-06 16440   0.710E-03
   1 F= -.96211884E+03 E0= -.96211884E+03  d E =0.000000E+00
  in kB       3.27884     8.35671    -1.25530     5.46494     2.70949    -2.20273
  largest force 27.9 meV/Å
point 31
DAV:  14    -0.962132380078E+03    0.75888E-08   -0.33635E-06 19350   0.735E-03
   1 F= -.96213238E+03 E0= -.96213238E+03  d E =0.000000E+00
  in kB       3.32262     8.74787    -0.48089     5.07766     2.60797    -2.04898
  largest force 104.8 meV/Å
point 32
DAV:  14    -0.962144374422E+03    0.36225E-06   -0.80813E-07 16575   0.568E-03
   1 F= -.96214437E+03 E0= -.96214437E+03  d E =0.000000E+00
  in kB       2.98958     8.84017    -0.50583     4.56417     2.41423    -1.86100
  largest force 149.8 meV/Å
point 33
DAV:  14    -0.962149399531E+03    0.15835E-06   -0.85418E-07 16500   0.511E-03
   1 F= -.96214940E+03 E0= -.96214940E+03  d E =0.000000E+00
  in kB       3.05266     8.68061    -0.55818     4.57394     2.00622    -1.56421
  largest force 90.7 meV/Å
point 34
DAV:  14    -0.962150545438E+03    0.79817E-08   -0.11479E-07 14280   0.210E-03
   1 F= -.96215055E+03 E0= -.96215055E+03  d E =0.000000E+00
  in kB       3.23883     8.60350    -0.77150     4.74072     1.99502    -1.62669
  largest force 43.9 meV/Å
point 35
DAV:  14    -0.962151482827E+03   -0.87311E-08   -0.16372E-07 14310   0.269E-03
   1 F= -.96215148E+03 E0= -.96215148E+03  d E =0.000000E+00
  in kB       3.18677     8.51179    -0.85337     4.69666     2.02783    -1.68479
  largest force 75.5 meV/Å
point 36
DAV:  14    -0.962152995025E+03    0.37682E-07   -0.19076E-07 15060   0.280E-03
   1 F= -.96215300E+03 E0= -.96215300E+03  d E =0.000000E+00
  in kB       2.74927     8.19605    -0.93079     4.53542     2.07340    -1.74038
  largest force 121.3 meV/Å
point 37
DAV:  16    -0.962152995236E+03    0.98131E-06   -0.38575E-06 26640   0.764E-03
   1 F= -.96215300E+03 E0= -.96215300E+03  d E =0.000000E+00
  in kB       2.75535     8.20328    -0.93774     4.53534     2.07335    -1.74046
  largest force 122.6 meV/Å
point 38
DAV:  14    -0.962154155973E+03    0.43474E-08   -0.13428E-07 14280   0.203E-03
   1 F= -.96215416E+03 E0= -.96215416E+03  d E =0.000000E+00
  in kB       3.38784     8.75242    -0.68804     4.75477     1.98431    -1.59082
  largest force 18.9 meV/Å
point 39
DAV:  14    -0.962154808385E+03   -0.94151E-08   -0.62596E-08 14250   0.162E-03
   1 F= -.96215481E+03 E0= -.96215481E+03  d E =0.000000E+00
  in kB       3.54636     8.92652    -0.69552     4.82171     1.95846    -1.56216
  largest force 30.2 meV/Å
point 40
DAV:  14    -0.962155810047E+03    0.56534E-08   -0.14809E-07 14490   0.243E-03
   1 F= -.96215581E+03 E0= -.96215581E+03  d E =0.000000E+00
  in kB       3.26376     8.80370    -0.73082     4.71869     1.98509    -1.56817
  largest force 52.2 meV/Å
point 41
DAV:  14    -0.962156620335E+03   -0.23465E-08   -0.11627E-07 14295   0.189E-03
   1 F= -.96215662E+03 E0= -.96215662E+03  d E =0.000000E+00
  in kB       2.63203     8.31516    -0.82382     4.47151     2.06781    -1.65087
  largest force 173.8 meV/Å
point 42
DAV:  14    -0.962157508423E+03   -0.19936E-08   -0.88367E-08 14280   0.184E-03
   1 F= -.96215751E+03 E0= -.96215751E+03  d E =0.000000E+00
  in kB       2.74578     8.16613    -0.93324     4.46180     2.09056    -1.63751
  largest force 127.1 meV/Å
point 43
DAV:  14    -0.962158191878E+03   -0.53187E-08   -0.13890E-07 14265   0.242E-03
   1 F= -.96215819E+03 E0= -.96215819E+03  d E =0.000000E+00
  in kB       3.17375     8.54933    -0.98809     4.66560     1.98169    -1.56733
  largest force 35.9 meV/Å
point 44
DAV:  14    -0.962158438546E+03    0.32996E-08   -0.83631E-08 14250   0.184E-03
   1 F= -.96215844E+03 E0= -.96215844E+03  d E =0.000000E+00
  in kB       2.58218     8.09906    -1.01471     4.46109     2.00834    -1.60103
  largest force 169.0 meV/Å
point 45
DAV:  14    -0.962159003921E+03   -0.20744E-07   -0.74262E-08 14295   0.182E-03
   1 F= -.96215900E+03 E0= -.96215900E+03  d E =0.000000E+00
  in kB       3.14847     8.53356    -0.87363     4.63842     1.86714    -1.49460
  largest force 82.0 meV/Å
point 46
DAV:  14    -0.962159348453E+03    0.18845E-07   -0.13019E-07 14475   0.220E-03
   1 F= -.96215935E+03 E0= -.96215935E+03  d E =0.000000E+00
  in kB       3.25306     8.79944    -0.82338     4.70494     1.76983    -1.44279
  largest force 77.3 meV/Å
point 47
DAV:  16    -0.962159348639E+03    0.10524E-05   -0.40034E-06 27180   0.782E-03
   1 F= -.96215935E+03 E0= -.96215935E+03  d E =0.000000E+00
  in kB       3.25888     8.80499    -0.83388     4.70530     1.77065    -1.44348
  largest force 78.8 meV/Å
```

Strain 4 is ε₁ = 2%.

```
point 1
DAV:  14    -0.961786424043E+03    0.15058E-05   -0.20253E-06 22095   0.657E-03
   1 F= -.96178642E+03 E0= -.96178642E+03  d E =0.000000E+00
  in kB     -51.90227   -11.29806    -7.53991    -6.16039    -0.05140    -0.52560
  largest force 3100.2 meV/Å
point 2
DAV:  11    -0.961945676900E+03   -0.76477E-06   -0.39974E-06 25515   0.106E-02
   1 F= -.96194568E+03 E0= -.96194568E+03  d E =0.000000E+00
  in kB     -24.84538    -3.53300    -2.17191    -0.38053     0.04974    -0.10288
  largest force 46.9 meV/Å
point 3
DAV:   8    -0.961945968718E+03    0.14707E-05   -0.94940E-06 28605   0.107E-02
   1 F= -.96194597E+03 E0= -.96194597E+03  d E =0.000000E+00
  in kB     -24.95015    -3.52564    -2.22463     0.05360     0.06958    -0.15718
  largest force 33.9 meV/Å
point 4
DAV:   7    -0.961946687870E+03    0.49392E-06   -0.75522E-06 29400   0.880E-03
   1 F= -.96194669E+03 E0= -.96194669E+03  d E =0.000000E+00
  in kB     -25.10281    -3.48018    -2.29099    -0.12491     0.08077    -0.12572
  largest force 5.9 meV/Å
point 5
DAV:  14    -0.961946598724E+03   -0.30766E-07   -0.95898E-08 14250   0.230E-03
   1 F= -.96194660E+03 E0= -.96194660E+03  d E =0.000000E+00
  in kB     -25.05540    -3.42995    -2.23047    -0.15882     0.17442     0.00624
  largest force 14.0 meV/Å
point 6
DAV:  14    -0.961946785257E+03   -0.91935E-07   -0.73628E-08 14250   0.190E-03
   1 F= -.96194679E+03 E0= -.96194679E+03  d E =0.000000E+00
  in kB     -25.00523    -3.42529    -2.12700    -0.12079     0.11161    -0.07604
  largest force 6.8 meV/Å
point 7
DAV:  14    -0.961946838714E+03   -0.58608E-08   -0.61879E-08 14250   0.142E-03
   1 F= -.96194684E+03 E0= -.96194684E+03  d E =0.000000E+00
  in kB     -25.00680    -3.44140    -2.12266    -0.10481     0.09388    -0.10301
  largest force 2.8 meV/Å
point 8
DAV:  14    -0.961946838736E+03    0.16335E-08   -0.12285E-09 14055   0.227E-04
   1 F= -.96194684E+03 E0= -.96194684E+03  d E =0.000000E+00
  in kB     -25.00835    -3.44260    -2.12355    -0.10493     0.09381    -0.10304
  largest force 2.7 meV/Å
```

The last point's cell, positions and forces are:

```
  volume of cell :      950.57
      direct lattice vectors                 reciprocal lattice vectors
     6.198027100 -0.005414400 -0.002245900     0.161308659 -0.037719693 -0.000146464
     1.385732400  5.926058700  0.010385300     0.000140506  0.168746764 -0.019059063
     0.706858800  2.922398600 25.879794400     0.000013942 -0.000070990  0.038647819

 POSITION                                       TOTAL-FORCE (eV/Angst)
 -----------------------------------------------------------------------------------
      7.14009      6.81994     14.12441         0.000075     -0.000314     -0.000200
      7.09480      6.92565      9.42312        -0.001228      0.000421     -0.000114
      1.63076      5.25825     22.13660        -0.000141     -0.000108     -0.000451
      3.95499      2.36120      2.55438        -0.000340      0.000181      0.000948
      6.05795      6.64084     14.10335         0.000120      0.000184      0.000379
      6.17104      4.23901     16.45799         0.000650     -0.000237      0.000092
      3.25277      6.27094     16.46689        -0.000409      0.000649     -0.000156
      6.12435      4.28908     11.75127        -0.000140      0.000041      0.000331
      2.36222      8.19892     23.32632        -0.000200     -0.000139     -0.000418
      4.68669      5.30229      3.74326         0.000140     -0.000103      0.000504
      6.03836      6.62909      9.39975         0.000677     -0.000138     -0.000302
      5.66406      3.29378     11.78422        -0.000077     -0.000088     -0.000499
      3.35618      3.87025     14.14395        -0.001845     -0.001316     -0.000032
      3.33062      3.91651      9.41717        -0.000145      0.000468     -0.000307
      5.46224      8.17059     22.13613         0.000183     -0.000223     -0.000327
      1.57247      5.33133      2.67746        -0.001168     -0.000522      0.000420
      2.27612      3.68155     14.10578         0.002311      0.001351      0.000207
      3.78818      7.22901     16.47187         0.000737     -0.000945      0.000493
      5.70198      3.24710     16.48019        -0.000228     -0.000230      0.000347
      2.31807      1.32454     11.74256         0.000287      0.000047      0.000713
      4.74450      5.22998     23.20262        -0.000149      0.000255     -0.000277
      0.85498      2.39027      3.74433        -0.000200      0.000200      0.000593
      2.25724      3.68808      9.41041        -0.000333     -0.000203     -0.000122
      3.26356      6.24594     11.77401        -0.000394      0.000152     -0.000772
      3.80089      2.22827      6.05078        -0.000225     -0.000047      0.000165
      5.58203      8.33587     25.86648         0.000479     -0.000883     -0.000200
      1.12963      2.40587     19.81980         0.000317      0.000025     -0.000085
      1.77661      5.47167      6.09468        -0.000034     -0.000025     -0.000032
      0.74870      2.20941      0.01253         0.001231      0.000485     -0.000393
      4.54155      5.08746     19.78537        -0.000122     -0.000060     -0.000085
      5.16605      0.90160      3.76248        -0.000059      0.000550     -0.000061
      6.57867      6.65593     23.33537        -0.000296     -0.000105     -0.000026
      2.01943      0.85251      2.59634         0.000179      0.000769     -0.000046
      3.53151      6.72412     22.10027         0.000111     -0.000434     -0.000173
      2.78586      3.83733      3.77968        -0.000089      0.000289     -0.000768
      2.91098      3.78399     23.27383        -0.000166      0.000149      0.000178
      5.93616      3.90114      2.54262        -0.000079      0.000213     -0.000003
      5.96315      3.72833     22.10558        -0.000350     -0.000023     -0.000016
      3.92857      2.41008      0.17603         0.000203      0.000113     -0.000359
      1.63153      5.27506     19.72724        -0.000102     -0.000575      0.000200
      4.68629      5.28536      6.15284         0.000282      0.000682     -0.000228
      2.40277      8.13445     25.70372         0.000775     -0.000425      0.000915
      4.07292      2.23837     19.71807        -0.000379     -0.000414     -0.000078
      0.85784      2.39570      6.15185         0.000139      0.000335      0.000044
 -----------------------------------------------------------------------------------
    total drift:                                0.007780      0.004380     -0.000312
```

Strain 4 reversed is ε₁ = −2%.

```
point 1
DAV:  14    -0.961755136797E+03    0.17114E-05   -0.24060E-06 24240   0.771E-03
   1 F= -.96175514E+03 E0= -.96175514E+03  d E =0.000000E+00
  in kB      56.93733     9.87456     4.91497     7.85042     0.12639     0.51485
  largest force 3634.6 meV/Å
point 2
DAV:   9    -0.961928250919E+03   -0.13731E-05   -0.16806E-05 32835   0.150E-02
   1 F= -.96192825E+03 E0= -.96192825E+03  d E =0.000000E+00
  in kB      29.27642     1.57713    -0.73922     2.21032     0.05283     0.10770
  largest force 504.3 meV/Å
point 3
DAV:   9    -0.961931120460E+03   -0.18355E-06   -0.41704E-06 20190   0.670E-03
   1 F= -.96193112E+03 E0= -.96193112E+03  d E =0.000000E+00
  in kB      25.97555     1.29651    -0.63260     0.86238    -0.05312    -0.05918
  largest force 28.1 meV/Å
point 4
DAV:   7    -0.961931724852E+03    0.43084E-06   -0.93155E-06 29655   0.106E-02
   1 F= -.96193172E+03 E0= -.96193172E+03  d E =0.000000E+00
  in kB      25.41383     1.17428    -0.60980     0.97153     0.02447    -0.02149
  largest force 48.7 meV/Å
point 5
DAV:  14    -0.961931591471E+03   -0.11547E-07   -0.18314E-07 14250   0.268E-03
   1 F= -.96193159E+03 E0= -.96193159E+03  d E =0.000000E+00
  in kB      25.75745     1.24643    -0.60067     1.12497     0.14227     0.11673
  largest force 8.3 meV/Å
point 6
DAV:  14    -0.961931793959E+03   -0.28558E-08   -0.12580E-07 14250   0.210E-03
   1 F= -.96193179E+03 E0= -.96193179E+03  d E =0.000000E+00
  in kB      25.92116     1.28041    -0.59658     1.11815     0.03642     0.01395
  largest force 14.9 meV/Å
point 7
DAV:  14    -0.961931819309E+03   -0.12540E-07   -0.50974E-08 14250   0.140E-03
   1 F= -.96193182E+03 E0= -.96193182E+03  d E =0.000000E+00
  in kB      25.92681     1.26677    -0.71378     1.10052     0.06213     0.02809
  largest force 16.2 meV/Å
point 8
DAV:  14    -0.961931843686E+03    0.32014E-08   -0.30494E-08 14250   0.979E-04
   1 F= -.96193184E+03 E0= -.96193184E+03  d E =0.000000E+00
  in kB      25.82281     1.25374    -0.68691     1.06745     0.04479     0.00729
  largest force 3.1 meV/Å
point 9
DAV:  14    -0.961931874005E+03    0.49586E-08   -0.40942E-08 14250   0.103E-03
   1 F= -.96193187E+03 E0= -.96193187E+03  d E =0.000000E+00
  in kB      25.73213     1.23009    -0.71218     1.03734     0.01359    -0.03644
  largest force 10.3 meV/Å
point 10
DAV:  14    -0.961931895859E+03   -0.11023E-07   -0.56208E-08 14250   0.138E-03
   1 F= -.96193190E+03 E0= -.96193190E+03  d E =0.000000E+00
  in kB      25.73188     1.22591    -0.71700     1.02663    -0.01094    -0.07731
  largest force 9.7 meV/Å
point 11
DAV:  14    -0.961931911923E+03   -0.13752E-08   -0.34251E-08 14250   0.110E-03
   1 F= -.96193191E+03 E0= -.96193191E+03  d E =0.000000E+00
  in kB      25.77003     1.23799    -0.71128     1.03795    -0.01009    -0.07539
  largest force 4.5 meV/Å
point 12
DAV:  14    -0.961931911925E+03   -0.43656E-09   -0.29526E-09 14100   0.303E-04
   1 F= -.96193191E+03 E0= -.96193191E+03  d E =0.000000E+00
  in kB      25.76967     1.23744    -0.71133     1.03819    -0.01020    -0.07537
  largest force 4.4 meV/Å
```

The last point's cell, positions and forces are:

```
  volume of cell :      913.29
      direct lattice vectors                 reciprocal lattice vectors
     5.954967300 -0.005414400 -0.002245900     0.167892684 -0.037719694 -0.000146464
     1.331390000  5.926058700  0.010385300     0.000146241  0.168746764 -0.019059063
     0.679138800  2.922398600 25.879794400     0.000014511 -0.000070990  0.038647819

 POSITION                                       TOTAL-FORCE (eV/Angst)
 -----------------------------------------------------------------------------------
      6.89045      6.84543     14.11511        -0.003420      0.000102     -0.001237
      6.85058      6.92350      9.45511        -0.002408     -0.000845      0.000004
      1.53536      5.26425     22.08910         0.000061      0.000557      0.000850
      3.82292      2.35359      2.57134        -0.000607     -0.000762     -0.000542
      5.81243      6.64325     14.09103         0.003076      0.000152      0.000970
      5.92616      4.27430     16.42423        -0.001481     -0.002896      0.000225
      3.13009      6.26739     16.45303         0.000492      0.001012     -0.000588
      5.89327      4.29708     11.75758        -0.000359     -0.001305      0.001364
      2.23952      8.19737     23.31172         0.000531      0.000504      0.000703
      4.52681      5.28701      3.79379        -0.000251     -0.000734     -0.000765
      5.79437      6.62564      9.43413         0.002180      0.000873      0.000773
      5.45391      3.29229     11.78651         0.000701      0.001807     -0.001125
      3.24522      3.89211     14.13216        -0.003647      0.000844     -0.001615
      3.23330      3.91729      9.43146        -0.002460     -0.001843     -0.000901
      5.22040      8.18026     22.09480         0.000156      0.000482      0.000870
      1.53876      5.30973      2.68450        -0.000186     -0.000841     -0.000530
      2.17131      3.67099     14.09454         0.004244     -0.000406      0.001117
      3.63934      7.23972     16.45696        -0.000385     -0.000774     -0.000324
      5.48245      3.27057     16.44029         0.001284      0.001705     -0.001167
      2.23295      1.33067     11.74566        -0.001316     -0.002285      0.001135
      4.52322      5.24145     23.19852         0.000219      0.000691      0.000473
      0.84205      2.37078      3.78839        -0.000370     -0.000689     -0.000753
      2.16041      3.68598      9.42433         0.002432      0.002297      0.000883
      3.15026      6.24101     11.77488         0.001563      0.002344     -0.000823
      3.69382      2.20807      6.11470        -0.000091     -0.000021      0.000072
      5.35231      8.37873     25.88737        -0.000124      0.000052      0.000285
      1.03697      2.41730     19.75792         0.000131     -0.000108     -0.000128
      1.68746      5.45264      6.14663         0.000012      0.000252      0.000079
      1.38800      5.09521     25.87538         0.000333     -0.000079     -0.000267
      4.37537      5.09698     19.73636        -0.000044     -0.000202     -0.000146
      4.98907      0.87446      3.80793        -0.000161     -0.000001     -0.000001
      6.31127      6.67790     23.32922         0.000092     -0.000172      0.000321
      1.97895      0.83621      2.59312        -0.000361      0.000286     -0.000156
      3.36874      6.72918     22.04264         0.000310     -0.000125      0.000215
      2.69339      3.82200      3.84042        -0.000170      0.000126      0.000066
      2.75186      3.78870     23.27945         0.000407     -0.000135      0.000315
      5.70578      3.86762      2.55164        -0.000126      0.000300     -0.000188
      5.69670      3.74515     22.06245         0.000147      0.000077      0.000185
      3.75574      2.44085      0.16357        -0.001197      0.001158     -0.000175
      1.50848      5.28295     19.65486        -0.000059      0.000345      0.000272
      4.55468      5.26852      6.22830        -0.000053     -0.000517     -0.000235
      2.30563      8.11074     25.71945         0.000926     -0.001255      0.000191
      3.91560      2.24338     19.65045         0.000548      0.000027      0.000280
      0.81553      2.38082      6.22236        -0.000568      0.000004      0.000016
 -----------------------------------------------------------------------------------
    total drift:                                0.003058     -0.000654      0.000574
```

Strain 5 is ε₂ = 2%.

```
point 1
DAV:  12    -0.961827860873E+03    0.17547E-05   -0.16372E-06 20055   0.751E-03
   1 F= -.96182786E+03 E0= -.96182786E+03  d E =0.000000E+00
  in kB     -11.07394   -45.17738    -7.59645    -9.44582     0.35733     0.05115
  largest force 2734.8 meV/Å
point 2
DAV:  11    -0.961952747417E+03   -0.80314E-06   -0.34412E-06 23850   0.989E-03
   1 F= -.96195275E+03 E0= -.96195275E+03  d E =0.000000E+00
  in kB      -3.38481   -24.05437    -2.18978    -2.79295    -0.09882    -0.14927
  largest force 45.3 meV/Å
point 3
DAV:   7    -0.961953280170E+03   -0.13988E-05   -0.21077E-05 33525   0.143E-02
   1 F= -.96195328E+03 E0= -.96195328E+03  d E =0.000000E+00
  in kB      -3.49544   -24.08513    -2.36830    -2.26867     0.04782    -0.04550
  largest force 26.3 meV/Å
point 4
DAV:   9    -0.961952763048E+03    0.53071E-06   -0.11342E-05 28785   0.934E-03
   1 F= -.96195276E+03 E0= -.96195276E+03  d E =0.000000E+00
  in kB      -3.35730   -24.12121    -1.98303    -2.24077     0.23242     0.16549
  largest force 26.9 meV/Å
point 5
DAV:  14    -0.961953464061E+03   -0.48487E-07   -0.13124E-07 14280   0.235E-03
   1 F= -.96195346E+03 E0= -.96195346E+03  d E =0.000000E+00
  in kB      -3.39304   -24.13831    -2.15570    -2.39789     0.06616    -0.00716
  largest force 11.4 meV/Å
point 6
DAV:  14    -0.961953565153E+03   -0.42201E-08   -0.37544E-08 14250   0.116E-03
   1 F= -.96195357E+03 E0= -.96195357E+03  d E =0.000000E+00
  in kB      -3.34555   -24.13189    -2.10250    -2.49728     0.07127     0.01056
  largest force 20.8 meV/Å
point 7
DAV:  14    -0.961953624933E+03    0.16007E-09   -0.33665E-08 14250   0.114E-03
   1 F= -.96195362E+03 E0= -.96195362E+03  d E =0.000000E+00
  in kB      -3.34389   -24.04376    -2.09479    -2.46289     0.04152    -0.02183
  largest force 5.5 meV/Å
point 8
DAV:  14    -0.961953628209E+03    0.19581E-05   -0.22914E-06 23430   0.740E-03
   1 F= -.96195363E+03 E0= -.96195363E+03  d E =0.000000E+00
  in kB      -3.34649   -24.04582    -2.13045    -2.46322     0.04153    -0.02193
  largest force 7.0 meV/Å
point 9
DAV:  14    -0.961953683819E+03   -0.32622E-07   -0.64522E-08 14235   0.160E-03
   1 F= -.96195368E+03 E0= -.96195368E+03  d E =0.000000E+00
  in kB      -3.35387   -24.05705    -2.21956    -2.46162     0.00840    -0.06280
  largest force 3.3 meV/Å
point 10
DAV:  14    -0.961953938315E+03   -0.72941E-08   -0.51850E-08 14310   0.130E-03
   1 F= -.96195394E+03 E0= -.96195394E+03  d E =0.000000E+00
  in kB      -3.34600   -24.03617    -2.25680    -2.47317    -0.02253    -0.10103
  largest force 7.8 meV/Å
point 11
DAV:  14    -0.961957182264E+03   -0.39119E-07   -0.24777E-07 16305   0.295E-03
   1 F= -.96195718E+03 E0= -.96195718E+03  d E =0.000000E+00
  in kB      -3.05607   -23.63232    -2.65509    -2.70709    -0.10219    -0.24210
  largest force 25.8 meV/Å
point 12
DAV:  14    -0.961957465519E+03   -0.37297E-07   -0.36183E-07 16320   0.341E-03
   1 F= -.96195747E+03 E0= -.96195747E+03  d E =0.000000E+00
  in kB      -2.28983   -22.63615    -2.85209    -3.34229    -0.06584    -0.28813
  largest force 57.0 meV/Å
point 13
DAV:  14    -0.961960163482E+03   -0.35248E-07   -0.15977E-07 15945   0.266E-03
   1 F= -.96196016E+03 E0= -.96196016E+03  d E =0.000000E+00
  in kB      -2.34138   -22.85276    -2.37822    -3.32591     0.02324    -0.02593
  largest force 37.3 meV/Å
point 14
DAV:  14    -0.961960878816E+03   -0.18896E-07   -0.87752E-08 14430   0.182E-03
   1 F= -.96196088E+03 E0= -.96196088E+03  d E =0.000000E+00
  in kB      -2.19296   -22.68729    -2.28172    -3.37689     0.00308    -0.04951
  largest force 14.7 meV/Å
point 15
DAV:  14    -0.961961174995E+03    0.12878E-08   -0.93183E-08 15165   0.184E-03
   1 F= -.96196117E+03 E0= -.96196117E+03  d E =0.000000E+00
  in kB      -1.93422   -22.36412    -2.27535    -3.57620    -0.01689    -0.08253
  largest force 8.7 meV/Å
point 16
DAV:  14    -0.961961178176E+03    0.13927E-05   -0.16722E-06 21330   0.668E-03
   1 F= -.96196118E+03 E0= -.96196118E+03  d E =0.000000E+00
  in kB      -1.93389   -22.36391    -2.30740    -3.57609    -0.01684    -0.08267
  largest force 8.8 meV/Å
point 17
DAV:  14    -0.961961287349E+03   -0.18761E-07   -0.99103E-08 14250   0.188E-03
   1 F= -.96196129E+03 E0= -.96196129E+03  d E =0.000000E+00
  in kB      -2.00236   -22.45532    -2.27524    -3.56138     0.00085    -0.08069
  largest force 3.6 meV/Å
point 18
DAV:  14    -0.961961287415E+03   -0.26157E-08   -0.51808E-09 14250   0.373E-04
   1 F= -.96196129E+03 E0= -.96196129E+03  d E =0.000000E+00
  in kB      -2.00288   -22.45606    -2.27364    -3.56137     0.00082    -0.08066
  largest force 3.6 meV/Å
```

The last point's cell, positions and forces are:

```
  volume of cell :      950.57
      direct lattice vectors                 reciprocal lattice vectors
     6.076497200 -0.005522700 -0.002245900     0.164534831 -0.036980091 -0.000146464
     1.358561200  6.044579900  0.010385300     0.000143316  0.165438003 -0.019059063
     0.692998800  2.980846600 25.879794400     0.000014221 -0.000069598  0.038647819

 POSITION                                       TOTAL-FORCE (eV/Angst)
 -----------------------------------------------------------------------------------
      7.02488      6.95897     14.11762         0.001330     -0.000414      0.000669
      6.97904      7.05197      9.42204        -0.000146     -0.000393     -0.000990
      1.59387      5.34257     22.14414         0.000029      0.000014     -0.000303
      3.90976      2.37453      2.55142         0.001002     -0.001484     -0.002128
      5.94283      6.77877     14.10084        -0.001239      0.000064     -0.000030
      6.05074      4.32302     16.45542        -0.000333     -0.000210      0.000990
      3.20645      6.39722     16.48701         0.000227      0.000256      0.000859
      6.00286      4.36939     11.74803         0.000474      0.000886      0.000367
      2.30575      8.33968     23.32715         0.000183     -0.001974      0.000051
      4.63332      5.37120      3.74027         0.000082     -0.000236     -0.001052
      5.92408      6.75019      9.39817         0.000019      0.000076     -0.000461
      5.57823      3.35818     11.77339        -0.000405     -0.001444     -0.001088
      3.31036      3.95975     14.14028         0.001111      0.000012     -0.000106
      3.29424      3.97575      9.38526         0.000056     -0.001003     -0.000835
      5.35223      8.31525     22.14951         0.000357     -0.000588      0.000081
      1.58506      5.38549      2.64784         0.000812     -0.001570     -0.002665
      2.23390      3.75129     14.10334        -0.001113     -0.000359      0.000765
      3.72419      7.36497     16.49108        -0.000148     -0.000385      0.000659
      5.60547      3.32012     16.47483         0.000136      0.000173      0.000469
      3.62432      7.38695     11.74814         0.000211      0.001039     -0.000104
      4.64742      5.31039     23.23801         0.001431     -0.002171      0.002440
      0.86923      2.39549      3.73582         0.000682     -0.000348     -0.000799
      2.21979      3.75202      9.38879        -0.000000      0.000930     -0.000755
      3.23272      6.36218     11.75392        -0.000076     -0.001395     -0.000715
      3.77866      2.22683      6.03271        -0.000177     -0.000094     -0.001086
      4.53694      5.71512      0.01674         0.000831     -0.001010     -0.000560
      1.09000      2.44248     19.83537         0.000537      0.000830      0.000249
      1.74551      5.55260      6.07129        -0.000145      0.000181     -0.001322
      0.63984      2.50138      0.01165         0.000625     -0.000990     -0.001071
      4.47860      5.16670     19.81471        -0.000271     -0.000074      0.000890
      5.11306      0.86326      3.73364        -0.000690      0.001004      0.001343
      6.48335      6.76461     23.33549        -0.000452      0.001007     -0.001402
      2.05717      0.81422      2.59288        -0.000615      0.000690      0.003396
      3.46728      6.83020     22.12167        -0.000626      0.000792     -0.000792
      2.76723      3.86894      3.77448        -0.000034      0.000514      0.002081
      2.85382      3.81329     23.27918        -0.000464      0.001158     -0.002065
      5.84875      3.90049      2.54516        -0.000689      0.001008      0.003205
      5.84897      3.78426     22.12453         0.000352      0.000398     -0.000877
      3.70413      2.65385      0.14169        -0.000614      0.001763      0.000069
      1.58436      5.33976     19.73379        -0.000096     -0.000050     -0.000855
      4.65115      5.37450      6.14868        -0.000431      0.000843      0.001075
      2.14117      8.56120     25.75324        -0.001384      0.002196      0.001446
      4.00741      2.27977     19.73035        -0.000536      0.000409     -0.000284
      0.85598      2.37994      6.14463         0.000198     -0.000051      0.001241
 -----------------------------------------------------------------------------------
    total drift:                                0.000724     -0.000660     -0.000026
```

Strain 5 reversed is ε₂ = −2%.

```
point 1
DAV:  14    -0.961805228363E+03    0.15666E-05   -0.22617E-06 24270   0.778E-03
   1 F= -.96180523E+03 E0= -.96180523E+03  d E =0.000000E+00
  in kB      10.15118    47.85437     5.14198    11.26093    -0.36435    -0.19424
  largest force 3131.4 meV/Å
point 2
DAV:  11    -0.961940379649E+03    0.34682E-06   -0.26707E-06 19485   0.899E-03
   1 F= -.96194038E+03 E0= -.96194038E+03  d E =0.000000E+00
  in kB       1.80539    25.82217    -0.79343     4.67730    -0.07937    -0.18154
  largest force 408.0 meV/Å
point 3
DAV:   8    -0.961942323737E+03    0.99983E-06   -0.13074E-05 32835   0.130E-02
   1 F= -.96194232E+03 E0= -.96194232E+03  d E =0.000000E+00
  in kB       1.40504    23.65120    -0.56129     2.96415     0.06202    -0.04724
  largest force 33.4 meV/Å
point 4
DAV:   7    -0.961943101988E+03    0.36776E-06   -0.76940E-06 28500   0.857E-03
   1 F= -.96194310E+03 E0= -.96194310E+03  d E =0.000000E+00
  in kB       1.26858    23.39746    -0.49505     3.11094     0.05156    -0.10069
  largest force 34.5 meV/Å
point 5
DAV:  14    -0.961943109427E+03    0.12871E-07   -0.57396E-08 14250   0.157E-03
   1 F= -.96194311E+03 E0= -.96194311E+03  d E =0.000000E+00
  in kB       1.36400    23.64205    -0.50643     3.28358    -0.01302    -0.17070
  largest force 6.7 meV/Å
point 6
DAV:  14    -0.961943179898E+03   -0.14130E-07   -0.39546E-08 14250   0.137E-03
   1 F= -.96194318E+03 E0= -.96194318E+03  d E =0.000000E+00
  in kB       1.37529    23.70134    -0.62475     3.29850     0.02414    -0.11381
  largest force 17.6 meV/Å
point 7
DAV:  14    -0.961943212463E+03   -0.37362E-08   -0.55629E-08 14250   0.121E-03
   1 F= -.96194321E+03 E0= -.96194321E+03  d E =0.000000E+00
  in kB       1.33874    23.59673    -0.62864     3.20517     0.03207    -0.10713
  largest force 4.3 meV/Å
point 8
DAV:  14    -0.961943215146E+03    0.15045E-05   -0.25266E-06 24225   0.767E-03
   1 F= -.96194322E+03 E0= -.96194322E+03  d E =0.000000E+00
  in kB       1.34020    23.59919    -0.65922     3.20423     0.03214    -0.10706
  largest force 5.3 meV/Å
point 9
DAV:  14    -0.961943208268E+03   -0.30181E-07   -0.44234E-08 14250   0.140E-03
   1 F= -.96194321E+03 E0= -.96194321E+03  d E =0.000000E+00
  in kB       1.33624    23.57952    -0.71114     3.24506     0.05970    -0.07686
  largest force 3.1 meV/Å
point 10
DAV:  14    -0.961943210987E+03    0.15360E-05   -0.25109E-06 24345   0.780E-03
   1 F= -.96194321E+03 E0= -.96194321E+03  d E =0.000000E+00
  in kB       1.33986    23.58409    -0.73814     3.24374     0.05979    -0.07702
  largest force 2.9 meV/Å
point 11
DAV:  14    -0.961943208231E+03   -0.68794E-08   -0.49836E-08 14250   0.872E-04
   1 F= -.96194321E+03 E0= -.96194321E+03  d E =0.000000E+00
  in kB       1.33703    23.58046    -0.70873     3.24472     0.05964    -0.07691
  largest force 3.1 meV/Å
```

The last point's cell, positions and forces are:

```
  volume of cell :      913.29
      direct lattice vectors                 reciprocal lattice vectors
     6.076497200 -0.005306100 -0.002245900     0.164534831 -0.038489483 -0.000146464
     1.358561200  5.807537500  0.010385300     0.000143315  0.172190577 -0.019059063
     0.692998800  2.863950600 25.879794400     0.000014221 -0.000072439  0.038647819

 POSITION                                       TOTAL-FORCE (eV/Angst)
 -----------------------------------------------------------------------------------
      7.01000      6.68976     14.11612         0.001397      0.000673     -0.000523
      6.97669      6.78314      9.45565        -0.000861      0.000126     -0.000731
      1.58822      5.15961     22.08666         0.000225     -0.000256     -0.000235
      3.89448      2.31099      2.56761        -0.000113     -0.000184     -0.000637
      5.92973      6.50027     14.09246        -0.001478     -0.000731      0.000583
      6.04828      4.17504     16.42488        -0.000101     -0.000652      0.001404
      3.18298      6.12689     16.43632        -0.000298      0.001119      0.000058
      6.01286      4.20925     11.76161         0.002623      0.000207      0.000621
      2.29988      8.03758     23.31216         0.000102      0.000209      0.000614
      4.60587      5.18912      3.79269        -0.000232      0.000223      0.000235
      5.91771      6.49524      9.43574         0.000827     -0.000130      0.000146
      5.54885      3.21576     11.79578        -0.002616     -0.000107     -0.001069
      3.29587      3.79705     14.13079         0.001744     -0.000174     -0.000818
      3.28030      3.84274      9.45045        -0.000532      0.000119     -0.000735
      5.34246      8.01789     22.08835        -0.000190      0.000217     -0.000317
      1.55554      5.21513      2.68490         0.000255      0.000166      0.000048
      2.21847      3.59370     14.09435        -0.001797      0.000233      0.000959
      3.71411      7.08740     16.43977         0.000439     -0.001060      0.000632
      5.58127      3.18205     16.44572         0.000126      0.000651     -0.000872
      2.28175      1.30587     11.75377         0.003047     -0.000026     -0.000110
      4.63872      5.13354     23.19481        -0.000025     -0.000249      0.000044
      0.85162      2.33077      3.79143        -0.000056     -0.000240      0.000403
      2.20637      3.61670      9.44222         0.000455     -0.000122     -0.000106
      3.19664      6.11037     11.78819        -0.003052      0.000123     -0.000177
      3.74054      2.17781      6.12202         0.000348      0.000456     -0.000644
      5.48800      8.19196     25.87083         0.000030      0.000491      0.000534
      1.09458      2.36298     19.74766        -0.000223     -0.000510      0.000594
      1.73419      5.34118      6.15403        -0.000150     -0.000237     -0.001151
      0.70537      2.15671      0.00872         0.000052     -0.000393     -0.000438
      4.46088      5.00592     19.72589         0.000025      0.000208      0.001155
      5.07980      0.86764      3.81819        -0.000066     -0.000041     -0.000270
      6.45380      6.54305     23.32955        -0.000056      0.000016      0.000132
      2.00217      0.82859      2.59082        -0.000117      0.000020      0.000204
      3.45649      6.59632     22.04339         0.000048     -0.000032      0.000281
      2.73763      3.75242      3.83645        -0.000023     -0.000020     -0.000260
      2.83345      3.71255     23.27846         0.000186     -0.000128     -0.000054
      5.81673      3.80022      2.54781        -0.000017      0.000026     -0.000067
      5.83230      3.66817     22.04877         0.000037     -0.000045      0.000264
      3.83015      2.39408      0.17020         0.000307     -0.000432      0.000632
      1.57110      5.19476     19.65692         0.000844     -0.000902     -0.001121
      4.62419      5.15356      6.22256        -0.000835      0.000959      0.001150
      2.36343      7.95470     25.70946        -0.000337      0.000352     -0.000490
      3.99973      2.18324     19.64825        -0.000738      0.000920     -0.001033
      0.83540      2.35660      6.22117         0.000801     -0.000843      0.001166
 -----------------------------------------------------------------------------------
    total drift:                                0.004721      0.000820      0.002346
```

Strain 6 is ε₃ = 2%.

```
point 1
DAV:  16    -0.961987414085E+03    0.36115E-06   -0.38023E-06 24825   0.680E-03
   1 F= -.96198741E+03 E0= -.96198741E+03  d E =0.000000E+00
  in kB      -7.39887    -7.43904   -17.94492    -0.03570     0.04742    -0.06393
  largest force 241.4 meV/Å
point 2
DAV:  17    -0.962072638633E+03    0.75894E-06   -0.61131E-06 29955   0.827E-03
   1 F= -.96207264E+03 E0= -.96207264E+03  d E =0.000000E+00
  in kB      -1.75137    -1.74549    -2.05266    -0.08599     0.11919     0.10520
  largest force 44.1 meV/Å
point 3
DAV:   9    -0.962075134520E+03   -0.77284E-06   -0.10187E-05 28770   0.894E-03
   1 F= -.96207513E+03 E0= -.96207513E+03  d E =0.000000E+00
  in kB      -1.99609    -2.04792    -3.30161     0.01229     0.06258     0.00108
  largest force 19.1 meV/Å
point 4
DAV:   8    -0.962075270487E+03    0.12480E-05   -0.47841E-06 22185   0.914E-03
   1 F= -.96207527E+03 E0= -.96207527E+03  d E =0.000000E+00
  in kB      -2.03809    -2.06466    -3.34562     0.00157     0.03298    -0.02363
  largest force 9.6 meV/Å
point 5
DAV:  14    -0.962075354317E+03    0.72760E-11   -0.43345E-08 14235   0.110E-03
   1 F= -.96207535E+03 E0= -.96207535E+03  d E =0.000000E+00
  in kB      -2.00631    -2.03363    -3.27749     0.00991     0.02043    -0.03771
  largest force 2.5 meV/Å
point 6
DAV:  14    -0.962075396051E+03   -0.19063E-08   -0.41190E-08 14250   0.109E-03
   1 F= -.96207540E+03 E0= -.96207540E+03  d E =0.000000E+00
  in kB      -1.98538    -2.02235    -3.21979     0.02612     0.03300    -0.03878
  largest force 3.4 meV/Å
point 7
DAV:  14    -0.962075401032E+03   -0.31287E-09   -0.40545E-08 14235   0.106E-03
   1 F= -.96207540E+03 E0= -.96207540E+03  d E =0.000000E+00
  in kB      -1.99824    -2.02876    -3.24595     0.01757     0.02456    -0.04504
  largest force 2.2 meV/Å
point 8
DAV:  14    -0.962075401025E+03    0.10878E-08   -0.13690E-09 14250   0.285E-04
   1 F= -.96207540E+03 E0= -.96207540E+03  d E =0.000000E+00
  in kB      -1.99852    -2.02891    -3.24650     0.01769     0.02458    -0.04497
  largest force 1.9 meV/Å
```

The last point's cell, positions and forces are:

```
  volume of cell :      950.57
      direct lattice vectors                 reciprocal lattice vectors
     6.076497200 -0.005414400 -0.002290800     0.164534831 -0.037719693 -0.000143592
     1.358561200  5.926058700  0.010593000     0.000143316  0.168746764 -0.018685356
     0.692998800  2.922398600 26.397390300     0.000014221 -0.000070990  0.037890018

 POSITION                                       TOTAL-FORCE (eV/Angst)
 -----------------------------------------------------------------------------------
      7.01547      6.82779     14.44491         0.000197     -0.000745     -0.000630
      6.97333      6.92298      9.51724         0.000280     -0.000076     -0.000141
      1.58426      5.26195     22.62581        -0.000126      0.000114     -0.000121
      3.89247      2.35776      2.56573         0.000039     -0.000094      0.000155
      5.93518      6.63795     14.41984        -0.000216      0.000910      0.000679
      6.04689      4.24712     16.87841         0.000222     -0.000059      0.000133
      3.19286      6.26373     16.90251        -0.000225      0.000113     -0.000368
      6.00401      4.29084     11.94865        -0.001235      0.000034      0.001246
      2.30089      8.19868     23.83316        -0.000051      0.000069      0.000062
      4.60897      5.29456      3.77306         0.000021     -0.000145      0.000225
      5.91586      6.63004      9.49434        -0.000046     -0.000019      0.000358
      5.55483      3.29039     11.98038         0.001373      0.000073     -0.001361
      3.29753      3.87705     14.45855        -0.000159     -0.001105     -0.001056
      3.27764      3.92253      9.50081         0.000126      0.000039     -0.000485
      5.34207      8.17754     22.62928        -0.000182      0.000087     -0.000226
      1.55868      5.31935      2.68527        -0.000026     -0.000161      0.000139
      2.22035      3.67210     14.42142         0.000458      0.001246      0.001028
      3.71613      7.22849     16.90628         0.000334     -0.000080     -0.000064
      5.58558      3.25158     16.90133        -0.000295      0.000149     -0.000400
      2.27589      1.33175     11.94051        -0.000810      0.000075      0.000766
      4.63478      5.23683     23.71385        -0.000133      0.000159     -0.000099
      0.85112      2.37879      3.76990         0.000021     -0.000103      0.000368
      2.20473      3.69185      9.49197        -0.000160     -0.000079      0.000559
      3.20569      6.24817     11.97328         0.000934     -0.000110     -0.000817
      3.75123      2.21878      6.09054         0.000114      0.000054      0.000272
      5.46259      8.36230     26.39592         0.000228      0.000044     -0.000092
      1.08337      2.41145     20.29794        -0.000136     -0.000100     -0.000343
      1.73073      5.46027      6.12877        -0.000428     -0.000435      0.000370
      1.41849      5.12258     26.40084        -0.000226     -0.000084      0.000292
      4.46330      5.09494     20.27014         0.000389      0.000375     -0.000254
      5.08029      0.88609      3.78852         0.000063     -0.000020      0.000124
      6.44786      6.66832     23.84508         0.000045      0.000103      0.000116
      2.00241      0.84210      2.59768         0.000194      0.000135     -0.000098
      3.45193      6.72796     22.58465        -0.000032     -0.000037     -0.000090
      2.74131      3.82826      3.81467        -0.000049      0.000014      0.000062
      2.83284      3.78758     23.79067        -0.000218     -0.000133     -0.000029
      5.82207      3.88191      2.55170        -0.000034     -0.000113     -0.000085
      5.83111      3.73856     22.59731        -0.000067      0.000029     -0.000125
      3.83931      2.43045      0.17221        -0.000049      0.000215     -0.000483
      1.56987      5.27844     20.20321        -0.000014     -0.000133      0.000546
      4.62456      5.27786      6.19569        -0.000025      0.000116     -0.000247
      2.34865      8.13227     26.22708         0.000003     -0.000293      0.000543
      3.99757      2.24355     20.19669        -0.000371      0.000202      0.000114
      0.83687      2.38558      6.19185         0.000270     -0.000228     -0.000541
 -----------------------------------------------------------------------------------
    total drift:                               -0.000234     -0.001507      0.004847
```

Strain 6 reversed is ε₃ = −2%.

```
point 1
DAV:  14    -0.961979617287E+03    0.15214E-05   -0.22630E-06 24000   0.753E-03
   1 F= -.96197962E+03 E0= -.96197962E+03  d E =0.000000E+00
  in kB       5.11035     5.30163    17.57731    -0.34467    -0.01611    -0.04498
  largest force 292.3 meV/Å
point 2
DAV:  13    -0.962072933494E+03    0.11566E-05   -0.13381E-06 17205   0.452E-03
   1 F= -.96207293E+03 E0= -.96207293E+03  d E =0.000000E+00
  in kB      -0.32752    -0.41009     1.38024     0.07292     0.11607     0.05045
  largest force 30.5 meV/Å
point 3
DAV:   8    -0.962069641212E+03   -0.20816E-06   -0.75558E-06 32220   0.964E-03
   1 F= -.96206964E+03 E0= -.96206964E+03  d E =0.000000E+00
  in kB      -0.93357    -0.87214     0.70789     0.20707     0.09479    -0.10978
  largest force 65.8 meV/Å
point 4
DAV:   8    -0.962074219649E+03   -0.39121E-06   -0.38283E-06 26535   0.767E-03
   1 F= -.96207422E+03 E0= -.96207422E+03  d E =0.000000E+00
  in kB      -0.55352    -0.47552     0.95308    -0.18303    -0.00948    -0.06917
  largest force 9.7 meV/Å
point 5
DAV:  14    -0.962074255816E+03    0.79308E-09   -0.80570E-08 14250   0.177E-03
   1 F= -.96207426E+03 E0= -.96207426E+03  d E =0.000000E+00
  in kB      -0.62515    -0.56861     0.84569    -0.04545    -0.00488    -0.09346
  largest force 5.9 meV/Å
point 6
DAV:  14    -0.962074306350E+03   -0.12617E-07   -0.39156E-08 14250   0.110E-03
   1 F= -.96207431E+03 E0= -.96207431E+03  d E =0.000000E+00
  in kB      -0.59148    -0.54552     0.85282    -0.07918     0.00996    -0.07145
  largest force 1.9 meV/Å
point 7
DAV:  14    -0.962074306383E+03   -0.17462E-08   -0.38420E-09 14175   0.350E-04
   1 F= -.96207431E+03 E0= -.96207431E+03  d E =0.000000E+00
  in kB      -0.59156    -0.54571     0.85330    -0.07914     0.00993    -0.07144
  largest force 1.9 meV/Å
```

The last point's cell, positions and forces are:

```
  volume of cell :      913.29
      direct lattice vectors                 reciprocal lattice vectors
     6.076497200 -0.005414400 -0.002201000     0.164534831 -0.037719693 -0.000149453
     1.358561200  5.926058700  0.010177600     0.000143316  0.168746764 -0.019448023
     0.692998800  2.922398600 25.362198500     0.000014221 -0.000070990  0.039436550

 POSITION                                       TOTAL-FORCE (eV/Angst)
 -----------------------------------------------------------------------------------
      7.00770      6.82959     13.80215        -0.000127      0.000569     -0.000407
      6.97418      6.92621      9.35362        -0.000249      0.000842     -0.000304
      1.58223      5.26372     21.60202        -0.000084     -0.000192     -0.000082
      3.89520      2.35573      2.55792        -0.000199     -0.000135      0.000751
      5.92804      6.63699     13.77805         0.000250     -0.000275      0.000495
      6.04879      4.25234     16.00787        -0.000958      0.000872      0.000710
      3.18974      6.26396     16.02872        -0.000744      0.000208     -0.000250
      6.00664      4.29306     11.55537         0.000422     -0.000258      0.000704
      2.29916      8.20008     22.80574         0.000188     -0.000095     -0.000870
      4.61184      5.29216      3.76158        -0.000044      0.000057     -0.000110
      5.91661      6.63320      9.33390         0.000284     -0.000863      0.000752
      5.55466      3.29406     11.58797        -0.000190      0.000490     -0.000421
      3.29967      3.88203     13.82099        -0.000063      0.000570     -0.000273
      3.27901      3.91739      9.33763         0.000231     -0.000772     -0.000291
      5.34070      8.17862     21.60540        -0.000163      0.000011     -0.000023
      1.56143      5.31694      2.66684         0.000291     -0.000039     -0.000631
      2.22347      3.67309     13.78244         0.000338     -0.000312      0.000010
      3.71174      7.22947     16.03256         0.000218     -0.000088      0.000045
      5.59230      3.25446     16.02709         0.001052     -0.000026     -0.001212
      3.63079      7.25318     11.55498        -0.000257     -0.000240      0.001347
      4.63285      5.23872     22.69690        -0.000218     -0.000188      0.000240
      0.85334      2.37706      3.75853         0.000081     -0.000271      0.000016
      2.20562      3.68873      9.33026        -0.000055      0.000542      0.000794
      3.19945      6.24479     11.57578         0.000517      0.000386     -0.001137
      3.75305      2.21637      6.06969        -0.000015     -0.000203     -0.000484
      5.46330      8.36217     25.36087        -0.001426     -0.001255      0.000027
      1.08208      2.41315     19.28400        -0.000088      0.000115      0.000296
      1.73157      5.45725      6.10440        -0.000179     -0.000162     -0.000310
      1.41896      5.12071     25.36531         0.001756      0.000845     -0.000137
      4.46326      5.09675     19.25935         0.000052      0.000102      0.000143
      5.08372      0.88257      3.77406        -0.000098      0.000073      0.000214
      6.45037      6.67362     22.82007        -0.000014      0.000057     -0.000056
      2.00894      0.84270      2.58860         0.000262      0.000201      0.000627
      3.45126      6.72858     21.56324        -0.000067     -0.000157      0.000128
      2.74283      3.82713      3.80077         0.000032      0.000005     -0.000109
      2.82710      3.78649     22.76491        -0.000363     -0.000140     -0.000553
      5.82029      3.87603      2.54148        -0.000153     -0.000071      0.000158
      5.82853      3.74145     21.57702        -0.000032     -0.000109     -0.000194
      3.83881      2.43113      0.15589         0.000274     -0.000156     -0.001557
      1.56801      5.27931     19.18400        -0.000119     -0.000089      0.000079
      4.62724      5.27632      6.17968         0.000057      0.000044     -0.000077
      2.35067      8.12965     25.20795        -0.000381      0.000220      0.001813
      3.99620      2.24425     19.17787        -0.000237      0.000039      0.000034
      0.83875      2.38390      6.17584         0.000215     -0.000154      0.000105
 -----------------------------------------------------------------------------------
    total drift:                                0.005584      0.003888      0.001775
```

### From the stresses to their changes

With a finite basis, VASP's normal stresses carry an offset, which its energies don't, and which falls as one over the volume. It can be read from any strain that changes the volume, provided that both its cells settled and stayed in the same state. Between the two signs, Simpson's rule gives the work per volume as (σ₊ + 4σ₀ + σ₋)·ε/3, and the excess of that over the rise in energy per volume, divided by the change in relative volume, is the offset.

| strain | work (MPa) | rise in energy (MPa) | change in relative volume | offset (GPa) |
| --- | --- | --- | --- | --- |
| 4 | 3.37 | -2.57 | 0.040 | 0.149 |
| 5 | 3.12 | -3.11 | 0.040 | 0.156 |
| 6 | 5.78 | -0.19 | 0.040 | 0.149 |

Their median, 0.149 GPa, times the unstrained volume over the cell's own, is taken off every normal stress from here on. The values span 0.007 GPa. That leaves the unstrained cell with a stress of -0.004 -0.004 0.008 -0.002 0.006 0.004 GPa.

Strain 1. Less the offset, the relaxed stress is -0.008 0.008 -0.013 0.087 -0.004 0.011 GPa, and the opposite strain's -0.008 -0.003 -0.014 -0.089 0.021 0.005. Half their difference is 0.000 0.005 0.000 0.088 -0.012 0.003 GPa. From the first points, with the atoms clamped, it is 0.013 -0.054 -0.006 0.973 0.040 -0.015 GPa. The atoms relaxed away from where the strain put them. Taking half the difference between the two signs, the root mean square and the largest shift of each element are, in mÅ: N 78.1 and 120.4; Se 116.1 and 149.5; Yb 64.8 and 85.6; Pb 117.7 and 150.9.

Strain 2. Less the offset, the relaxed stress is 0.010 -0.008 -0.008 -0.019 0.097 0.003 GPa, and the opposite strain's 0.002 -0.008 -0.002 0.013 -0.076 0.001. Half their difference is 0.004 0.000 -0.003 -0.016 0.086 0.001 GPa. From the first points, with the atoms clamped, it is 0.078 -0.018 0.001 0.041 0.983 0.005 GPa. The atoms relaxed away from where the strain put them. Taking half the difference between the two signs, the root mean square and the largest shift of each element are, in mÅ: N 67.3 and 94.4; Se 125.6 and 158.9; Yb 74.0 and 93.5; Pb 126.0 and 159.2.

Strain 3. Less the offset, the relaxed stress is 0.014 0.326 -0.004 0.001 0.010 0.910 GPa, and the opposite strain's -0.159 -0.531 -0.001 -0.007 0.003 -0.931. Half their difference is 0.087 0.428 -0.001 0.004 0.003 0.920 GPa. From the first points, with the atoms clamped, it is 1.044 1.545 -0.025 -0.015 0.005 1.952 GPa. The atoms relaxed away from where the strain put them. Taking the sign whose positions were kept, the root mean square and the largest shift of each element are, in mÅ: N 25.3 and 41.4; Se 42.1 and 55.2; Yb 24.9 and 39.7; Pb 30.4 and 44.1.

Strain 4. Less the offset, the relaxed stress is 2.355 0.198 0.066 -0.009 0.010 0.010 GPa, and the opposite strain's -2.729 -0.276 -0.081 0.001 0.008 -0.104. Half their difference is 2.542 0.237 0.074 -0.005 0.001 0.057 GPa. From the first points, with the atoms clamped, it is 5.445 1.062 0.626 0.009 0.052 0.701 GPa. The atoms relaxed away from where the strain put them. Taking half the difference between the two signs, the root mean square and the largest shift of each element are, in mÅ: N 18.0 and 29.1; Se 30.9 and 40.0; Yb 25.5 and 32.5; Pb 35.3 and 47.3.

Strain 5. Less the offset, the relaxed stress is 0.054 2.099 0.081 0.000 0.008 0.356 GPa, and the opposite strain's -0.286 -2.510 -0.081 -0.006 0.008 -0.324. Half their difference is 0.170 2.305 0.081 0.003 0.000 0.340 GPa. From the first points, with the atoms clamped, it is 1.064 4.655 0.640 -0.036 -0.012 1.035 GPa. The atoms relaxed away from where the strain put them. Taking half the difference between the two signs, the root mean square and the largest shift of each element are, in mÅ: N 23.7 and 35.4; Se 91.8 and 154.9; Yb 37.9 and 49.6; Pb 93.2 and 180.6.

Strain 6. Less the offset, the relaxed stress is 0.054 0.057 0.178 -0.002 0.004 -0.002 GPa, and the opposite strain's -0.093 -0.098 -0.238 -0.001 0.007 0.008. Half their difference is 0.073 0.077 0.208 -0.001 -0.001 -0.005 GPa. From the first points, with the atoms clamped, it is 0.628 0.640 1.779 -0.003 0.001 -0.015 GPa. The atoms relaxed away from where the strain put them. Taking half the difference between the two signs, the root mean square and the largest shift of each element are, in mÅ: N 74.1 and 108.2; Se 90.4 and 111.2; Yb 58.8 and 69.2; Pb 94.5 and 115.8.

### Checks

The energies give a second estimate of each strain's stiffness, ε·Cε/|ε|², which owes nothing to the stresses. It can be much noisier, since the number of plane waves changes in steps with the cell, and so is only a check against gross errors. The sag is the work done on a cell, by the trapezoid rule, less its rise in energy, as a mean over the two signs. It is near zero if the response is linear, and large if the atoms or electrons fell into another state.

| strain | stiffness from the stresses (GPa) | from the energies (GPa) | mean sag (meV/atom) | largest shift of an atom (mÅ) | largest stress that the fit misses (GPa) |
| --- | --- | --- | --- | --- | --- |
| 1 | 2.9 | 2.8 | 0.007 | 154.6 | 0.002 |
| 2 | 2.9 | 2.7 | 0.008 | 163.6 | 0.002 |
| 3 | 30.7 | 30.6 | 0.005 | 55.2 | 0.025 |
| 4 | 127.1 | 126.9 | 0.005 | 49.4 | 0.034 |
| 5 | 115.2 | 115.9 | -0.016 | 341.0 | 0.038 |
| 6 | 10.4 | 10.5 | -0.002 | 117.3 | 0.003 |

To test the strain's size, strain 3 was repeated at half of it.

For ε₆ = 1.5%, the points were:

```
point 1
DAV:  14    -0.962043913934E+03    0.20406E-05   -0.23517E-06 24525   0.793E-03
   1 F= -.96204391E+03 E0= -.96204391E+03  d E =0.000000E+00
  in kB      -6.44768    -8.79463    -1.41177    -9.76345     0.09196    -0.08186
  largest force 1056.5 meV/Å
point 2
DAV:   9    -0.962065304571E+03   -0.77158E-06   -0.91941E-06 31470   0.114E-02
   1 F= -.96206530E+03 E0= -.96206530E+03  d E =0.000000E+00
  in kB      -2.14661    -3.89481    -1.71399    -4.53657     0.07573     0.00309
  largest force 61.6 meV/Å
point 3
DAV:   9    -0.962066045374E+03   -0.60839E-06   -0.37059E-06 21240   0.612E-03
   1 F= -.96206605E+03 E0= -.96206605E+03  d E =0.000000E+00
  in kB      -1.37167    -2.89071    -1.62562    -4.45307    -0.05622    -0.08427
  largest force 74.5 meV/Å
point 4
DAV:   7    -0.962066549961E+03   -0.12618E-05   -0.84312E-06 29910   0.103E-02
   1 F= -.96206655E+03 E0= -.96206655E+03  d E =0.000000E+00
  in kB      -1.70357    -3.32763    -1.49077    -4.63446     0.02051    -0.04364
  largest force 4.1 meV/Å
point 5
DAV:  14    -0.962066434081E+03   -0.57487E-07   -0.15871E-07 14325   0.243E-03
   1 F= -.96206643E+03 E0= -.96206643E+03  d E =0.000000E+00
  in kB      -1.74067    -3.38199    -1.27985    -4.65542     0.07102     0.01594
  largest force 15.3 meV/Å
point 6
DAV:  14    -0.962066553246E+03    0.20923E-05   -0.25212E-06 24675   0.812E-03
   1 F= -.96206655E+03 E0= -.96206655E+03  d E =0.000000E+00
  in kB      -1.69172    -3.31247    -1.51388    -4.63174     0.01917    -0.04366
  largest force 4.3 meV/Å
point 7
DAV:  14    -0.962066547478E+03   -0.11914E-07   -0.87423E-08 14655   0.170E-03
   1 F= -.96206655E+03 E0= -.96206655E+03  d E =0.000000E+00
  in kB      -1.70549    -3.34939    -1.56744    -4.59903     0.00607    -0.05722
  largest force 2.4 meV/Å
point 8
DAV:  14    -0.962066547502E+03   -0.92768E-09   -0.26436E-09 14235   0.291E-04
   1 F= -.96206655E+03 E0= -.96206655E+03  d E =0.000000E+00
  in kB      -1.70546    -3.34921    -1.56554    -4.59931     0.00609    -0.05718
  largest force 2.5 meV/Å
```

For ε₆ = −1.5%, the points were:

```
point 1
DAV:  14    -0.962045096762E+03    0.18894E-05   -0.24051E-06 23730   0.715E-03
   1 F= -.96204510E+03 E0= -.96204510E+03  d E =0.000000E+00
  in kB       3.97159     6.64671    -1.65739     9.73493    -0.05402    -0.03089
  largest force 1111.6 meV/Å
point 2
DAV:   9    -0.962065728826E+03   -0.56918E-06   -0.89033E-06 30315   0.108E-02
   1 F= -.96206573E+03 E0= -.96206573E+03  d E =0.000000E+00
  in kB      -0.18845     1.82830    -1.56897     4.61413    -0.00724     0.00039
  largest force 111.0 meV/Å
point 3
DAV:   8    -0.962066191117E+03    0.16592E-06   -0.53502E-06 27090   0.110E-02
   1 F= -.96206619E+03 E0= -.96206619E+03  d E =0.000000E+00
  in kB      -1.46257     0.20471    -1.43888     4.33728     0.09568    -0.10918
  largest force 102.0 meV/Å
point 4
DAV:   7    -0.962067352007E+03   -0.90302E-06   -0.90373E-06 33855   0.918E-03
   1 F= -.96206735E+03 E0= -.96206735E+03  d E =0.000000E+00
  in kB      -0.94905     0.83228    -1.60551     4.58941     0.02868    -0.05251
  largest force 8.1 meV/Å
point 5
DAV:  14    -0.962067345917E+03   -0.18445E-07   -0.40349E-08 14250   0.126E-03
   1 F= -.96206735E+03 E0= -.96206735E+03  d E =0.000000E+00
  in kB      -0.84701     0.94196    -1.69717     4.58402     0.02808    -0.04779
  largest force 7.9 meV/Å
point 6
DAV:  14    -0.962067396085E+03   -0.26776E-08   -0.32581E-08 14235   0.863E-04
   1 F= -.96206740E+03 E0= -.96206740E+03  d E =0.000000E+00
  in kB      -0.85065     0.93901    -1.64343     4.58888     0.03565    -0.05056
  largest force 4.3 meV/Å
point 7
DAV:  14    -0.962067417128E+03    0.13315E-08   -0.27199E-08 14250   0.104E-03
   1 F= -.96206742E+03 E0= -.96206742E+03  d E =0.000000E+00
  in kB      -0.89529     0.89232    -1.64119     4.59366     0.04227    -0.05478
  largest force 2.8 meV/Å
point 8
DAV:  14    -0.962067417120E+03   -0.11860E-08   -0.16635E-09 14250   0.264E-04
   1 F= -.96206742E+03 E0= -.96206742E+03  d E =0.000000E+00
  in kB      -0.89601     0.89162    -1.64207     4.59405     0.04213    -0.05470
  largest force 2.9 meV/Å
```

Less the offset, the relaxed stress is 0.021 0.186 0.007 -0.001 0.006 0.460 GPa, and the opposite strain's -0.060 -0.238 0.015 -0.004 0.005 -0.459. Half their difference is 0.040 0.212 -0.004 0.002 0.000 0.460 GPa. Doubled, that is 0.081 0.424 -0.008 0.004 0.000 0.919 GPa, against the whole strain's 0.087 0.428 -0.001 0.004 0.003 0.920. The difference has a part of 0.0053 GPa that is common to the three normal stresses, and at most 0.0031 GPa besides. The first is read as noise in the pressure, which any strain would have, and over a normal strain of 2% it is 0.27 GPa in a constant. The second holds noise as well as any curvature, and over the whole strain's smallest component, 3%, it is 0.10 GPa.

### The tensor

A least-squares fit of a tensor with the crystal's symmetry to all these stresses has 15 to spare. It leaves at most 1.90 GPa unexplained in a constant, and a standard deviation of 0.82 GPa. With the atoms relaxed it is, in GPa:

```
   127.1     10.2      3.7     -0.1      0.1      2.9
    10.2    115.2      4.0      0.2      0.0     15.1
     3.7      4.0     10.4      0.0     -0.1     -0.1
    -0.1      0.2      0.0      2.9     -0.5      0.1
     0.1      0.0     -0.1     -0.5      2.9      0.1
     2.9     15.1     -0.1      0.1      0.1     30.7
```

With the atoms clamped it is:

```
   272.2     53.1     31.4      0.4      2.6     34.9
    53.1    232.7     32.0     -1.8     -0.6     51.6
    31.4     32.0     89.0     -0.2      0.0     -0.8
     0.4     -1.8     -0.2     32.4      1.4     -0.5
     2.6     -0.6      0.0      1.4     32.8      0.2
    34.9     51.6     -0.8     -0.5      0.2     65.1
```

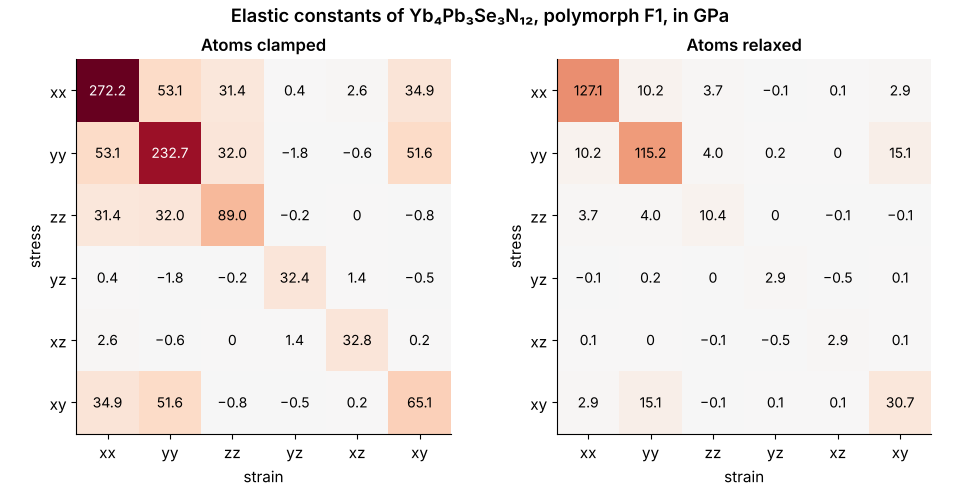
The elastic constants of polymorph F1 in GPa, with the atoms carried along by the strain (left) and after they relax (right). The atoms' own relaxation lowers the six diagonal constants by 50 to 91%.

The error bar of a constant is taken as the root of the summed squares of the fit's scatter and the change with the size of the strain, which is √(0.82² + 0.10²) = 0.82 GPa. A constant with an index of 1, 2 or 3 also has the noise in the pressure, which makes √(0.82² + 0.27²) = 0.87 GPa. It covers those alone, as far as the runs here test them. It leaves out the k-mesh, which wasn't tested, the cutoff, the Fourier grids, the limit on forces, the stress left in the unstrained cell, the functional's error and the effect of temperature.

A crystal is mechanically stable if every strain costs energy, which needs all six eigenvalues to be positive in Kelvin's form, where each shear's row and column is multiplied by √2. They are 4.9, 6.7, 10.1, 53.9, 113.7 and 136.3 GPa. It is mechanically stable, since the tensor's least eigenvalue is 4.9 GPa, for a strain in the proportions ε₄ = 0.94, ε₅ = 1. This tests uniform strains only. The atoms relax within each strained cell's own size and symmetry, so an unstable vibration need not show.

A strain moves atoms by up to 0.34 Å, so the softer constants may depend on the strain's size.

In 1 of the 15 cells the relaxation stopped above the limit on forces, at up to 17 meV/Å.

This structure is barely a minimum, if it is one: in 1 of the 14 strained cells the atoms nearly settled and then slid towards a lower structure, which wasn't relaxed to its end. At −3% in xy, Pb moved by up to 1.0 Å and the energy fell by 3.46 meV per atom, against the 1.85 that the strain had stored.

The constants take that cell before the slide, and the largest shift of an atom leaves it out. Over the points before it with forces under 15 meV/Å, the stiffness along the strain is 30.9 to 31.1 GPa at −3% in xy, which the error bars don't cover.

The 4f shell of Yb is in the core here, and was in the valence in the polymorph's first relaxation, and this cell is 1.2% smaller in volume than that one. No error bar covers that change, and any gap of these cells has no 4f levels, so it isn't comparable with that relaxation's.

### A polycrystal's moduli

The compliance is the tensor's inverse. In 1/TPa it is:

```
    8.00    -0.55    -2.62     0.20    -0.35    -0.49
   -0.55     9.45    -3.45    -0.39    -0.04    -4.62
   -2.62    -3.45    98.46     0.69     3.29     2.29
    0.20    -0.39     0.69   350.21    57.41    -1.20
   -0.35    -0.04     3.29    57.41   357.35    -0.96
   -0.49    -4.62     2.29    -1.20    -0.96    34.94
```

Voigt's bound gives every grain the same strain. With A = C₁₁ + C₂₂ + C₃₃ = 252.7, B = C₁₂ + C₁₃ + C₂₃ = 17.8 and D = C₄₄ + C₅₅ + C₆₆ = 36.5 GPa, the bulk modulus is (A + 2B)/9 = 32.0 GPa and the shear modulus (A − B + 3D)/15 = 23.0 GPa. Reuss's bound gives every grain the same stress. The same sums of the compliance are A′ = 115.91, B′ = -6.63 and D′ = 742.50 per TPa, so the bulk modulus is 1/(A′ + 2B′) = 9.7 GPa and the shear modulus 15/(4A′ − 4B′ + 3D′) = 5.5 GPa.

Hill's means of the two bounds are K = 20.9 GPa and G = 14.2 GPa. Young's modulus is then 9KG/(3K + G) = 34.8 GPa, and Poisson's ratio (3K − 2G)/(6K + 2G) = 0.222. The universal index of anisotropy comes from the ratios of the bounds, as 5 × 22.958/5.519 + 32.039/9.741 − 6 = 18.09, where an isotropic solid has 0. The bounds are so far apart that the means are only a rough guide.

Pugh's ratio K/G is 1.47. The larger it is, the more easily the crystal shears for its resistance to compression.

### How it depends on direction

Written with four indices, C_ijkl is the entry of Voigt's matrix, and S_ijkl is that of the compliance above, halved for each of its two pairs of indices that is a shear. Along a unit vector n, Young's modulus is 1/(S_ijkl n_i n_j n_k n_l), and the linear compressibility, by which a pressure shortens that direction, is S_ijkk n_i n_j. The shear modulus and Poisson's ratio also depend on a second direction at right angles, so the table has their ranges. The squares of the three sound speeds are the eigenvalues of C_ijkl n_j n_l over the density. The directions are those of the conventional cell.

| direction | Young's modulus (GPa) | linear compressibility (1/TPa) | shear modulus (GPa) | Poisson's ratio | sound speeds (km/s) |
| --- | --- | --- | --- | --- | --- |
| [1 0 0] | 125.0 | 4.83 | 2.8 to 28.6 | 0.07 to 0.33 | 0.69, 2.23, 4.56 |
| [0 1 0] | 121.5 | 4.80 | 2.7 to 28.5 | 0.06 to 0.35 | 0.67, 2.23, 4.50 |
| [0 0 1] | 10.0 | 91.03 | 2.5 to 3.4 | 0.03 to 0.07 | 0.73, 0.85, 1.30 |
| [1 1 0] | 96.0 | 3.69 | 2.4 to 56.9 | 0.18 to 0.47 | 0.63, 3.05, 4.31 |
| [1 −1 0] | 63.6 | 6.58 | 3.4 to 56.9 | 0.26 to 0.32 | 0.74, 3.05, 3.52 |
| [1 0 1] | 9.1 | 84.98 | 2.9 to 3.7 | 0.04 to 0.19 | 1.03, 1.20, 1.43 |
| [1 0 −1] | 9.6 | 88.23 | 2.6 to 3.8 | 0.02 to 0.13 | 0.85, 1.12, 1.34 |
| [0 1 1] | 8.8 | 82.27 | 3.0 to 4.1 | 0.03 to 0.25 | 1.00, 1.21, 1.65 |
| [0 1 −1] | 9.9 | 91.35 | 2.5 to 3.4 | 0.03 to 0.07 | 0.74, 0.85, 1.30 |
| [1 1 1] | 8.0 | 75.68 | 4.0 to 4.2 | 0.04 to 0.36 | 1.19, 1.41, 1.93 |
| [1 1 −1] | 8.8 | 86.50 | 3.0 to 3.7 | 0.04 to 0.20 | 1.04, 1.20, 1.42 |
| [1 −1 1] | 9.8 | 87.29 | 2.6 to 3.8 | 0.02 to 0.12 | 0.85, 1.10, 1.34 |
| [1 −1 −1] | 9.2 | 81.81 | 2.8 to 4.5 | 0.02 to 0.23 | 1.11, 1.21, 1.56 |

Over all directions, given as Cartesian unit vectors, Young's modulus runs from 7.3 GPa along (0.44, 0.39, 0.81) to 125.2 GPa along (1.00, 0.03, 0.00), and the linear compressibility runs from 3.67 per TPa along (0.78, 0.62, -0.01) to 92.41 per TPa along (0.02, 0.00, 1.00). The shear modulus runs from 2.4 to 56.9 GPa, and Poisson's ratio from -0.12 to 0.72. For some directions of pull it widens sideways, with a negative Poisson's ratio.

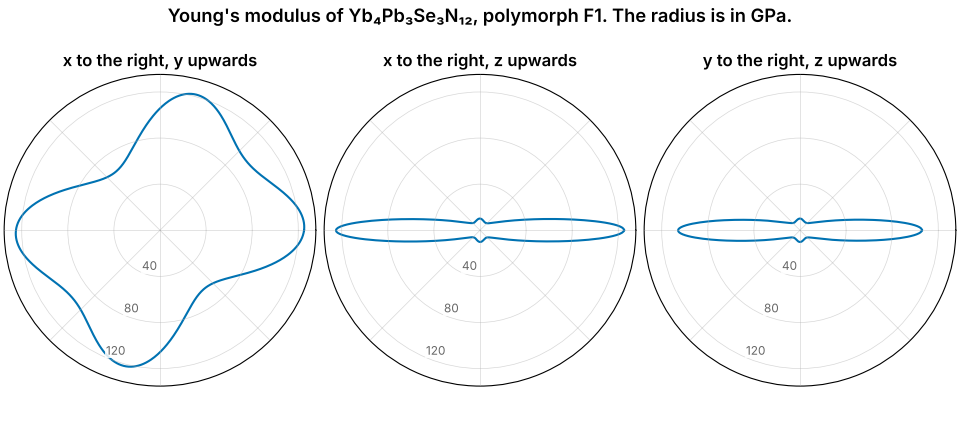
Young's modulus of polymorph F1 along each direction in the three Cartesian planes. An isotropic solid would give three equal circles. Over all directions, in these planes or not, it runs from 7.3 to 125.2 GPa.

### Sound and the Debye temperature

With the standard atomic masses, the cell's 3437.63 u in 931.93 Å³ make a density ρ of 6.125 g/cm³. In a polycrystal the longitudinal speed is √((K + 4G/3)/ρ) = 2.551 km/s and the transverse √(G/ρ) = 1.525 km/s. With these as v_l and v_t, Debye's mean speed is v = [(2/v_t³ + 1/v_l³)/3]^(−1/3) = 1.687 km/s. Averaging the single crystal's own 1/v³ over directions gives 1.145 km/s instead. With 44 atoms in the cell, Debye's wave number is k_D = (6π² N/V)^(1/3) = 1.4088 per Å, and the Debye temperature is ħ k_D v/k_B = 182 K. It governs the lattice's heat capacity at low temperatures, and ignores the optical branches.

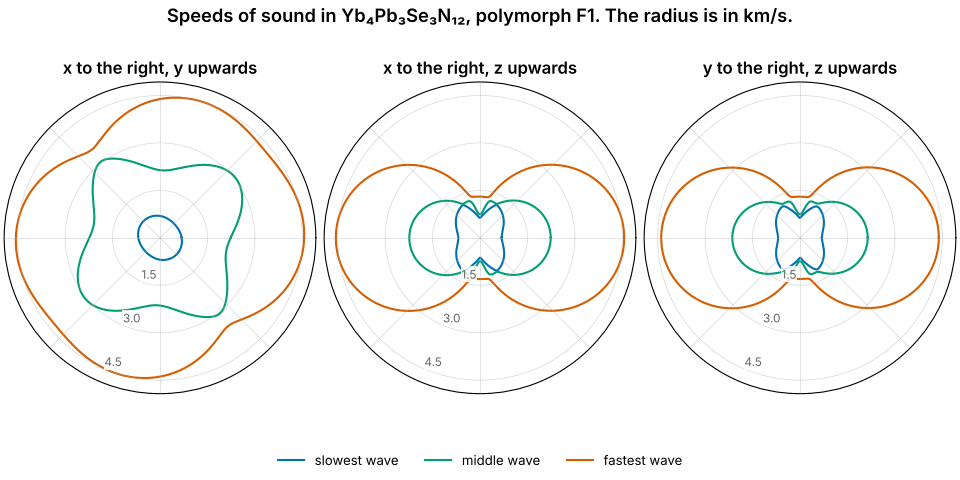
The phase speeds of the three sound waves of polymorph F1 along each direction in the three Cartesian planes. In these planes the slowest falls to 0.63 km/s, and the fastest reaches 4.56 km/s.

For error bars, the working above was repeated on 1,000 tensors. In each, every independent constant was shifted by a Gaussian draw with a standard deviation of 0.82 GPa. The noise in the pressure, 0.27 GPa, was drawn once for all the constants whose indices are both at most 3, and separately for each that has one such index. 18 of those tensors were unstable, and were left out. Half the range that holds the middle 68% of the results gives K = 20.9 ± 0.6 GPa, G = 14.2 ± 0.7 GPa, a Young's modulus of 34.8 ± 1.5 GPa, a Poisson's ratio of 0.222 ± 0.012, a longitudinal speed of 2.55 ± 0.04 km/s, a transverse speed of 1.52 ± 0.04 km/s and a Debye temperature of 182 ± 4 K. These leave out the uncertainty of Hill's mean itself, which the bounds put within ±11.1 GPa for K and ±8.7 GPa for G.

### Films

A film that is held to a substrate has an equal strain e in its plane and no stress on its faces. Its energy per volume is M e², where M is the plane's biaxial modulus, and its strain along the normal is proportional to e. The tensor gives these for the low-index planes:

| plane | biaxial modulus (GPa) | normal strain over e | energy at a misfit of 2% (meV/atom) |
| --- | --- | --- | --- |
| (1 0 0) | 70.1 | -0.11 | 3.7 |
| (0 1 0) | 71.4 | -0.16 | 3.8 |
| (0 0 1) | 128.5 | -0.73 | 6.8 |
| (1 1 0) | 40.0 | -0.38 | 2.1 |
| (1 0 1) | 69.3 | -0.26 | 3.7 |
| (1 0 −1) | 69.5 | -0.24 | 3.7 |
| (1 −1 0) | 55.0 | -0.54 | 2.9 |
| (0 1 1) | 71.3 | -0.16 | 3.8 |
| (0 1 −1) | 70.3 | -0.39 | 3.7 |
| (1 1 1) | 39.9 | -0.39 | 2.1 |
| (1 1 −1) | 39.3 | -0.56 | 2.1 |
| (1 −1 1) | 54.9 | -0.61 | 2.9 |
| (1 −1 −1) | 55.1 | -0.54 | 2.9 |

### How far to trust it

These are the constants of a perfect crystal at 0 K without vibrations. Warming usually softens a crystal, and pores soften a polycrystal much more. No error bar here covers the functional's own error. The cell has no centre of inversion, so a strain may polarise it. These constants are at zero electric field, and the sound speeds leave out the stiffening that such a polarisation would bring.

## Compression and biaxial strain of Yb4Pb3Se3N12, polymorph F1

The elastic constants hold for small strains. These calculations go further, to see how the crystal stiffens under pressure, which of its bonds give way, and what it would cost to hold it to a substrate.

The runs' final points are from VASP's builds patched-r8, patched-r9 and patched-r10.

The values are for this polymorph's structure F1-1.

### The set-up

The settings and the unstrained structure are those of the elastic constants: VASP with plane waves up to 600 eV and r²SCAN+rVV10, in a cell of 44 atoms with a 7×7×2 k-mesh. There is no spin polarisation or spin–orbit coupling. The 4f electrons of Yb are frozen in the core, as in the trivalent ion, so any moment of theirs, its coupling to strain and any change of valence are left out. The polymorph's first relaxation had them in the valence. They are frozen here because, with them in the valence and a U on them, the electrons of another structure of this crystal, S42, did not settle within the cycles and time allowed. Normal stresses first have the finite basis's offset taken off, which the strained cells put at 0.149 GPa, with tension positive, times the unstrained volume over the cell's own. The unstrained cell keeps a stress of -0.004 -0.004 0.008 -0.002 0.006 0.004 GPa, with tension positive and in the order xx, yy, zz, yz, xz, xy. All pressures, stresses and energies here are counted from the unstrained cell's. A gap is the least over the k-mesh, whose points are in the calculated cell's reciprocal vectors, so the true one may be smaller, or none. A relaxation starts from a guess in the open learned potential PET-OMat, as far as that stays near the start, and DFT takes it to forces under 10 meV/Å, or 20 after eight points. One that doesn't get there may end by repeating its best geometry. For each point the listings have VASP's last cycle, its energy in eV and its stress, and then the largest force. The stress is in kbar, in the order xx, yy, zz, xy, yz, zx, and is positive in compression, so a tenth of the mean of the first three is a pressure in GPa. The unstrained cell's last point was:

```
DAV:  14    -0.962087022457E+03   -0.25539E-08   -0.37105E-09 13935   0.310E-04
   1 F= -.96208702E+03 E0= -.96208702E+03  d E =0.000000E+00
  in kB      -1.45569    -1.45223    -1.56816    -0.03873     0.02196    -0.05581
```

The levels, in eV, are:

```
on the mesh  k = 0.4286 0.4286 0.0000  highest filled 1.9477  lowest empty 2.5823
on the mesh  k = -0.4286 0.4286 0.0000  highest filled 1.9191  lowest empty 2.4144
```

The gap is 2.4144 − 1.9477 = 0.4667 eV.

### Under pressure

At each pressure the cell and the atoms relax to the least enthalpy, E + PV. The cell keeps its atoms and whatever symmetry it has, so a transition that needs a larger or less symmetric one would not show. Space groups are those found within 0.01 Å.

At a target of 0.75 GPa the points were:

```
point 1
DAV:  15    -0.961583373073E+03    0.92103E-06   -0.23396E-06 19140   0.705E-03
   1 F= -.96158337E+03 E0= -.96158337E+03  d E =0.000000E+00
  in kB     -16.58461    -4.90008     0.00420    -9.88082    -0.38188     0.17509
  largest force 3223.8 meV/Å
point 2
DAV:  11    -0.961816802867E+03   -0.79978E-06   -0.50274E-06 24468   0.813E-03
   1 F= -.96181680E+03 E0= -.96181680E+03  d E =0.000000E+00
  in kB      -6.86559     0.35724     3.67720    -5.54239    -1.05847    -0.26487
  largest force 2587.5 meV/Å
point 3
DAV:  12    -0.961238070058E+03   -0.35911E-06   -0.35768E-06 21792   0.875E-03
   1 F= -.96123807E+03 E0= -.96123807E+03  d E =0.000000E+00
  in kB      51.06832    29.67266    16.43859    20.15480     5.45118    -0.76910
  largest force 7749.3 meV/Å
point 4
DAV:  11    -0.961879210978E+03   -0.13747E-05   -0.44126E-06 23832   0.794E-03
   1 F= -.96187921E+03 E0= -.96187921E+03  d E =0.000000E+00
  in kB       5.98908     6.68374     5.61892     0.24084     0.34687    -0.23265
  largest force 716.6 meV/Å
point 5
DAV:  10    -0.961873303247E+03    0.65452E-06   -0.12761E-05 29076   0.137E-02
   1 F= -.96187330E+03 E0= -.96187330E+03  d E =0.000000E+00
  in kB       6.70203     0.53155     5.81616    -2.28850     0.34590    -0.24703
  largest force 1910.5 meV/Å
point 6
DAV:  10    -0.961896667871E+03    0.31693E-06   -0.90505E-06 28608   0.115E-02
   1 F= -.96189667E+03 E0= -.96189667E+03  d E =0.000000E+00
  in kB       5.85169     6.60831     5.52127     0.32571     0.12120     0.07796
  largest force 187.0 meV/Å
point 7
DAV:   8    -0.961912836422E+03   -0.95995E-06   -0.15789E-05 27216   0.129E-02
   1 F= -.96191284E+03 E0= -.96191284E+03  d E =0.000000E+00
  in kB       4.00009     4.55770     5.16015    -0.96964    -0.25875    -0.10388
  largest force 652.4 meV/Å
point 8
DAV:   9    -0.961924957114E+03    0.45055E-06   -0.56049E-06 22980   0.112E-02
   1 F= -.96192496E+03 E0= -.96192496E+03  d E =0.000000E+00
  in kB       1.80590     4.14715     5.27793    -1.70116     0.16335     0.09005
  largest force 1253.3 meV/Å
point 9
DAV:   9    -0.961932484506E+03    0.19360E-06   -0.13142E-05 24972   0.137E-02
   1 F= -.96193248E+03 E0= -.96193248E+03  d E =0.000000E+00
  in kB       9.41432     3.85814     5.82034    -0.14080    -0.56809    -0.03949
  largest force 1360.5 meV/Å
point 10
DAV:  10    -0.961877234828E+03    0.89140E-06   -0.10341E-05 29148   0.127E-02
   1 F= -.96187723E+03 E0= -.96187723E+03  d E =0.000000E+00
  in kB       2.34918     4.07616     5.89079    -1.77782     0.24403     0.14031
  largest force 3818.1 meV/Å
point 11
DAV:   9    -0.961940760287E+03    0.10584E-05   -0.21306E-05 25860   0.170E-02
   1 F= -.96194076E+03 E0= -.96194076E+03  d E =0.000000E+00
  in kB       5.26914     7.64483     5.60063     0.53570    -0.36477    -1.05972
  largest force 953.6 meV/Å
point 12
DAV:  14    -0.961940759743E+03    0.13977E-06   -0.25965E-06 21432   0.793E-03
   1 F= -.96194076E+03 E0= -.96194076E+03  d E =0.000000E+00
  in kB       5.21449     7.58568     5.47574     0.54672    -0.37156    -1.07702
  largest force 954.3 meV/Å
point 13
DAV:  14    -0.961952835312E+03    0.28894E-06   -0.24348E-06 21048   0.774E-03
   1 F= -.96195284E+03 E0= -.96195284E+03  d E =0.000000E+00
  in kB       5.54827     5.89656     5.72293    -0.10787    -0.06868    -0.05535
  largest force 113.5 meV/Å
point 14
DAV:   9    -0.961956010679E+03    0.13721E-05   -0.85816E-06 27000   0.141E-02
   1 F= -.96195601E+03 E0= -.96195601E+03  d E =0.000000E+00
  in kB       5.66774     5.72878     5.67216    -0.13919    -0.03543     0.01721
  largest force 57.6 meV/Å
point 15
DAV:  11    -0.961934037765E+03   -0.26398E-06   -0.74560E-06 26412   0.118E-02
   1 F= -.96193404E+03 E0= -.96193404E+03  d E =0.000000E+00
  in kB       0.36765    -1.42807     5.94217    -5.09924     0.28569     0.09992
  largest force 1285.5 meV/Å
point 16
DAV:  11    -0.961960554818E+03   -0.10581E-05   -0.65849E-06 25608   0.115E-02
   1 F= -.96196055E+03 E0= -.96196055E+03  d E =0.000000E+00
  in kB       6.39958     6.74333     5.99638     0.34212    -0.03852     0.00297
  largest force 102.5 meV/Å
point 17
DAV:   9    -0.961970585188E+03   -0.15104E-05   -0.17708E-05 27504   0.151E-02
   1 F= -.96197059E+03 E0= -.96197059E+03  d E =0.000000E+00
  in kB       3.43613     3.54422     5.56377    -1.67588     0.04143    -0.06349
  largest force 406.3 meV/Å
point 18
DAV:  12    -0.961971032175E+03   -0.27979E-06   -0.84467E-07 14712   0.700E-03
   1 F= -.96197103E+03 E0= -.96197103E+03  d E =0.000000E+00
  in kB       4.62582     4.30284     5.69230    -1.05725     0.07214    -0.02258
  largest force 334.8 meV/Å
point 19
DAV:  10    -0.961966539886E+03    0.16537E-05   -0.10173E-05 28944   0.162E-02
   1 F= -.96196654E+03 E0= -.96196654E+03  d E =0.000000E+00
  in kB       4.00646     4.33628     5.86835    -1.35819     0.06794    -0.11972
  largest force 416.9 meV/Å
point 20
DAV:   9    -0.961969222137E+03   -0.12040E-05   -0.75563E-06 22800   0.102E-02
   1 F= -.96196922E+03 E0= -.96196922E+03  d E =0.000000E+00
  in kB       5.89077     6.28269     5.83911     0.06313     0.02463    -0.11158
  largest force 82.0 meV/Å
point 21
DAV:   9    -0.961975369174E+03   -0.11130E-05   -0.13259E-05 27012   0.162E-02
   1 F= -.96197537E+03 E0= -.96197537E+03  d E =0.000000E+00
  in kB       5.89702     4.53429     5.83319    -0.61029     0.10427    -0.08689
  largest force 402.9 meV/Å
point 22
DAV:   9    -0.961980713116E+03   -0.96188E-07   -0.10565E-05 26112   0.122E-02
   1 F= -.96198071E+03 E0= -.96198071E+03  d E =0.000000E+00
  in kB       5.27010     5.52488     5.83528    -0.51338     0.00889    -0.10624
  largest force 280.2 meV/Å
point 23
DAV:   9    -0.961980996085E+03   -0.14064E-06   -0.58032E-06 21000   0.111E-02
   1 F= -.96198100E+03 E0= -.96198100E+03  d E =0.000000E+00
  in kB       5.22698     5.88968     5.76127    -0.18651     0.01120    -0.10358
  largest force 160.0 meV/Å
point 24
DAV:   9    -0.961980819975E+03   -0.98800E-06   -0.11201E-05 23940   0.118E-02
   1 F= -.96198082E+03 E0= -.96198082E+03  d E =0.000000E+00
  in kB       6.69517     5.72055     5.81290     0.10066     0.01427    -0.02509
  largest force 214.7 meV/Å
point 25
DAV:   9    -0.961981905072E+03   -0.63220E-06   -0.95814E-06 24252   0.121E-02
   1 F= -.96198191E+03 E0= -.96198191E+03  d E =0.000000E+00
  in kB       5.74769     5.07213     5.83052    -0.47808     0.02716    -0.06895
  largest force 203.0 meV/Å
point 26
DAV:   9    -0.961982049462E+03   -0.64379E-06   -0.98327E-06 25092   0.116E-02
   1 F= -.96198205E+03 E0= -.96198205E+03  d E =0.000000E+00
  in kB       5.39089     6.15310     5.86126    -0.14375    -0.01306    -0.13211
  largest force 153.1 meV/Å
point 27
DAV:  10    -0.961980991530E+03   -0.25344E-06   -0.13977E-06 16896   0.738E-03
   1 F= -.96198099E+03 E0= -.96198099E+03  d E =0.000000E+00
  in kB       5.72361     6.47607     5.86170     0.06578     0.02368    -0.11105
  largest force 242.8 meV/Å
point 28
DAV:  12    -0.961976199050E+03   -0.78471E-06   -0.18413E-06 15828   0.871E-03
   1 F= -.96197620E+03 E0= -.96197620E+03  d E =0.000000E+00
  in kB       5.40895     5.28669     5.80927    -0.52583     0.08898    -0.10008
  largest force 200.3 meV/Å
point 29
DAV:  14    -0.961980995000E+03    0.11433E-06   -0.24804E-06 21252   0.770E-03
   1 F= -.96198099E+03 E0= -.96198099E+03  d E =0.000000E+00
  in kB       5.73478     6.48941     5.85132     0.06454     0.02179    -0.10872
  largest force 244.0 meV/Å
point 30
DAV:   8    -0.961980225195E+03   -0.27306E-06   -0.13420E-05 29616   0.165E-02
   1 F= -.96198023E+03 E0= -.96198023E+03  d E =0.000000E+00
  in kB       5.93278     5.98108     5.81799    -0.03546     0.02448    -0.08911
  largest force 18.7 meV/Å
```

The last point's cell, positions and forces are:

```
  volume of cell :      881.41
      direct lattice vectors                 reciprocal lattice vectors
     6.057837684 -0.000712709  0.007084203     0.165071417 -0.037975273 -0.000411735
     1.358975144  5.907091438  0.011038908     0.000043309  0.169315463 -0.020000013
     0.730884033  2.909906179 24.636171914    -0.000047486 -0.000064947  0.040599802

 POSITION                                       TOTAL-FORCE (eV/Angst)
 -----------------------------------------------------------------------------------
      6.98359      6.86696     13.34834        -0.001252     -0.003542     -0.000840
      6.94583      6.91580      9.27115        -0.005558     -0.004375     -0.005868
      1.62955      5.25968     20.88130        -0.000224      0.000528      0.001314
      3.90046      2.35237      2.55629         0.000182     -0.000128     -0.000415
      5.93389      6.55130     13.30925         0.001795      0.002732      0.002599
      6.04974      4.25092     15.41625         0.011698      0.014627      0.000677
      3.15927      6.24665     15.41082        -0.004610     -0.012461      0.000862
      5.99820      4.24815     11.25502        -0.006676     -0.004850      0.000519
      2.34444      8.18500     22.08680         0.000291      0.000760     -0.000356
      4.61523      5.27854      3.76116         0.000265     -0.000265     -0.000961
      5.89753      6.59545      9.21370         0.006929      0.004905      0.003277
      5.42878      3.31225     11.31030         0.006945      0.005082     -0.000327
      3.28315      3.81450     13.46689        -0.003279      0.003212     -0.004794
      3.22880      3.95371      9.21437        -0.002380     -0.007561     -0.004439
      5.37986      8.16637     20.89017        -0.000378      0.000770      0.000724
      1.57602      5.30079      2.64685        -0.000021     -0.000434     -0.000079
      2.21295      3.64147     13.30035         0.003052     -0.002810      0.004758
      3.76033      7.16474     15.42501         0.004904      0.012892     -0.000595
      5.67178      3.22105     15.44808        -0.011986     -0.014152     -0.002095
      3.64491      7.19266     11.27468        -0.003296      0.002536      0.001689
      4.66885      5.23644     21.99636         0.000348      0.000808     -0.000571
      0.86555      2.37100      3.75302         0.000368     -0.000341     -0.001244
      2.18348      3.61951      9.21302         0.003335      0.006886      0.000792
      3.17912      6.20192     11.34145         0.001273     -0.001627     -0.002311
      3.75108      2.21179      6.06392        -0.000171     -0.000465     -0.000913
      5.50915      8.34604     24.64152        -0.000586     -0.001038     -0.000726
      1.13674      2.41976     18.56956        -0.000095     -0.000477      0.000732
      1.73779      5.44075      6.08954        -0.000088      0.000547     -0.000889
      1.46865      5.10471     24.63752         0.000201      0.000565      0.000030
      4.50680      5.09585     18.55364        -0.000070     -0.000032      0.001323
      5.08335      0.88233      3.77401         0.000122     -0.000358     -0.000568
      6.48962      6.67494     22.11354        -0.000121     -0.000640      0.000947
      2.02521      0.84623      2.57875        -0.000903     -0.000035      0.000055
      3.49659      6.71920     20.84624        -0.000337     -0.000315      0.001534
      2.74895      3.81868      3.79724        -0.000169     -0.000003     -0.000734
      2.86131      3.78452     22.05268         0.000265     -0.000692      0.000790
      5.81381      3.86229      2.53696        -0.000523      0.000064     -0.000122
      5.86043      3.74746     20.86492        -0.000344     -0.000349      0.001396
      3.83962      2.43849      0.13959         0.000099     -0.000848      0.000638
      1.61477      5.27960     18.46680         0.001488     -0.000987      0.002410
      4.62981      5.25909      6.17744        -0.000506      0.000797     -0.000303
      2.40619      8.10169     24.50366        -0.000637      0.000755      0.000449
      4.04097      2.24619     18.46379         0.000353      0.000295      0.001813
      0.84396      2.38165      6.16754         0.000298      0.000022     -0.000178
 -----------------------------------------------------------------------------------
    total drift:                                0.002545      0.001229      0.003009
```

The levels, in eV, are:

```
on the mesh  k = 0.4286 0.4286 0.0000  highest filled 2.3785  lowest empty 2.9626
on the mesh  k = -0.4286 0.4286 0.0000  highest filled 2.3513  lowest empty 2.7629
```

The gap is 2.7629 − 2.3785 = 0.3844 eV.

At a target of 2.00 GPa the points were:

```
point 1
DAV:  14    -0.961503807124E+03    0.11178E-05   -0.88780E-06 25332   0.109E-02
   1 F= -.96150381E+03 E0= -.96150381E+03  d E =0.000000E+00
  in kB      -4.42900     3.76220    17.68098   -13.69957     0.31255    -0.69097
  largest force 2357.4 meV/Å
point 2
DAV:  10    -0.961506196846E+03    0.56489E-06   -0.19846E-05 33552   0.225E-02
   1 F= -.96150620E+03 E0= -.96150620E+03  d E =0.000000E+00
  in kB       5.11833    13.14799    18.45747    -5.82480    -0.06597     0.02879
  largest force 4094.7 meV/Å
point 3
DAV:  11    -0.960981950240E+03    0.20832E-05   -0.57320E-06 24180   0.962E-03
   1 F= -.96098195E+03 E0= -.96098195E+03  d E =0.000000E+00
  in kB      69.46880    51.74866    20.57532    28.88226     0.26489     1.51940
  largest force 8506.6 meV/Å
point 4
DAV:  10    -0.961587507609E+03   -0.12558E-05   -0.12926E-05 29472   0.178E-02
   1 F= -.96158751E+03 E0= -.96158751E+03  d E =0.000000E+00
  in kB      18.20178    17.45598    18.33717    -0.78563    -0.10055    -0.15143
  largest force 420.8 meV/Å
point 5
DAV:   9    -0.961579279237E+03    0.21263E-05   -0.10626E-05 27624   0.168E-02
   1 F= -.96157928E+03 E0= -.96157928E+03  d E =0.000000E+00
  in kB      18.19298    20.98873    18.11383     2.14574     0.03276     0.06195
  largest force 1346.4 meV/Å
point 6
DAV:   9    -0.961590551168E+03    0.84533E-06   -0.49138E-06 23892   0.116E-02
   1 F= -.96159055E+03 E0= -.96159055E+03  d E =0.000000E+00
  in kB      18.85574    18.93126    18.13917     0.50529    -0.11935    -0.04781
  largest force 216.3 meV/Å
point 7
DAV:   9    -0.961587571255E+03   -0.27576E-08   -0.41158E-06 19392   0.850E-03
   1 F= -.96158757E+03 E0= -.96158757E+03  d E =0.000000E+00
  in kB      18.29134    18.17341    18.37328     0.03686    -0.02820    -0.05850
  largest force 123.1 meV/Å
point 8
DAV:   9    -0.961588053916E+03   -0.21540E-06   -0.16816E-05 26064   0.137E-02
   1 F= -.96158805E+03 E0= -.96158805E+03  d E =0.000000E+00
  in kB      17.05494    17.82307    18.49411    -0.70078    -0.01750     0.00778
  largest force 462.9 meV/Å
point 9
DAV:   9    -0.961587185696E+03   -0.65389E-07   -0.73374E-06 22980   0.120E-02
   1 F= -.96158719E+03 E0= -.96158719E+03  d E =0.000000E+00
  in kB      18.42312    18.55718    18.43832    -0.01986     0.02424    -0.02986
  largest force 112.5 meV/Å
point 10
DAV:   9    -0.961589162398E+03   -0.49258E-06   -0.43406E-06 21288   0.105E-02
   1 F= -.96158916E+03 E0= -.96158916E+03  d E =0.000000E+00
  in kB      18.52242    18.63962    18.35298    -0.02981     0.00727    -0.05052
  largest force 247.4 meV/Å
point 11
DAV:   9    -0.961593078262E+03   -0.53875E-06   -0.65538E-06 23148   0.112E-02
   1 F= -.96159308E+03 E0= -.96159308E+03  d E =0.000000E+00
  in kB      18.03517    18.55508    18.26053    -0.14235     0.05145     0.00214
  largest force 226.5 meV/Å
point 12
DAV:  14    -0.961593079773E+03    0.64229E-06   -0.99959E-06 25104   0.112E-02
   1 F= -.96159308E+03 E0= -.96159308E+03  d E =0.000000E+00
  in kB      18.04417    18.56664    18.24666    -0.14576     0.05162     0.00093
  largest force 228.2 meV/Å
point 13
DAV:   9    -0.961593177983E+03   -0.29427E-06   -0.49605E-06 21924   0.103E-02
   1 F= -.96159318E+03 E0= -.96159318E+03  d E =0.000000E+00
  in kB      18.34505    18.38080    18.31419    -0.03070     0.00296    -0.05925
  largest force 21.3 meV/Å
point 14
DAV:   8    -0.961591908072E+03    0.12279E-05   -0.12959E-05 25488   0.135E-02
   1 F= -.96159191E+03 E0= -.96159191E+03  d E =0.000000E+00
  in kB      18.48185    18.36183    18.26108    -0.01279     0.02772    -0.02008
  largest force 59.1 meV/Å
point 15
DAV:   8    -0.961591830395E+03    0.11349E-05   -0.93863E-06 23460   0.997E-03
   1 F= -.96159183E+03 E0= -.96159183E+03  d E =0.000000E+00
  in kB      18.53016    18.40988    18.35218    -0.03179     0.03389    -0.03466
  largest force 59.8 meV/Å
point 16
DAV:   9    -0.961586854987E+03    0.20312E-06   -0.12858E-05 25956   0.146E-02
   1 F= -.96158685E+03 E0= -.96158685E+03  d E =0.000000E+00
  in kB      18.39210    18.40716    18.40422    -0.13636     0.03435    -0.07722
  largest force 31.6 meV/Å
point 17
DAV:  12    -0.961568510662E+03   -0.22454E-06   -0.27648E-06 17988   0.945E-03
   1 F= -.96156851E+03 E0= -.96156851E+03  d E =0.000000E+00
  in kB      15.47606    16.95870    18.40687    -2.01512     0.02593    -0.25672
  largest force 549.0 meV/Å
point 18
DAV:  12    -0.961584112524E+03   -0.19498E-05   -0.27770E-06 21960   0.795E-03
   1 F= -.96158411E+03 E0= -.96158411E+03  d E =0.000000E+00
  in kB      18.40719    18.49909    18.37080    -0.06436     0.01884    -0.12108
  largest force 52.4 meV/Å
point 19
DAV:  14    -0.961584114393E+03    0.71617E-06   -0.95247E-06 25344   0.110E-02
   1 F= -.96158411E+03 E0= -.96158411E+03  d E =0.000000E+00
  in kB      18.44315    18.53970    18.39514    -0.07738     0.01976    -0.12242
  largest force 52.9 meV/Å
point 20
DAV:   9    -0.961590696630E+03   -0.31835E-06   -0.28415E-06 17364   0.872E-03
   1 F= -.96159070E+03 E0= -.96159070E+03  d E =0.000000E+00
  in kB      18.38896    18.37766    18.24585    -0.02990     0.03662    -0.03586
  largest force 10.4 meV/Å
```

The last point's cell, positions and forces are:

```
  volume of cell :      833.62
      direct lattice vectors                 reciprocal lattice vectors
     6.033131539  0.003391709 -0.004331780     0.165772827 -0.038249951 -0.000106262
     1.357416103  5.882918937  0.012658473    -0.000110733  0.170054543 -0.021075153
     0.687067574  2.912430667 23.496673702     0.000030621 -0.000098666  0.042570550

 POSITION                                       TOTAL-FORCE (eV/Angst)
 -----------------------------------------------------------------------------------
      6.90822      6.78793     12.65863        -0.000407     -0.006040      0.006578
      6.88199      6.89051      9.00610         0.001466      0.003178     -0.005967
      1.55539      5.25355     19.76299        -0.000540     -0.000406     -0.001300
      3.88339      2.32867      2.53859        -0.000137      0.000043     -0.001962
      5.87160      6.43186     12.62959         0.002084     -0.000923     -0.006464
      5.99482      4.18453     14.50596        -0.000390     -0.001695      0.006223
      3.13208      6.32097     14.50690        -0.000610      0.002506      0.006639
      6.11115      4.16098     10.80083         0.003800     -0.007994     -0.005195
      2.27065      8.16419     20.96208        -0.000023     -0.000805      0.003009
      4.59846      5.23963      3.73650         0.000669      0.000078      0.002002
      5.85053      6.51624      9.03127        -0.001614     -0.002592      0.005846
      5.49857      3.25477     10.87730         0.000617      0.004225      0.006906
      3.29905      4.05299     12.65254        -0.004275      0.002490     -0.006580
      3.33103      3.95100      9.01656        -0.000139     -0.002266      0.007966
      5.29354      8.14849     19.76752        -0.000587     -0.000895     -0.001467
      1.57014      5.26157      2.60082         0.000822      0.000569     -0.001436
      2.26547      3.69080     12.70555         0.002751      0.002868      0.006465
      3.73744      7.23625     14.48542         0.002199     -0.002916     -0.005474
      5.48783      3.21225     14.46178        -0.002316      0.000381     -0.006100
      2.29360      1.36604     10.87063         0.003664      0.001148      0.006833
      4.58349      5.23121     20.89995        -0.000700     -0.000578      0.000906
      0.86043      2.34433      3.73396         0.001481      0.000610      0.001569
      2.28542      3.61949      8.98556         0.001061      0.002136     -0.009676
      3.09325      6.30940     10.79233        -0.005862      0.003203     -0.007987
      3.73612      2.18145      6.01966        -0.000212     -0.000109      0.000225
      5.43365      8.32148     23.49921         0.005533      0.006362      0.000572
      1.06026      2.42935     17.47009         0.000464     -0.000489     -0.000346
      1.73374      5.39646      6.04648         0.001307      0.000592      0.000399
      1.40631      5.08605     23.49785        -0.005791     -0.005768      0.000222
      4.42132      5.09492     17.45304        -0.001782     -0.000858     -0.000123
      5.06440      0.85958      3.74124        -0.000292      0.000458     -0.001182
      6.41620      6.67812     20.99323        -0.000383      0.000439      0.000856
      2.02792      0.83699      2.55184         0.000128      0.000894     -0.001343
      3.41862      6.70381     19.72875         0.000112     -0.000070      0.001006
      2.73389      3.78805      3.77215        -0.000114      0.000065     -0.001138
      2.76869      3.77272     20.93604         0.000383      0.000541      0.000910
      5.77102      3.81784      2.50316        -0.000908     -0.000156     -0.001068
      5.76637      3.75455     19.74240        -0.000029      0.000286      0.000623
      3.80518      2.42790      0.07916        -0.002352      0.002246     -0.000651
      1.53280      5.27928     17.35376        -0.000345      0.000323     -0.002876
      4.62305      5.21431      6.14026        -0.001365      0.000451      0.002934
      2.34731      8.06736     23.42177         0.002031     -0.002457      0.000021
      3.95503      2.25002     17.35154         0.000232      0.000562     -0.002964
      0.84051      2.35792      6.14312         0.000368      0.000362      0.002587
 -----------------------------------------------------------------------------------
    total drift:                                0.004766     -0.008263      0.003210
```

The levels, in eV, are:

```
on the mesh  k = 0.4286 0.4286 0.0000  highest filled 2.8491  lowest empty 3.3402
on the mesh  k = -0.4286 0.4286 0.0000  highest filled 2.8277  lowest empty 3.1101
```

The gap is 3.1101 − 2.8491 = 0.2610 eV.

Together, the points are:

| pressure (GPa) | volume (Å³/atom) | energy (meV/atom) | a, b, c (Å) | space group | gap (eV) | Pb–N (Å) | Yb–N (Å) |
| --- | --- | --- | --- | --- | --- | --- | --- |
| 0.000 | 21.180 | 0.00 | 6.0765, 6.0798, 26.0517 | P1 | 0.467 | 2.5212 | 2.3066 |
| 0.749 | 20.032 | 2.43 | 6.0578, 6.0614, 24.8148 | P1 | 0.384 | 2.5082 | 2.3018 |
| 2.001 | 18.946 | 11.28 | 6.0331, 6.0375, 23.6806 | P1 | 0.261 | 2.4888 | 2.2951 |

By 2.00 GPa the crystal's lengths have changed by -3.65% on average, and its mean bond lengths by -1.28% for Pb–N and -0.50% for Yb–N. The columns of bonds follow the same pairs of atoms at every pressure, those that at rest are within 1.2 times an atom's nearest distance and under 1 Å longer than the sum of the covalent radii, or else under 1.1 times that sum, counting only a cation's distances to anions. No kind of bond shortens nearly as much as the cell, so the volume is lost largely by bending or from the spaces between the polyhedra.

The Birch–Murnaghan equation of third order is P = (3K/2)(x⁷ − x⁵)[1 + (3/4)(K′ − 4)(x² − 1)], with x = (V₀/V)^(1/3). With V₀ held at 21.180 Å³/atom, a fit to 3 points gives K = 9.8 GPa and K′ = 12.12. It returns the pressures 0.000 0.749 2.001 GPa, and misses none by more than 0.000. A single crystal under pressure has the same stress everywhere, so K should equal Reuss's bound from the elastic tensor, which is 9.7 GPa.

The parabola through the three points nearest to zero pressure gives the gap a slope of -114.1 meV/GPa. Against the logarithm of the volume the slope, which is the gap's deformation potential, is +1.11 eV.

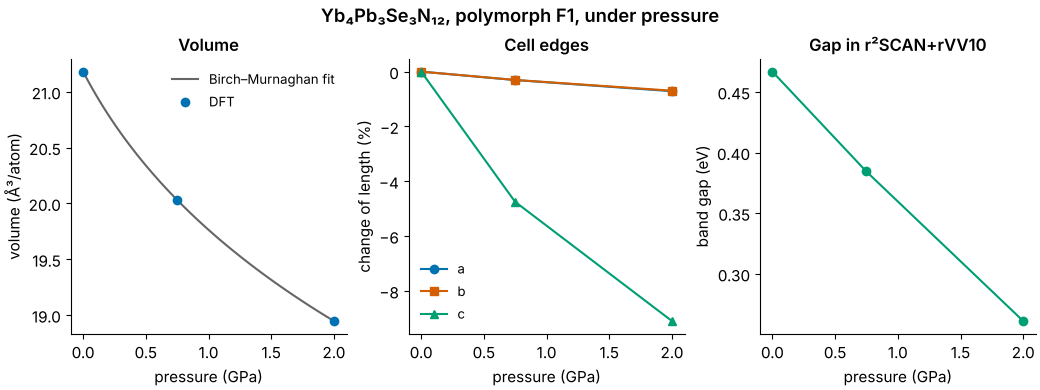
The volume of polymorph F1 against pressure (left), and the change in its cell's edges (middle) and its gap in DFT (right). That is the conventional P1 cell of these runs, whose a, b and c at rest are 6.08, 6.08 and 26.05 Å. At 2.00 GPa the volume is 10.5% smaller than at rest.

### As a strained film

The (0 0 1) planes are the lattice's most widely spaced, with the normal (0.00, 0.00, 1.00), and are the one orientation tried for a film. That plane is stretched or squeezed equally in all directions, as a substrate would hold it, with a positive misfit for a stretch, while the atoms, the thickness and the tilt of the cell's third axis relax. The cell is bulk crystal, with no surface or interface.

At a misfit of -2.0% the points were:

```
point 1
DAV:  16    -0.961333883681E+03    0.84498E-06   -0.38972E-06 26475   0.811E-03
   1 F= -.96133388E+03 E0= -.96133388E+03  d E =0.000000E+00
  in kB      70.91143    61.90550    12.16652    19.78324    -0.25569     0.38530
  largest force 3754.5 meV/Å
point 2
DAV:  14    -0.961743755674E+03    0.21291E-05   -0.20048E-05 28020   0.114E-02
   1 F= -.96174376E+03 E0= -.96174376E+03  d E =0.000000E+00
  in kB      32.90701    29.44279    -1.75233     7.45718    -0.07907    -0.04659
  largest force 520.9 meV/Å
point 3
DAV:  10    -0.961743605227E+03    0.25587E-06   -0.62574E-06 30855   0.134E-02
   1 F= -.96174361E+03 E0= -.96174361E+03  d E =0.000000E+00
  in kB      27.64965    25.93522    -2.38512     3.45655     0.01289    -0.04441
  largest force 140.7 meV/Å
point 4
DAV:   8    -0.961758267844E+03    0.58945E-06   -0.16444E-05 37710   0.170E-02
   1 F= -.96175827E+03 E0= -.96175827E+03  d E =0.000000E+00
  in kB      28.65450    26.56888    -1.46891     4.35839     0.05437    -0.01298
  largest force 26.7 meV/Å
point 5
DAV:   9    -0.961758691722E+03    0.19582E-06   -0.27265E-06 19710   0.686E-03
   1 F= -.96175869E+03 E0= -.96175869E+03  d E =0.000000E+00
  in kB      28.85732    26.68347    -1.39816     4.68849     0.08703    -0.05053
  largest force 9.0 meV/Å
```

The last point's cell, positions and forces are:

```
  volume of cell :      907.07
      direct lattice vectors                 reciprocal lattice vectors
     5.954968398 -0.005311579  0.000781910     0.167892705 -0.038489351 -0.000247770
     1.331389347  5.807540758  0.008403990     0.000156037  0.172181248 -0.018724264
     0.692408234  2.851490972 26.227001569    -0.000005055 -0.000054025  0.038134651

 POSITION                                       TOTAL-FORCE (eV/Angst)
 -----------------------------------------------------------------------------------
      6.88457      6.68425     14.32776         0.007677      0.003523     -0.000602
      6.85101      6.78359      9.53030         0.006987      0.001290      0.000465
      1.56208      5.14859     22.40554         0.000358     -0.001652     -0.004092
      3.82272      2.30992      2.58078        -0.000154     -0.000464      0.002675
      5.80516      6.49007     14.30271        -0.005828     -0.002542     -0.001715
      5.93675      4.17159     16.69624         0.002523      0.006901      0.000665
      3.12924      6.11509     16.71873        -0.003397     -0.007603     -0.000588
      5.89695      4.20786     11.89810         0.003686      0.005800      0.000907
      2.26129      8.02432     23.64724        -0.001229     -0.001317     -0.001556
      4.52129      5.18579      3.82201        -0.000130      0.001151      0.004559
      5.79332      6.49127      9.50859        -0.007790     -0.001703      0.000911
      5.44323      3.20966     11.93324        -0.003730     -0.005677      0.000281
      3.24862      3.79409     14.34000         0.006723      0.002947     -0.000727
      3.22880      3.84479      9.51486         0.007089      0.000309      0.000448
      5.24325      8.00783     22.41008         0.000419     -0.001239     -0.003992
      1.53367      5.20900      2.69966        -0.000261      0.000498      0.000859
      2.17264      3.58375     14.30091        -0.005947     -0.002438     -0.000011
      3.65088      7.08075     16.72166         0.004003      0.008000     -0.001069
      5.47830      3.17468     16.71808        -0.002491     -0.007362     -0.001096
      2.24063      1.30631     11.88791         0.003656      0.005917      0.000368
      4.54974      5.12546     23.52837         0.000738     -0.001683     -0.001502
      0.84032      2.32643      3.81773         0.000146      0.000409      0.004516
      2.15570      3.61489      9.50554        -0.007229     -0.000806      0.001080
      3.13927      6.10606     11.92031        -0.003916     -0.006144      0.001081
      3.67855      2.17190      6.16515         0.002649      0.001196     -0.000726
      5.39498      8.19865     26.22707        -0.004648     -0.004034     -0.000035
      1.07256      2.35490     20.05460        -0.001967     -0.001174      0.000823
      1.69108      5.34203      6.19172        -0.001540     -0.002037     -0.001860
      1.38445      4.98631     26.22669         0.001910      0.003667      0.003803
      4.39273      4.99117     20.03627         0.001810      0.001758      0.001542
      4.98531      0.86153      3.85167        -0.000437      0.001130     -0.001892
      6.33472      6.53569     23.67121        -0.000253      0.002537     -0.000661
      1.97370      0.82392      2.59535         0.001483     -0.000536     -0.000116
      3.39451      6.58498     22.35432        -0.000329      0.000498      0.001670
      2.68896      3.74935      3.87361         0.000571     -0.000580     -0.002211
      2.77843      3.70289     23.62397        -0.002174      0.002504     -0.000141
      5.70371      3.79336      2.55733         0.000247     -0.000993      0.001199
      5.72175      3.65988     22.36882         0.000634     -0.000437     -0.000327
      3.74976      2.40551      0.17793         0.002896     -0.003598      0.000161
      1.53345      5.18408     19.95816         0.001814     -0.002405      0.000842
      4.55030      5.15020      6.26955        -0.001885      0.002987     -0.000810
      2.33644      7.92733     26.05007        -0.003305      0.003466     -0.002758
      3.94159      2.16979     19.95456        -0.002206      0.002748     -0.000001
      0.80960      2.35629      6.26482         0.002830     -0.002809     -0.000370
 -----------------------------------------------------------------------------------
    total drift:                                0.001582     -0.000380     -0.001776
```

The levels, in eV, are:

```
on the mesh  k = -0.4286 0.4286 0.0000  highest filled 2.0899  lowest empty 2.6511
```

The gap is 2.6511 − 2.0899 = 0.5612 eV.

At a misfit of +2.0% the points were:

```
point 1
DAV:  11    -0.961418479873E+03    0.20096E-05   -0.89573E-06 29115   0.942E-03
   1 F= -.96141848E+03 E0= -.96141848E+03  d E =0.000000E+00
  in kB     -59.53823   -52.69958   -13.09272   -15.08192     0.24552    -0.40632
  largest force 3184.7 meV/Å
point 2
DAV:  15    -0.961796280790E+03   -0.63328E-06   -0.59892E-06 24315   0.771E-03
   1 F= -.96179628E+03 E0= -.96179628E+03  d E =0.000000E+00
  in kB     -25.36291   -24.14969    -1.14636    -2.61485    -0.18706    -0.28002
  largest force 33.3 meV/Å
point 3
DAV:   9    -0.961798535780E+03   -0.11785E-05   -0.13880E-05 32520   0.123E-02
   1 F= -.96179854E+03 E0= -.96179854E+03  d E =0.000000E+00
  in kB     -25.68468   -24.81858    -1.59875    -2.00355     0.04055    -0.03762
  largest force 28.4 meV/Å
point 4
DAV:   9    -0.961799586558E+03   -0.21244E-05   -0.47693E-06 21555   0.834E-03
   1 F= -.96179959E+03 E0= -.96179959E+03  d E =0.000000E+00
  in kB     -25.92300   -24.88638    -1.71321    -2.31533    -0.00813    -0.05585
  largest force 8.5 meV/Å
```

The last point's cell, positions and forces are:

```
  volume of cell :      958.40
      direct lattice vectors                 reciprocal lattice vectors
     6.198025502 -0.005514725 -0.006632497     0.161308790 -0.036980395 -0.000010728
     1.385733181  6.044576000  0.012716252     0.000126475  0.165449344 -0.019376536
     0.688445723  2.995584362 25.582721954     0.000041758 -0.000091826  0.039098511

 POSITION                                       TOTAL-FORCE (eV/Angst)
 -----------------------------------------------------------------------------------
      7.13331      6.96333     13.94819        -0.007736     -0.002151     -0.001130
      7.09270      7.07229      9.35706        -0.002863      0.001012      0.000037
      1.60487      5.37991     21.86820         0.000486      0.000131     -0.002860
      3.95425      2.39905      2.54503         0.000490     -0.001524      0.003354
      6.05207      6.77887     13.92591         0.006340      0.003541      0.001104
      6.15502      4.32495     16.22310         0.000507     -0.002694      0.000897
      3.24533      6.41628     16.24700         0.001495      0.002214     -0.000277
      6.11114      4.37481     11.62482        -0.003123     -0.004107     -0.000077
      2.34832      8.38280     23.03858         0.004238      0.000823     -0.003551
      4.69752      5.40114      3.71589        -0.000117     -0.000414      0.003565
      6.03626      6.77550      9.33583         0.002658     -0.000734     -0.000663
      5.66543      3.37298     11.66033         0.003344      0.004081     -0.001458
      3.34653      3.96033     13.96993        -0.004161     -0.002015     -0.000584
      3.32646      3.99238      9.34037        -0.001974     -0.001110     -0.001368
      5.44184      8.34801     21.86871         0.001353     -0.000383     -0.002043
      1.58130      5.42764      2.67258         0.000654     -0.000155      0.003335
      2.26896      3.75811     13.93071         0.003621      0.002383      0.000223
      3.77170      7.37938     16.25074         0.000823     -0.003572      0.001740
      5.69635      3.32813     16.24299         0.002215      0.001207      0.000064
      3.68925      7.39330     11.62757        -0.003678     -0.005197      0.001563
      4.72266      5.35218     22.91156         0.000421     -0.001924     -0.002030
      0.85993      2.43256      3.71566        -0.000510     -0.000267      0.001921
      2.25319      3.76337      9.33266         0.001559     -0.000230      0.000196
      3.26588      6.38137     11.64674         0.004217      0.005541     -0.000944
      3.81562      2.25871      6.00509         0.000764      0.000501      0.001491
      5.51658      8.53880     25.57722         0.000463      0.003573     -0.000272
      1.10013      2.47728     19.56583        -0.001027     -0.000379     -0.001243
      1.78769      5.59149      6.06001         0.000335      0.001130     -0.002461
      0.75271      2.27619      0.01030        -0.003580      0.001222      0.001121
      4.51399      5.18818     19.52435        -0.000157     -0.000955      0.002279
      5.17546      0.91495      3.72081         0.000955     -0.000170     -0.003761
      6.54844      6.79231     23.04051         0.000765     -0.000273     -0.000028
      2.03063      0.85909      2.59704        -0.001442     -0.001268      0.004026
      3.50315      6.87365     21.83363        -0.001079     -0.001044      0.004226
      2.79908      3.90647      3.75166         0.000031      0.000824     -0.001126
      2.88974      3.87349     22.97423        -0.000101     -0.002322     -0.005326
      5.95291      3.97828      2.53693         0.000965      0.000526     -0.000332
      5.94061      3.81405     21.84249         0.000147     -0.001130      0.003670
      3.91913      2.46566      0.17403        -0.006380      0.005104     -0.002184
      1.60430      5.37478     19.46684         0.001576     -0.002548      0.003844
      4.69862      5.40654      6.11733        -0.001514      0.002627     -0.003652
      2.35207      8.35064     25.41180        -0.000290      0.000058     -0.001568
      4.05044      2.31875     19.45678        -0.002408      0.004356      0.003717
      0.86459      2.41580      6.11475         0.001717     -0.004285     -0.003437
 -----------------------------------------------------------------------------------
    total drift:                                0.013815      0.000424     -0.000152
```

The levels, in eV, are:

```
on the mesh  k = 0.4286 0.4286 0.0000  highest filled 1.8032  lowest empty 2.3062
on the mesh  k = -0.4286 0.4286 0.0000  highest filled 1.7638  lowest empty 2.2204
```

The gap is 2.2204 − 1.8032 = 0.4172 eV.

The stress that the unstrained cell keeps does work on any strain, which would favour one sign. So the strain energy is the energy less V₀ σ₀:ε, where ε is the whole strain of the relaxed cell. Together, the points are:

| misfit (%) | energy (meV/atom) | strain energy (meV/atom) | from the elastic tensor (meV/atom) | mean tension in the plane (GPa) | strain along the normal (%) | space group | gap (eV) |
| --- | --- | --- | --- | --- | --- | --- | --- |
| -2.0 | 7.46 | 7.43 | 6.80 | -2.927 | 1.35 | P1 | 0.561 |
| 0.0 | 0.00 | 0.00 | 0.00 | 0.000 | 0.00 | P1 | 0.467 |
| 2.0 | 6.53 | 6.57 | 6.80 | 2.399 | -1.15 | P1 | 0.417 |

The elastic tensor gives this plane a biaxial modulus M of 128.5 GPa, an energy of M e² per volume, and a strain along the normal of -0.73 e. The strain energies depart from that as the response stops being linear.

A strain can split a band edge or change which band it is, so the gap's slope is given for each side, from the unstrained point and the nearest other. For each 1% by which the misfit rises it is -47 meV when squeezed and -25 meV when stretched.

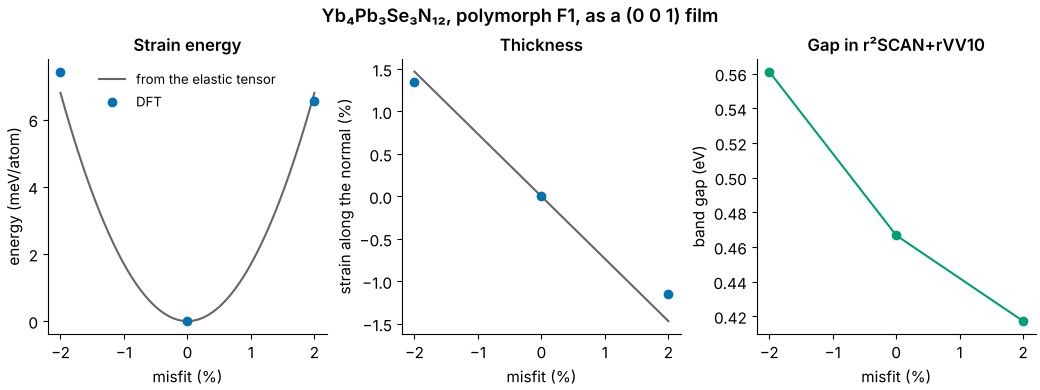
The strain energy of polymorph F1 when its (0 0 1) plane is stretched or squeezed equally in all directions (left), and its strain along the normal (middle) and its gap in DFT (right). The grey lines are what the elastic tensor predicts.

This structure is barely a minimum, if it is one, since its atoms slid towards a lower structure under a small strain for the elastic constants.

The 4f shell of Yb is in the core here, and was in the valence in the polymorph's first relaxation, and this cell is 1.2% smaller in volume than that one. No error bar covers that change, and any gap of these cells has no 4f levels, so it isn't comparable with that relaxation's.

### Runs that are left out

The relaxation at 4 GPa is left out, since its atoms were still moving when it stopped, with a force of 263 meV/Å. Its last point was:

```
DAV:   7    -0.960710854526E+03    0.21699E-05   -0.14761E-05 27790   0.139E-02
   1 F= -.96071085E+03 E0= -.96071085E+03  d E =0.000000E+00
  in kB      37.92330    38.06277    38.30053    -0.28380     0.00525     0.00819
```

The last point's cell, positions and forces are:

```
  volume of cell :      782.49
      direct lattice vectors                 reciprocal lattice vectors
     6.004671889  0.013660372 -0.000964674     0.166625088 -0.038744917 -0.000296936
     1.361073278  5.853334481  0.006714553    -0.000392456  0.170959264 -0.021980834
     0.706124247  2.865997694 22.278123488     0.000007333 -0.000053204  0.044893696

 POSITION                                       TOTAL-FORCE (eV/Angst)
 -----------------------------------------------------------------------------------
      6.87939      6.63440     12.05390         0.184464      0.121245      0.030415
      6.64031      6.73998      8.61608         0.036858      0.075432     -0.008281
      1.56326      5.20798     18.57636        -0.000004      0.000236      0.001202
      3.87482      2.32804      2.52855        -0.000429      0.000304     -0.000630
      6.06122      5.92045     11.91361        -0.184317     -0.128123     -0.046295
      6.14876      3.73189     13.60017         0.003639      0.005940      0.020900
      3.17279      6.64276     13.65093         0.035615      0.018350     -0.010661
      6.16980      3.55117     10.25711        -0.034579     -0.005638     -0.010642
      2.28734      8.10939     19.75428         0.000119      0.000558      0.001367
      4.58279      5.21856      3.69978         0.000190      0.000016     -0.000823
      5.92055      5.98669      8.96070        -0.046151     -0.066477      0.007151
      5.18830      3.07227     10.35268         0.034260      0.003540      0.014125
      3.24435      4.52455     11.87051        -0.137839     -0.145133      0.009269
      3.22175      4.41221      8.89472        -0.165645     -0.195553     -0.038829
      5.29134      8.09184     18.58375         0.000363      0.000224      0.001156
      1.57858      5.23891      2.52922         0.002706      0.001525      0.001315
      2.41949      3.80986     11.98564         0.137416      0.148560     -0.004646
      4.04597      7.24314     13.36304        -0.034544     -0.017159      0.008386
      5.21156      3.20364     13.38286        -0.009631     -0.014873     -0.011080
      2.62082      1.43340     10.42973        -0.094463     -0.019629      0.001840
      4.58338      5.19828     19.74899         0.000934      0.001285     -0.000495
      0.85516      2.33529      3.70105         0.000331     -0.000283     -0.000462
      2.48488      3.63152      8.65846         0.174510      0.192760      0.038334
      2.99546      6.88295     10.17853         0.094308      0.017887     -0.006641
      3.70788      2.16661      5.99686         0.000303     -0.001664     -0.001705
      5.37940      8.24085     22.28082         0.000859      0.000465     -0.000225
      1.06967      2.39187     16.32731        -0.000255      0.002426      0.005572
      1.72550      5.36983      5.95184        -0.000287      0.002886      0.000443
      1.34773      4.99145     22.27787         0.000037     -0.000208     -0.000177
      4.41135      5.04672     16.27839         0.001669     -0.002412      0.001724
      5.04085      0.85437      3.70833         0.000317      0.000623      0.000768
      6.42224      6.64593     19.81768         0.000101      0.001551      0.000944
      2.03073      0.84418      2.51396         0.001250      0.000409     -0.001896
      3.41936      6.64283     18.54282         0.000031      0.000590      0.001212
      2.70988      3.76963      3.73734         0.000577      0.000252     -0.000311
      2.73874      3.71314     19.75989        -0.000091      0.002081      0.001849
      5.71210      3.77505      2.46177         0.000329      0.000206     -0.000698
      5.74879      3.72767     18.56466         0.000678      0.001132     -0.000820
      4.43233      5.29748     22.27543        -0.001070     -0.001278      0.003093
      1.53571      5.23604     16.16615        -0.001204     -0.001399      0.003744
      4.60770      5.18420      6.07378        -0.002690      0.000022     -0.000806
      2.32716      7.96931     22.28291         0.001268     -0.000557     -0.001629
      3.95805      2.21353     16.20065        -0.000028      0.001235     -0.001961
      0.82537      2.35507      6.11405         0.000092     -0.001353     -0.005096
 -----------------------------------------------------------------------------------
    total drift:                                0.008896      0.003967     -0.005663
```

### How far to trust it

These runs follow this polymorph alone, in its own cell and symmetry, so they would miss most transitions.

## Ideal strength of Yb4Pb3Se3N12, polymorph F1

The ideal strength is the highest stress that a perfect crystal bears before it gives way. A real one fails at its flaws far sooner, but the ideal strength sets the limit, and shows which bonds go first and whether shear or tension is the easier way to fail.

The runs' final points are from VASP's builds patched-r8, patched-r9 and patched-r10.

The values are for this polymorph's structure F1-1.

The settings and the unstrained structure are those of the elastic constants: VASP with plane waves up to 600 eV and r²SCAN+rVV10, in a cell of 44 atoms with a 7×7×2 k-mesh. There is no spin polarisation or spin–orbit coupling. The 4f electrons of Yb are frozen in the core, as in the trivalent ion, so any moment of theirs, its coupling to strain and any change of valence are left out. The polymorph's first relaxation had them in the valence. They are frozen here because, with them in the valence and a U on them, the electrons of another structure of this crystal, S42, did not settle within the cycles and time allowed. A load is applied in steps, each to the last one's relaxed cell. One strain is imposed, and the other five and the atoms relax until those stresses match the unstrained cell's, to forces under 10 meV/Å, or 20 after eight points. A relaxation starts from a guess in the open learned potential PET-OMat, where that stays near the start. That guess could break a bond too soon, so where the stress falls by over 3% straight after its highest, the step is done again without it. So only the first peak is found, which may be a slip or a change of structure rather than a fracture. The first pull is across the most widely spaced planes. The shear slides the most widely spaced planes along their shortest repeat, in one sense only. The cell keeps whatever symmetry the load leaves it, so a weaker way of failing that breaks that symmetry, or needs a larger cell, would be missed. The numbers of k-points and of points in the Fourier grids stay as they were, so along a stretch the k-mesh gets finer and the grids coarser.

For each point the listings have VASP's last cycle, its energy in eV and its stress, and then the largest force. The stress is in kbar, in the order xx, yy, zz, xy, yz, zx, and is positive in compression. In the tables it is multiplied by −0.1 and resolved on the load. It is the true stress, and the strain is the engineering one. Normal stresses first have the finite basis's offset taken off, which is 0.149 GPa, with tension positive, times the unstrained volume over the cell's own. The unstrained cell keeps a stress of -0.004 -0.004 0.008 -0.002 0.006 0.004 GPa, with tension positive and in the order xx, yy, zz, yz, xz, xy. Indices are the conventional cell's, and Cartesian directions refer to the frame that has x along a and y in the plane of a and b. The unstrained cell's last point was:

```
DAV:  14    -0.962087022457E+03   -0.25539E-08   -0.37105E-09 13935   0.310E-04
   1 F= -.96208702E+03 E0= -.96208702E+03  d E =0.000000E+00
  in kB      -1.45569    -1.45223    -1.56816    -0.03873     0.02196    -0.05581
```

Gaps are followed on the k-mesh alone, whose points are in the calculated cell's reciprocal vectors, so the true one may be smaller.

The levels, in eV, are:

```
on the mesh  k = 0.4286 0.4286 0.0000  highest filled 1.9477  lowest empty 2.5823
on the mesh  k = -0.4286 0.4286 0.0000  highest filled 1.9191  lowest empty 2.4144
```

The gap is 2.4144 − 1.9477 = 0.4667 eV.

### The pull along [0 −1 2]

In Cartesian axes the pull is along (0.00, 0.00, 1.00). Each step adds a strain of 4% to the last cell.

Step 1:

```
point 1
DAV:  12    -0.961711577282E+03    0.21386E-05   -0.23055E-06 20850   0.736E-03
   1 F= -.96171158E+03 E0= -.96171158E+03  d E =0.000000E+00
  in kB     -12.81489   -12.77666   -31.91734    -0.29330     0.10568    -0.07312
  largest force 433.1 meV/Å
point 2
DAV:  16    -0.961975375104E+03    0.15901E-05   -0.83245E-06 30570   0.927E-03
   1 F= -.96197538E+03 E0= -.96197538E+03  d E =0.000000E+00
  in kB      -0.89084    -0.98231   -10.38067     0.13497     0.09579     0.04330
  largest force 225.1 meV/Å
point 3
DAV:  12    -0.962005739108E+03    0.29810E-06   -0.88370E-06 28050   0.118E-02
   1 F= -.96200574E+03 E0= -.96200574E+03  d E =0.000000E+00
  in kB       0.75746     0.89515    -7.97523    -0.38289     0.02114    -0.04891
  largest force 270.4 meV/Å
point 4
DAV:  13    -0.962037856849E+03   -0.14511E-06   -0.56501E-06 24480   0.807E-03
   1 F= -.96203786E+03 E0= -.96203786E+03  d E =0.000000E+00
  in kB      -1.31821    -1.26400    -5.16421    -0.08854    -0.01907    -0.05415
  largest force 50.2 meV/Å
point 5
DAV:  11    -0.962045333123E+03   -0.15745E-05   -0.19571E-06 22005   0.763E-03
   1 F= -.96204533E+03 E0= -.96204533E+03  d E =0.000000E+00
  in kB      -1.82139    -1.79898    -4.69793    -0.02225     0.00364    -0.05120
  largest force 18.9 meV/Å
point 6
DAV:   9    -0.962046003198E+03   -0.73510E-06   -0.81925E-06 28395   0.107E-02
   1 F= -.96204600E+03 E0= -.96204600E+03  d E =0.000000E+00
  in kB      -1.46942    -1.47193    -4.68830    -0.03071     0.04039    -0.08033
  largest force 11.3 meV/Å
point 7
DAV:   8    -0.962046145838E+03    0.57044E-06   -0.35786E-06 22725   0.784E-03
   1 F= -.96204615E+03 E0= -.96204615E+03  d E =0.000000E+00
  in kB      -1.36081    -1.35949    -4.51424    -0.04108     0.02622    -0.05086
  largest force 6.5 meV/Å
```

The last point's cell, positions and forces are:

```
  volume of cell :      967.61
      direct lattice vectors                 reciprocal lattice vectors
     6.072096441 -0.002864687 -0.000542070     0.164669905 -0.037823416 -0.000192028
     1.360062588  5.921181429  0.010761297     0.000078049  0.168900572 -0.018313990
     0.701647614  2.918081445 26.914964453     0.000003285 -0.000068293  0.037161371

 POSITION                                       TOTAL-FORCE (eV/Angst)
 -----------------------------------------------------------------------------------
      7.02054      6.82298     14.76234         0.002774     -0.001159      0.001006
      6.97696      6.91860      9.59629         0.000116      0.000056      0.000567
      1.59265      5.25669     23.13765        -0.000341      0.000358     -0.001262
      3.89037      2.35690      2.57021        -0.000289      0.000595      0.002907
      5.94033      6.63272     14.73666        -0.002527      0.001198      0.000091
      6.04939      4.24842     17.32173         0.000544      0.000327      0.000305
      3.20079      6.24922     17.34354        -0.000177     -0.000684      0.000591
      6.00527      4.28912     12.14540        -0.001089      0.002095     -0.000697
      2.30951      8.19124     24.34781         0.000343     -0.000513     -0.002449
      4.60700      5.29145      3.78054         0.000317     -0.000573     -0.000824
      5.91882      6.62834      9.57167        -0.000099      0.000246     -0.001721
      5.55606      3.28883     12.18223         0.001233     -0.001907     -0.000718
      3.30169      3.87192     14.78000         0.002139     -0.001634      0.000948
      3.27961      3.92115      9.57907         0.000220      0.000140     -0.000309
      5.34866      8.17167     23.14219        -0.000146     -0.000408     -0.000154
      1.55941      5.31483      2.69255        -0.000189     -0.000107      0.000518
      2.22477      3.66602     14.74006        -0.001599      0.001714     -0.000054
      3.72214      7.21498     17.34707         0.000042     -0.000168     -0.000158
      5.58968      3.25214     17.34425        -0.000386     -0.000168      0.000531
      2.27940      1.33176     12.13720        -0.000472      0.002442     -0.001349
      4.64052      5.23309     24.22554        -0.000016     -0.000317     -0.000653
      0.85102      2.37633      3.77631         0.000046      0.000233     -0.001273
      2.20680      3.69013      9.56916        -0.000175     -0.000007     -0.000659
      3.21023      6.24356     12.17293         0.000687     -0.002082     -0.000468
      3.74808      2.21791      6.10301        -0.001430     -0.000729     -0.000852
      5.47140      8.35576     26.91607         0.000553      0.000639     -0.004063
      1.09196      2.40875     20.80427         0.001003      0.000777      0.000664
      1.73077      5.45594      6.14126         0.001510      0.000713      0.000005
      1.42565      5.11526     26.91822        -0.000168     -0.000457      0.000965
      4.46980      5.09083     20.77688        -0.001745     -0.000546      0.000002
      5.07620      0.88749      3.79801        -0.001241      0.001430      0.001570
      6.45129      6.66289     24.36067         0.000958      0.001840      0.001775
      1.99971      0.84045      2.60113         0.000974      0.001509     -0.000527
      3.45916      6.72273     23.09535        -0.001258      0.001572     -0.001004
      2.74051      3.82517      3.82308         0.000911     -0.001594      0.001685
      2.84037      3.78586     24.30614        -0.001224     -0.001374      0.001937
      5.82068      3.88172      2.55701        -0.001244     -0.001882     -0.000421
      5.83571      3.73634     23.10850         0.000992     -0.001458     -0.000892
      3.83695      2.43057      0.18018        -0.001029      0.000652      0.000444
      1.57816      5.27409     20.71310         0.000512      0.000204     -0.003300
      4.62286      5.27374      6.20461        -0.000237      0.000328      0.006502
      2.35847      8.12266     26.73834         0.001371     -0.001464     -0.001179
      5.36427      8.16232     20.71830         0.000138     -0.000058     -0.004072
      0.83577      2.38455      6.19983        -0.000302      0.000219      0.006044
 -----------------------------------------------------------------------------------
    total drift:                                0.002828     -0.003437     -0.000011
```

The levels, in eV, are:

```
on the mesh  k = 0.4286 0.4286 0.0000  highest filled 1.6759  lowest empty 2.3534
on the mesh  k = -0.4286 0.4286 0.0000  highest filled 1.6492  lowest empty 2.1894
```

The gap is 2.1894 − 1.6759 = 0.5135 eV.

Step 2:

```
point 1
DAV:  16    -0.961608998412E+03    0.34146E-07   -0.29907E-06 24405   0.613E-03
   1 F= -.96160900E+03 E0= -.96160900E+03  d E =0.000000E+00
  in kB     -12.06962   -12.01762   -32.78827    -0.34013     0.11948    -0.06899
  largest force 432.0 meV/Å
point 2
DAV:  17    -0.961879050008E+03   -0.31876E-07   -0.20761E-06 22815   0.648E-03
   1 F= -.96187905E+03 E0= -.96187905E+03  d E =0.000000E+00
  in kB      -0.93056    -0.99550   -13.02445     0.08062     0.22599     0.19401
  largest force 180.0 meV/Å
point 3
DAV:  13    -0.961916299640E+03   -0.52300E-06   -0.10376E-05 29100   0.978E-03
   1 F= -.96191630E+03 E0= -.96191630E+03  d E =0.000000E+00
  in kB       0.53882     0.66125    -9.26589    -0.27470     0.10839     0.04942
  largest force 234.6 meV/Å
point 4
DAV:  12    -0.961939558184E+03    0.64418E-06   -0.11802E-05 32235   0.106E-02
   1 F= -.96193956E+03 E0= -.96193956E+03  d E =0.000000E+00
  in kB      -1.54714    -1.44196    -6.24831    -0.14117     0.01791    -0.02112
  largest force 47.9 meV/Å
point 5
DAV:  14    -0.961939552179E+03    0.20688E-05   -0.21929E-06 24900   0.721E-03
   1 F= -.96193955E+03 E0= -.96193955E+03  d E =0.000000E+00
  in kB      -1.56913    -1.46457    -6.27577    -0.13970     0.01860    -0.02105
  largest force 47.1 meV/Å
point 6
DAV:  10    -0.961947686257E+03   -0.22075E-06   -0.39270E-06 25740   0.957E-03
   1 F= -.96194769E+03 E0= -.96194769E+03  d E =0.000000E+00
  in kB      -1.31255    -1.25694    -6.31907    -0.05339    -0.02859    -0.00690
  largest force 18.1 meV/Å
point 7
DAV:  11    -0.961951760598E+03   -0.18091E-05   -0.15049E-06 22680   0.650E-03
   1 F= -.96195176E+03 E0= -.96195176E+03  d E =0.000000E+00
  in kB      -1.26570    -1.32245    -6.15096     0.06874     0.00704    -0.04649
  largest force 17.0 meV/Å
point 8
DAV:  11    -0.961953552659E+03    0.82338E-06   -0.25495E-06 25830   0.713E-03
   1 F= -.96195355E+03 E0= -.96195355E+03  d E =0.000000E+00
  in kB      -1.30215    -1.33000    -5.52439    -0.05086     0.02309    -0.07216
  largest force 20.7 meV/Å
point 9
DAV:   9    -0.961954374588E+03   -0.12007E-05   -0.35944E-06 24810   0.823E-03
   1 F= -.96195437E+03 E0= -.96195437E+03  d E =0.000000E+00
  in kB      -1.36016    -1.36565    -5.49905    -0.08043     0.03527    -0.06940
  largest force 6.2 meV/Å
point 10
DAV:   9    -0.961954733685E+03   -0.68074E-07   -0.51819E-06 24810   0.979E-03
   1 F= -.96195473E+03 E0= -.96195473E+03  d E =0.000000E+00
  in kB      -1.42293    -1.41152    -5.27473    -0.07526     0.05199    -0.07714
  largest force 5.4 meV/Å
```

The last point's cell, positions and forces are:

```
  volume of cell :     1006.10
      direct lattice vectors                 reciprocal lattice vectors
     6.071633421 -0.002012502  0.003194605     0.164687940 -0.037852029 -0.000306404
     1.360795952  5.920526823  0.008908125     0.000065207  0.168915263 -0.017520926
     0.719317347  2.903055286 27.990373239    -0.000018817 -0.000049438  0.035732180

 POSITION                                       TOTAL-FORCE (eV/Angst)
 -----------------------------------------------------------------------------------
      7.03775      6.81490     15.46409        -0.002433     -0.002049      0.000283
      6.98661      6.90902      9.66974         0.000820      0.000305      0.001386
      1.60868      5.23638     24.20944        -0.000215      0.000131     -0.001166
      3.88663      2.35416      2.57156        -0.000251     -0.000032     -0.002086
      5.95578      6.63508     15.43618         0.002289      0.003112      0.000190
      6.06599      4.24818     18.33061        -0.000548      0.001055     -0.002494
      3.21924      6.24624     18.34773         0.000980     -0.000154     -0.000531
      6.01488      4.29393     12.53412        -0.004653     -0.002445     -0.001154
      2.32539      8.17118     25.41893        -0.000133     -0.000388      0.001141
      4.60300      5.28895      3.78097         0.000155     -0.000399      0.000428
      5.92600      6.62866      9.63947        -0.001386     -0.000634      0.002179
      5.57804      3.28827     12.57423         0.004497      0.002554      0.000644
      3.31890      3.86207     15.47009        -0.001294     -0.002811      0.000466
      3.28381      3.91562      9.64733         0.000222      0.000241      0.001766
      5.36483      8.15185     24.21480        -0.000219      0.000180     -0.000922
      1.55634      5.31117      2.69222        -0.000248      0.000334      0.000319
      2.23978      3.66815     15.42958         0.001323      0.003485      0.001015
      3.73449      7.21524     18.34952        -0.000375     -0.000368     -0.001604
      5.60981      3.25043     18.35789         0.000270     -0.000507     -0.001499
      2.29229      1.34411     12.52782        -0.003471     -0.002717     -0.001627
      4.65549      5.21401     25.29858         0.000294     -0.000444     -0.001835
      0.84687      2.37336      3.77582         0.000238     -0.000175      0.000436
      2.21039      3.68759      9.63658        -0.000092      0.000122      0.002448
      3.23402      6.25110     12.56703         0.003689      0.001303      0.001506
      3.74180      2.21652      6.10740         0.000104     -0.000280      0.000100
      5.48986      8.33647     27.98923        -0.001627     -0.001277     -0.000030
      1.10906      2.38836     21.87439         0.000251      0.000339     -0.000229
      1.72676      5.45496      6.14364        -0.000200     -0.000643      0.000069
      1.44115      5.09341     27.99158         0.001661      0.001376      0.000283
      4.48563      5.06976     21.84677         0.000092      0.000629     -0.000006
      5.07120      0.88589      3.80184         0.000545     -0.000839      0.001227
      6.46588      6.64385     25.43543        -0.000078      0.000283     -0.002099
      1.99532      0.83734      2.60119        -0.000263     -0.000328      0.002348
      3.47511      6.70294     24.16620         0.001150     -0.001230      0.001574
      2.73681      3.82227      3.82442        -0.001160      0.001253     -0.001296
      2.85568      3.76725     25.38032         0.000014      0.000297     -0.002047
      5.81777      3.87947      2.55837        -0.000259     -0.000596      0.002225
      5.85135      3.71689     24.18285        -0.000434      0.000839     -0.001058
      3.83518      2.42640      0.18216         0.000026     -0.000317      0.000131
      1.59528      5.25311     21.78369        -0.000398      0.000505      0.000481
      4.61753      5.27256      6.20699         0.000712     -0.000264     -0.000377
      2.37616      8.10035     27.80843         0.000308      0.000420     -0.000285
      5.38227      8.14148     21.78951        -0.000160     -0.000219      0.000432
      0.82962      2.38345      6.20089         0.000257      0.000351     -0.000730
 -----------------------------------------------------------------------------------
    total drift:                               -0.006368     -0.004315      0.007313
```

The levels, in eV, are:

```
on the mesh  k = 0.4286 0.4286 0.0000  highest filled 1.4333  lowest empty 2.1185
on the mesh  k = -0.4286 0.4286 0.0000  highest filled 1.4066  lowest empty 1.9542
```

The gap is 1.9542 − 1.4333 = 0.5209 eV.

Step 3:

```
point 1
DAV:  16    -0.961498326537E+03   -0.14270E-05   -0.15202E-06 22305   0.564E-03
   1 F= -.96149833E+03 E0= -.96149833E+03  d E =0.000000E+00
  in kB     -11.64549   -11.56720   -32.07394    -0.38230     0.13237    -0.08375
  largest force 437.4 meV/Å
point 2
DAV:  17    -0.961775002824E+03    0.24454E-07   -0.18501E-06 23595   0.767E-03
   1 F= -.96177500E+03 E0= -.96177500E+03  d E =0.000000E+00
  in kB      -0.89131    -0.96021   -12.57799     0.09604     0.17985     0.10880
  largest force 184.8 meV/Å
point 3
DAV:  13    -0.961811168403E+03   -0.19205E-05   -0.10618E-05 29730   0.965E-03
   1 F= -.96181117E+03 E0= -.96181117E+03  d E =0.000000E+00
  in kB       0.46269     0.55069    -9.11435    -0.25795     0.07665    -0.00872
  largest force 231.5 meV/Å
point 4
DAV:  11    -0.961828489086E+03    0.10635E-05   -0.12473E-05 33645   0.186E-02
   1 F= -.96182849E+03 E0= -.96182849E+03  d E =0.000000E+00
  in kB      -1.47123    -1.39180    -6.48629    -0.11416     0.03342    -0.02913
  largest force 50.6 meV/Å
point 5
DAV:  17    -0.961828482915E+03   -0.14599E-05   -0.18642E-06 19005   0.502E-03
   1 F= -.96182848E+03 E0= -.96182848E+03  d E =0.000000E+00
  in kB      -1.52962    -1.45417    -6.51888    -0.10756     0.03340    -0.02861
  largest force 49.7 meV/Å
point 6
DAV:  10    -0.961830418202E+03    0.69763E-06   -0.14847E-06 21525   0.784E-03
   1 F= -.96183042E+03 E0= -.96183042E+03  d E =0.000000E+00
  in kB      -1.46512    -1.28359    -6.55448    -0.36122    -0.01066     0.00485
  largest force 46.7 meV/Å
point 7
DAV:  12    -0.961827233498E+03   -0.13227E-05   -0.35032E-06 23145   0.774E-03
   1 F= -.96182723E+03 E0= -.96182723E+03  d E =0.000000E+00
  in kB      -0.74115    -1.05350    -6.26325     0.66379    -0.04662     0.02260
  largest force 79.4 meV/Å
point 8
DAV:  12    -0.961833409460E+03   -0.12321E-05   -0.28460E-06 20040   0.797E-03
   1 F= -.96183341E+03 E0= -.96183341E+03  d E =0.000000E+00
  in kB      -1.35299    -1.35002    -6.49115    -0.01876     0.01065    -0.02898
  largest force 16.9 meV/Å
point 9
DAV:   8    -0.961835194467E+03    0.11809E-05   -0.79737E-06 28470   0.111E-02
   1 F= -.96183519E+03 E0= -.96183519E+03  d E =0.000000E+00
  in kB      -1.30195    -1.34618    -6.36369     0.02446     0.00290    -0.04038
  largest force 21.5 meV/Å
point 10
DAV:  10    -0.961837163111E+03   -0.43145E-06   -0.18022E-06 21840   0.702E-03
   1 F= -.96183716E+03 E0= -.96183716E+03  d E =0.000000E+00
  in kB      -1.25700    -1.36536    -6.19394     0.06293     0.01124    -0.04631
  largest force 42.4 meV/Å
point 11
DAV:  12    -0.961838208014E+03    0.43765E-06   -0.56641E-07 16560   0.508E-03
   1 F= -.96183821E+03 E0= -.96183821E+03  d E =0.000000E+00
  in kB      -1.31438    -1.44746    -6.08118    -0.03137     0.03687    -0.07534
  largest force 74.3 meV/Å
point 12
DAV:   9    -0.961842349277E+03    0.15205E-06   -0.19111E-05 27480   0.143E-02
   1 F= -.96184235E+03 E0= -.96184235E+03  d E =0.000000E+00
  in kB      -1.40038    -1.59156    -5.77386    -0.18808     0.07617    -0.10545
  largest force 138.6 meV/Å
point 13
DAV:  12    -0.961846232807E+03   -0.16330E-05   -0.92374E-07 19260   0.627E-03
   1 F= -.96184623E+03 E0= -.96184623E+03  d E =0.000000E+00
  in kB      -1.56072    -1.74701    -5.05839    -0.25448     0.10948    -0.09966
  largest force 145.1 meV/Å
point 14
DAV:  12    -0.961847132746E+03    0.11150E-05   -0.10375E-06 18960   0.689E-03
   1 F= -.96184713E+03 E0= -.96184713E+03  d E =0.000000E+00
  in kB      -1.40515    -1.10983    -4.32827    -0.00944     0.03720    -0.12116
  largest force 164.7 meV/Å
point 15
DAV:  12    -0.961850086579E+03   -0.18717E-05   -0.51204E-07 17400   0.456E-03
   1 F= -.96185009E+03 E0= -.96185009E+03  d E =0.000000E+00
  in kB      -1.07113    -0.75699    -4.70100     0.26298    -0.02113    -0.05605
  largest force 255.7 meV/Å
point 16
DAV:   9    -0.961851420576E+03   -0.14212E-05   -0.64406E-06 26280   0.988E-03
   1 F= -.96185142E+03 E0= -.96185142E+03  d E =0.000000E+00
  in kB      -1.37682    -1.53282    -4.84374    -0.12114     0.07100    -0.02933
  largest force 142.6 meV/Å
point 17
DAV:   9    -0.961852282167E+03    0.32732E-06   -0.18636E-05 27540   0.131E-02
   1 F= -.96185228E+03 E0= -.96185228E+03  d E =0.000000E+00
  in kB      -1.50164    -1.63457    -4.67246    -0.16136     0.05502    -0.06682
  largest force 129.8 meV/Å
point 18
DAV:  10    -0.961852436404E+03   -0.20542E-05   -0.88913E-07 19350   0.525E-03
   1 F= -.96185244E+03 E0= -.96185244E+03  d E =0.000000E+00
  in kB      -1.30481    -1.23679    -4.76515     0.04952     0.00171    -0.06039
  largest force 70.4 meV/Å
point 19
DAV:   9    -0.961852963879E+03   -0.89336E-06   -0.24565E-06 24480   0.761E-03
   1 F= -.96185296E+03 E0= -.96185296E+03  d E =0.000000E+00
  in kB      -1.23151    -1.18846    -4.70175     0.04742     0.03299    -0.05952
  largest force 64.9 meV/Å
point 20
DAV:  11    -0.961852866464E+03   -0.15223E-05   -0.61856E-07 17265   0.495E-03
   1 F= -.96185287E+03 E0= -.96185287E+03  d E =0.000000E+00
  in kB      -1.24354    -1.22424    -4.80135     0.00321     0.03005    -0.06973
  largest force 35.2 meV/Å
point 21
DAV:  10    -0.961852961668E+03    0.37309E-06   -0.13109E-06 18960   0.522E-03
   1 F= -.96185296E+03 E0= -.96185296E+03  d E =0.000000E+00
  in kB      -1.23299    -1.18368    -4.70054     0.04632     0.01959    -0.05332
  largest force 64.9 meV/Å
```

The last point's cell, positions and forces are:

```
  volume of cell :     1046.73
      direct lattice vectors                 reciprocal lattice vectors
     6.072655599 -0.003036940  0.016340587     0.164655355 -0.037816120 -0.000618569
     1.360056405  5.921555005  0.016707057     0.000130146  0.168892568 -0.016976898
     0.781354714  2.925879067 29.113736338    -0.000092490 -0.000075695  0.034358137

 POSITION                                       TOTAL-FORCE (eV/Angst)
 -----------------------------------------------------------------------------------
      7.07896      6.83663     16.04081         0.005584      0.001783      0.000053
      5.62408      0.97624      9.73068         0.032861      0.010402     -0.004798
      1.67974      5.26081     25.33299         0.000135     -0.000445      0.001323
      3.87943      2.35274      2.57901         0.000294      0.000465      0.000004
      5.99304      6.68217     16.02119        -0.005280     -0.000556     -0.000498
      6.11339      4.24347     19.40497         0.027141      0.058087     -0.002043
      3.29881      6.23554     19.49291        -0.018279     -0.029349     -0.004033
      6.03197      4.32064     13.10391         0.001997      0.004181      0.003356
      2.39297      8.19540     26.54656        -0.000106     -0.000687     -0.000094
      4.59326      5.28710      3.79178        -0.000037      0.000520     -0.000143
      5.92071      6.64113      9.66351        -0.036539     -0.010346      0.001017
      5.63405      3.29918     13.14631        -0.001051     -0.004067      0.000314
      3.36219      3.88009     16.02279         0.006501      0.001489     -0.000295
      3.27529      3.90732      9.68937         0.000447      0.001103     -0.004327
      5.43559      8.17643     25.34922        -0.000003     -0.000738      0.000879
      1.54821      5.31099      2.69830         0.000159      0.000066     -0.001018
      2.27704      3.71953     16.01114        -0.006032     -0.000456     -0.001231
      3.78286      7.21954     19.45691         0.018300      0.029011      0.001815
      5.67931      3.24185     19.51295        -0.027204     -0.058943      0.001231
      2.31189      1.36285     13.09535         0.002590      0.004512      0.002086
      4.72479      5.23684     26.42814        -0.000019     -0.000220      0.001509
      0.83670      2.37169      3.77635         0.000044      0.000190     -0.000327
      2.19805      3.69844      9.67730        -0.001207     -0.000452     -0.003600
      3.28126      6.25999     13.15021        -0.001738     -0.003693     -0.000653
      3.72704      2.21192      6.11340         0.001122      0.000309      0.003167
      5.54821      8.36055     29.12393        -0.000403     -0.000718      0.000007
      1.18442      2.41311     22.99574         0.002119      0.002352      0.000888
      1.71176      5.45162      6.14923        -0.000813     -0.000129      0.002178
      1.50103      5.11902     29.11528         0.000524      0.000839      0.000319
      4.56391      5.09673     22.97790        -0.001924     -0.002948     -0.000372
      5.06183      0.88307      3.81054         0.000139      0.000048      0.000629
      6.53448      6.66626     26.57023         0.000135     -0.000183      0.000937
      1.98798      0.83577      2.60390         0.000238     -0.000117      0.000353
      3.54623      6.72736     25.29610        -0.000208     -0.000018     -0.000128
      2.72681      3.82064      3.83020         0.000198     -0.000055      0.000751
      2.92507      3.79008     26.50505        -0.000195     -0.000025      0.001117
      5.81129      3.87834      2.57142         0.000260      0.000048      0.000563
      5.92328      3.74029     25.31447         0.000068     -0.000213      0.000479
      3.83274      2.42720      0.19064         0.000556     -0.000469     -0.000584
      1.67261      5.27928     22.90878        -0.001554     -0.002499     -0.002298
      4.60287      5.26823      6.21785         0.000327      0.002114      0.000962
      2.43490      8.12684     28.93511        -0.000517      0.000563      0.001723
      5.45824      8.16797     22.92498        -0.001194      0.001490     -0.003068
      0.81441      2.37963      6.20032         0.002563     -0.002243      0.001850
 -----------------------------------------------------------------------------------
    total drift:                               -0.003918     -0.007120     -0.006085
```

The levels, in eV, are:

```
on the mesh  k = 0.4286 0.4286 0.0000  highest filled 1.2005  lowest empty 1.8864
on the mesh  k = -0.4286 0.4286 0.0000  highest filled 1.1739  lowest empty 1.7243
```

The gap is 1.7243 − 1.2005 = 0.5238 eV.

The table follows the longest of each kind of bond that the unstrained crystal has, which are the contacts within 1.2 times an atom's nearest distance and under 1 Å longer than the sum of the covalent radii, or else under 1.1 times that sum, counting only a cation's distances to anions. Together, the steps are:

| strain (%) | stress (GPa) | energy (meV/atom) | volume (Å³/atom) | space group | gap on the mesh (eV) | longest Pb–N (Å) | longest Yb–N (Å) |
| --- | --- | --- | --- | --- | --- | --- | --- |
| 0.00 | 0.008 | 0.00 | 21.180 | P1 | 0.467 | 2.844 | 2.457 |
| 4.00 | 0.308 | 0.93 | 21.991 | P1 | 0.513 | 2.874 | 2.460 |
| 8.16 | 0.389 | 3.01 | 22.866 | P1 | 0.521 | 2.878 | 2.461 |
| 12.49 | 0.337 | 5.32 | 23.789 | P1 | 0.524 | 2.881 | 2.462 |

At step 3 the atoms were still moving when the relaxation stopped, with a force of 65 meV/Å, so that row is no relaxed state. In the relaxed steps the other five stresses stay within 0.008 GPa of the unstrained cell's. The first step's rise in stress over its strain is 7.5 GPa, where the elastic tensor, calculated separately, gives 10.2 for a very small one. The work of a step is the mean of stress times volume at its two ends, times its logarithmic strain, summed over the components. Up to step 2 that comes to 2.8 meV per atom, against a rise in energy of 3.0.

The stress was at its highest in the last relaxed step, and the next step did not settle, so that stress, 0.39 GPa at a strain of 8.2%, is only a lower bound on this path's strength.

### The shear on (0 0 1) along [−1 0 0]

In Cartesian axes the plane's normal is (0.00, 0.00, 1.00), and the side that it faces slides along (1.00, 0.00, 0.00). Each step adds a strain of 5.3% to the last cell.

Step 1:

```
point 1
DAV:  14    -0.961814304611E+03    0.21686E-05   -0.23899E-06 24150   0.761E-03
   1 F= -.96181430E+03 E0= -.96181430E+03  d E =0.000000E+00
  in kB      -2.59571    -0.70842    -0.83046    -0.67979    -0.70058   -17.50964
  largest force 540.3 meV/Å
point 2
DAV:  11    -0.962033562377E+03   -0.20163E-06   -0.92840E-06 29295   0.126E-02
   1 F= -.96203356E+03 E0= -.96203356E+03  d E =0.000000E+00
  in kB      -1.06747    -0.80283    -0.90623    -0.24112     0.02173    -3.83083
  largest force 64.9 meV/Å
point 3
DAV:  33    -0.962045502195E+03    0.64016E-05   -0.61933E-05 32250   0.357E-02
   1 F= -.96204550E+03 E0= -.96204550E+03  d E =0.000000E+00
  in kB      -1.20792    -1.74342    -1.48864    -0.13435    -0.17625    -2.19402
  largest force 94.4 meV/Å
point 4
DAV:  14    -0.962045483436E+03    0.16874E-05   -0.23174E-06 23520   0.733E-03
   1 F= -.96204548E+03 E0= -.96204548E+03  d E =0.000000E+00
  in kB      -1.32375    -1.85468    -1.68155    -0.14458    -0.17398    -2.19911
  largest force 92.1 meV/Å
point 5
DAV:  12    -0.962042931037E+03    0.27851E-06   -0.88725E-07 16605   0.648E-03
   1 F= -.96204293E+03 E0= -.96204293E+03  d E =0.000000E+00
  in kB      -1.62237    -1.71922    -1.55638     0.07174     0.24688    -2.12774
  largest force 160.0 meV/Å
point 6
DAV:  10    -0.962054695743E+03   -0.17055E-05   -0.24161E-06 21735   0.931E-03
   1 F= -.96205470E+03 E0= -.96205470E+03  d E =0.000000E+00
  in kB      -1.47622    -1.41934    -1.41620     0.08147     0.13892    -2.33934
  largest force 38.8 meV/Å
point 7
DAV:  10    -0.962057954268E+03    0.17726E-06   -0.34612E-06 20325   0.934E-03
   1 F= -.96205795E+03 E0= -.96205795E+03  d E =0.000000E+00
  in kB      -1.60558    -1.41665    -1.50742    -0.02508     0.20655    -1.95024
  largest force 30.8 meV/Å
point 8
DAV:   9    -0.962059013522E+03   -0.28145E-06   -0.44250E-06 21900   0.793E-03
   1 F= -.96205901E+03 E0= -.96205901E+03  d E =0.000000E+00
  in kB      -1.51071    -1.34847    -1.43168    -0.05538     0.13066    -1.84519
  largest force 31.7 meV/Å
point 9
DAV:  14    -0.962059016774E+03    0.17700E-05   -0.21962E-06 23880   0.764E-03
   1 F= -.96205902E+03 E0= -.96205902E+03  d E =0.000000E+00
  in kB      -1.55987    -1.39624    -1.53073    -0.05613     0.14497    -1.84667
  largest force 33.8 meV/Å
point 10
DAV:   8    -0.962059318349E+03    0.46997E-06   -0.15592E-05 34275   0.171E-02
   1 F= -.96205932E+03 E0= -.96205932E+03  d E =0.000000E+00
  in kB      -1.44536    -1.39654    -1.53946    -0.02980     0.06512    -1.80737
  largest force 20.8 meV/Å
point 11
DAV:   8    -0.962060234133E+03    0.17073E-07   -0.18395E-05 32865   0.156E-02
   1 F= -.96206023E+03 E0= -.96206023E+03  d E =0.000000E+00
  in kB      -1.46097    -1.55502    -1.57477    -0.01691     0.02879    -1.70786
  largest force 15.5 meV/Å
```

The last point's cell, positions and forces are:

```
  volume of cell :      936.26
      direct lattice vectors                 reciprocal lattice vectors
     6.075770577 -0.004656425 -0.002263378     0.164556006 -0.037702814 -0.008792073
     1.359144916  5.926379869  0.024369527     0.000122143  0.168788705 -0.019368234
     2.073101289  2.983000441 26.009082271     0.000014206 -0.000161430  0.038465490

 POSITION                                       TOTAL-FORCE (eV/Angst)
 -----------------------------------------------------------------------------------
      7.78485      6.85715     14.23583         0.006498      0.000782      0.013992
      7.42247      6.95050      9.49762        -0.000266     -0.000155      0.002949
      2.89710      5.37893     22.24936         0.001342      0.000033     -0.000496
      3.94404      2.30703      2.57279        -0.002870      0.000234     -0.000382
      6.70750      6.66772     14.15266        -0.006267     -0.000244     -0.013616
      6.99324      4.27962     16.52862        -0.001067     -0.002664      0.002142
      4.13005      6.28979     16.58009         0.001946      0.003164      0.001646
      6.63188      4.32385     11.81304        -0.000554     -0.000137      0.004673
      3.61596      8.31248     23.45765         0.002082     -0.000809     -0.000843
      4.66262      5.24032      3.78130        -0.001557      0.000163     -0.000515
      6.36608      6.65482      9.46240         0.000176     -0.001676     -0.003213
      6.18580      3.32205     11.84402        -0.000171     -0.000242     -0.004427
      4.08653      3.91095     14.24507         0.006778      0.002152      0.013745
      3.76167      3.94505      9.47370         0.000760      0.000784      0.004955
      6.65590      8.29472     22.25969         0.000154      0.000939     -0.000942
      1.61233      5.26591      2.68692         0.000279     -0.004798     -0.001721
      3.01362      3.70505     14.14535        -0.006702     -0.001445     -0.013171
      4.65319      7.25460     16.56354        -0.002076     -0.001414     -0.002067
      6.53580      3.28220     16.55275         0.001560      0.003735     -0.001126
      2.88688      1.35666     11.79879        -0.000996      0.000102      0.004794
      5.94787      5.35250     23.34411         0.001431      0.005937      0.000968
      0.90368      2.32443      3.77153        -0.001583     -0.001047     -0.000164
      2.68975      3.71165      9.43942        -0.001655     -0.001505     -0.004866
      3.82148      6.27163     11.84234         0.000294     -0.000708     -0.004741
      3.80740      2.15191      6.09231         0.000843      0.000982     -0.001318
      4.75053      5.44768      0.02120        -0.001530     -0.003256     -0.003715
      2.39122      2.53998     19.91368         0.000079     -0.000177      0.001047
      1.78874      5.39392      6.13259        -0.000079     -0.000547     -0.000069
      2.79189      5.19317     26.00821         0.000892     -0.000149      0.001305
      5.77041      5.22360     19.89761        -0.000340      0.000443     -0.000433
      5.13530      0.82929      3.78408         0.001851     -0.000752      0.001832
      7.76411      6.78984     23.47128         0.004065     -0.000984      0.000972
      2.06280      0.78446      2.59713        -0.002319      0.000722     -0.001654
      4.76742      6.84579     22.21081        -0.001608      0.000799     -0.001059
      2.79235      3.77261      3.82070         0.001854     -0.000200      0.001537
      4.13990      3.90624     23.40952         0.001897     -0.000698      0.002089
      5.87239      3.82213      2.55715        -0.003741      0.001363      0.000057
      7.14199      3.85789     22.21928        -0.001207      0.000586     -0.001170
      3.83425      2.43635      0.17477         0.001831     -0.000698      0.002882
      2.87341      5.40367     19.83002        -0.000995     -0.002860     -0.000631
      4.68706      5.21682      6.19989         0.000743      0.002994      0.001068
      3.70771      8.20416     25.85653        -0.000427      0.001495     -0.000266
      5.30331      2.36905     19.81532        -0.001994     -0.000942     -0.000166
      0.89598      2.32357      6.19208         0.002647      0.000696      0.000117
 -----------------------------------------------------------------------------------
    total drift:                               -0.003406     -0.000360      0.003066
```

The levels, in eV, are:

```
on the mesh  k = 0.4286 0.4286 0.0000  highest filled 1.9125  lowest empty 2.5475
on the mesh  k = -0.4286 0.4286 0.0000  highest filled 1.8842  lowest empty 2.3787
```

The gap is 2.3787 − 1.9125 = 0.4662 eV.

Step 2:

```
point 1
DAV:  14    -0.961733738122E+03    0.21280E-05   -0.22679E-06 23715   0.770E-03
   1 F= -.96173374E+03 E0= -.96173374E+03  d E =0.000000E+00
  in kB      -4.83327    -0.76325    -0.38670    -1.10252    -0.80395   -19.22395
  largest force 801.4 meV/Å
point 2
DAV:  12    -0.961965589916E+03   -0.12859E-05   -0.46233E-06 24105   0.947E-03
   1 F= -.96196559E+03 E0= -.96196559E+03  d E =0.000000E+00
  in kB      -1.29540    -0.97259    -0.68025    -0.23719    -0.22194    -5.42029
  largest force 84.1 meV/Å
point 3
DAV:  12    -0.961985852773E+03    0.17463E-05   -0.48892E-06 28125   0.899E-03
   1 F= -.96198585E+03 E0= -.96198585E+03  d E =0.000000E+00
  in kB      -1.72379    -1.46660    -1.35389    -0.16836     0.10082    -3.34936
  largest force 72.9 meV/Å
point 4
DAV:  11    -0.961992891483E+03    0.10281E-06   -0.20446E-05 33780   0.142E-02
   1 F= -.96199289E+03 E0= -.96199289E+03  d E =0.000000E+00
  in kB      -2.03815    -1.66254    -1.55423    -0.06439     0.28053    -2.56000
  largest force 133.1 meV/Å
point 5
DAV:  14    -0.961995514705E+03    0.13037E-05   -0.19734E-06 22215   0.740E-03
   1 F= -.96199551E+03 E0= -.96199551E+03  d E =0.000000E+00
  in kB      -1.88217    -1.51591    -1.65098    -0.10245     0.09481    -2.33143
  largest force 109.6 meV/Å
point 6
DAV:  12    -0.961992818983E+03    0.56540E-06   -0.94968E-06 32670   0.137E-02
   1 F= -.96199282E+03 E0= -.96199282E+03  d E =0.000000E+00
  in kB      -1.85554    -1.20788    -1.21577    -0.33475    -0.09506    -1.68773
  largest force 176.8 meV/Å
point 7
DAV:  12    -0.961997130123E+03   -0.48772E-06   -0.15358E-06 19950   0.837E-03
   1 F= -.96199713E+03 E0= -.96199713E+03  d E =0.000000E+00
  in kB      -1.37480    -1.43997    -1.66617    -0.02152     0.02686    -2.24760
  largest force 29.4 meV/Å
point 8
DAV:  10    -0.961997893899E+03    0.72937E-06   -0.29106E-06 22320   0.858E-03
   1 F= -.96199789E+03 E0= -.96199789E+03  d E =0.000000E+00
  in kB      -1.97810    -1.51088    -1.64429    -0.19969    -0.05602    -2.27930
  largest force 156.8 meV/Å
point 9
DAV:   9    -0.961998526727E+03    0.27409E-07   -0.15181E-05 29175   0.155E-02
   1 F= -.96199853E+03 E0= -.96199853E+03  d E =0.000000E+00
  in kB      -1.68928    -1.59733    -1.59232    -0.19990    -0.07189    -2.16565
  largest force 72.7 meV/Å
point 10
DAV:   9    -0.961999043513E+03   -0.96047E-06   -0.42814E-06 22575   0.800E-03
   1 F= -.96199904E+03 E0= -.96199904E+03  d E =0.000000E+00
  in kB      -1.67597    -1.54478    -1.56791    -0.12328    -0.02195    -2.20304
  largest force 84.2 meV/Å
point 11
DAV:   9    -0.961999548336E+03   -0.58207E-06   -0.38600E-06 21375   0.848E-03
   1 F= -.96199955E+03 E0= -.96199955E+03  d E =0.000000E+00
  in kB      -1.69695    -1.44523    -1.42769    -0.07983     0.04268    -2.22564
  largest force 120.5 meV/Å
point 12
DAV:   8    -0.961999843927E+03   -0.43368E-06   -0.13509E-05 30690   0.163E-02
   1 F= -.96199984E+03 E0= -.96199984E+03  d E =0.000000E+00
  in kB      -1.34903    -1.42454    -1.40711    -0.01603     0.09911    -2.16564
  largest force 41.6 meV/Å
point 13
DAV:   9    -0.962000156202E+03   -0.52402E-06   -0.24488E-06 19275   0.972E-03
   1 F= -.96200016E+03 E0= -.96200016E+03  d E =0.000000E+00
  in kB      -1.63840    -1.54643    -1.47740    -0.13628     0.08048    -2.17512
  largest force 74.2 meV/Å
point 14
DAV:   9    -0.962000132924E+03   -0.55545E-06   -0.19707E-05 26940   0.159E-02
   1 F= -.96200013E+03 E0= -.96200013E+03  d E =0.000000E+00
  in kB      -2.39039    -2.02592    -1.83202    -0.40390     0.04634    -2.35372
  largest force 251.6 meV/Å
point 15
DAV:   9    -0.962000498362E+03    0.65364E-07   -0.30073E-06 19575   0.785E-03
   1 F= -.96200050E+03 E0= -.96200050E+03  d E =0.000000E+00
  in kB      -1.61142    -1.57025    -1.72173    -0.13186    -0.00557    -2.19420
  largest force 29.9 meV/Å
point 16
DAV:  14    -0.962000501011E+03    0.20335E-05   -0.24903E-06 24615   0.772E-03
   1 F= -.96200050E+03 E0= -.96200050E+03  d E =0.000000E+00
  in kB      -1.62938    -1.58738    -1.78854    -0.13135     0.00543    -2.19698
  largest force 29.1 meV/Å
point 17
DAV:   9    -0.962000740484E+03    0.53304E-06   -0.19542E-06 16965   0.827E-03
   1 F= -.96200074E+03 E0= -.96200074E+03  d E =0.000000E+00
  in kB      -1.48670    -1.49359    -1.61266    -0.03696     0.03346    -2.19051
  largest force 4.9 meV/Å
```

The last point's cell, positions and forces are:

```
  volume of cell :      947.44
      direct lattice vectors                 reciprocal lattice vectors
     6.074393289 -0.003144556 -0.002259035     0.164599544 -0.037704780 -0.017295566
     1.361060719  5.925860074  0.034501512     0.000080190  0.168846454 -0.019407952
     3.460129419  3.025333582 26.334274053     0.000014015 -0.000224446  0.037997270

 POSITION                                       TOTAL-FORCE (eV/Angst)
 -----------------------------------------------------------------------------------
      8.59064      6.88897     14.52267         0.003807     -0.001303      0.002747
      7.97699      6.87986      9.62208        -0.000547     -0.000293     -0.002574
      4.24869      5.44427     22.57891        -0.000258      0.000004      0.003096
      3.92539      2.30123      2.57539         0.000113     -0.000175      0.002019
      7.54123      6.73037     14.24461        -0.002257      0.001048     -0.001858
      8.00329      4.31928     16.73403        -0.000681     -0.002628      0.001917
      5.18825      6.31628     16.88774         0.002698      0.002840      0.001845
      7.24468      4.30876     11.98327         0.001863      0.002175     -0.000716
      4.96888      8.37655     23.78913        -0.000573      0.000406      0.002696
      4.64574      5.23206      3.78712         0.000006      0.000368      0.000176
      6.91212      6.61630      9.59001         0.001400      0.000253      0.001559
      6.79617      3.30832     11.94322        -0.001926     -0.002033      0.000658
      4.91662      3.96073     14.53873         0.002634     -0.002156      0.000926
      4.24816      3.86549      9.57122         0.000101      0.000464     -0.002680
      8.00724      8.36158     22.59309        -0.000528      0.000679      0.002731
      1.59717      5.25627      2.69519        -0.000705      0.000711      0.003030
      3.87553      3.77605     14.24582        -0.002469      0.002116     -0.000164
      5.65510      7.30391     16.77997        -0.002363     -0.003042     -0.000988
      7.56146      3.31885     16.82711         0.001473      0.002879     -0.000907
      4.84766      7.26892     12.00121         0.000697      0.002700     -0.001362
      7.29974      5.41764     23.67201        -0.000198     -0.000303      0.002042
      6.96023      2.31156      3.77148         0.000208     -0.000662      0.000240
      3.17482      3.64304      9.51413         0.000238     -0.000405      0.001993
      4.43643      6.25332     11.94582        -0.000766     -0.002563      0.000899
      3.79091      2.13571      6.09825        -0.000045     -0.000070      0.000015
      8.16021      8.50930     26.35924        -0.002322     -0.001427      0.001158
      3.74110      2.61262     20.23014        -0.000152     -0.000699      0.001182
      7.84941      5.37457      6.14224        -0.000167      0.000126      0.000129
      4.12597      5.26891     26.33211         0.001903      0.001676      0.001407
      7.11712      5.29584     20.21956        -0.000252     -0.000388      0.001118
      5.11784      0.81978      3.78371        -0.000232      0.000459     -0.001436
      9.11572      6.85184     23.80249        -0.000486      0.000197     -0.003515
      2.04745      0.77384      2.59579         0.000179     -0.000118     -0.000971
      6.11917      6.91105     22.54023        -0.000034     -0.000192     -0.001358
      2.77567      3.76265      3.82842        -0.000024      0.000167     -0.001671
      5.49322      3.96892     23.73667         0.000085      0.000176     -0.003060
      5.85645      3.81227      2.56131         0.000141     -0.000252     -0.000989
      8.49290      3.92406     22.54331        -0.000114     -0.000365     -0.001662
      3.78145      2.47498      0.18228         0.001762     -0.002229     -0.001838
      4.22093      5.47355     20.16008        -0.000043     -0.000072     -0.002075
      4.67451      5.20447      6.20485        -0.000709      0.000561      0.001055
      5.04414      8.28225     26.18703        -0.001450      0.001512     -0.003365
      6.65183      2.43869     20.13990        -0.000205      0.000468     -0.002373
      6.95518      2.30701      6.19107         0.000200     -0.000608      0.000923
 -----------------------------------------------------------------------------------
    total drift:                               -0.000368      0.004537      0.003682
```

The levels, in eV, are:

```
on the mesh  k = 0.4286 0.4286 0.0000  highest filled 1.8288  lowest empty 2.4758
on the mesh  k = -0.4286 0.4286 0.0000  highest filled 1.8016  lowest empty 2.3021
```

The gap is 2.3021 − 1.8288 = 0.4733 eV.

Step 3:

```
point 1
DAV:  16    -0.961631295317E+03    0.59907E-06   -0.32105E-06 24540   0.655E-03
   1 F= -.96163130E+03 E0= -.96163130E+03  d E =0.000000E+00
  in kB      -9.80796    -0.68608    -0.70128    -1.84754    -1.30470   -21.18004
  largest force 2211.6 meV/Å
point 2
DAV:  12    -0.961898289879E+03   -0.13298E-05   -0.43256E-06 24780   0.889E-03
   1 F= -.96189829E+03 E0= -.96189829E+03  d E =0.000000E+00
  in kB      -1.87907    -0.91911    -0.74405    -0.34672    -0.48282    -5.84766
  largest force 279.4 meV/Å
point 3
DAV:  14    -0.961923053342E+03    0.58056E-06   -0.15462E-06 20025   0.597E-03
   1 F= -.96192305E+03 E0= -.96192305E+03  d E =0.000000E+00
  in kB      -1.54927    -1.49293    -1.37518    -0.21113    -0.00950    -2.83187
  largest force 67.8 meV/Å
point 4
DAV:  18    -0.961917997297E+03    0.27482E-06   -0.27566E-06 22170   0.565E-03
   1 F= -.96191800E+03 E0= -.96191800E+03  d E =0.000000E+00
  in kB      -4.84319    -1.84783    -2.92556    -0.84637    -0.06866    -1.02781
  largest force 1444.4 meV/Å
point 5
DAV:  11    -0.961930712841E+03   -0.87118E-06   -0.19361E-05 33735   0.192E-02
   1 F= -.96193071E+03 E0= -.96193071E+03  d E =0.000000E+00
  in kB      -0.18160    -1.51804    -1.60960     0.20515     0.15563    -1.99673
  largest force 494.1 meV/Å
point 6
DAV:  10    -0.961936991734E+03   -0.16916E-06   -0.81457E-06 27555   0.129E-02
   1 F= -.96193699E+03 E0= -.96193699E+03  d E =0.000000E+00
  in kB      -2.06374    -1.35142    -1.64936    -0.08344     0.00859    -1.83592
  largest force 254.9 meV/Å
point 7
DAV:  12    -0.961940061552E+03   -0.54815E-06   -0.11608E-06 16950   0.674E-03
   1 F= -.96194006E+03 E0= -.96194006E+03  d E =0.000000E+00
  in kB      -0.81963    -1.03735    -1.43279    -0.07637    -0.19443    -0.72405
  largest force 571.4 meV/Å
point 8
DAV:  12    -0.961900269246E+03   -0.15237E-05   -0.12036E-06 19545   0.644E-03
   1 F= -.96190027E+03 E0= -.96190027E+03  d E =0.000000E+00
  in kB      -6.99387    -2.19285    -1.77768    -2.39426    -0.71221    -2.48442
  largest force 3445.1 meV/Å
point 9
DAV:  12    -0.961943794499E+03   -0.11615E-05   -0.13141E-06 20745   0.567E-03
   1 F= -.96194379E+03 E0= -.96194379E+03  d E =0.000000E+00
  in kB      -0.91179    -1.46230    -1.50599     0.07929     0.15688    -0.78144
  largest force 277.0 meV/Å
point 10
DAV:  11    -0.961947327467E+03   -0.11621E-05   -0.22916E-06 22695   0.786E-03
   1 F= -.96194733E+03 E0= -.96194733E+03  d E =0.000000E+00
  in kB      -1.67860    -1.55145    -1.42895    -0.07547    -0.03082    -1.14252
  largest force 71.1 meV/Å
point 11
DAV:  12    -0.961950715294E+03   -0.43652E-06   -0.76249E-07 17310   0.526E-03
   1 F= -.96195072E+03 E0= -.96195072E+03  d E =0.000000E+00
  in kB      -2.37799    -1.71580    -1.56923    -0.25290    -0.12323    -1.15049
  largest force 286.2 meV/Å
point 12
DAV:  12    -0.961955237999E+03   -0.13206E-05   -0.14170E-06 22890   0.708E-03
   1 F= -.96195524E+03 E0= -.96195524E+03  d E =0.000000E+00
  in kB      -2.34059    -1.87459    -1.82168    -0.41598    -0.16738    -0.62311
  largest force 180.5 meV/Å
point 13
DAV:  11    -0.961961938595E+03   -0.64647E-06   -0.41876E-06 27000   0.763E-03
   1 F= -.96196194E+03 E0= -.96196194E+03  d E =0.000000E+00
  in kB      -2.77415    -2.07197    -1.95653    -0.58600     0.02964    -0.18375
  largest force 252.5 meV/Å
point 14
DAV:  11    -0.961969994124E+03   -0.14628E-05   -0.61260E-06 28515   0.941E-03
   1 F= -.96196999E+03 E0= -.96196999E+03  d E =0.000000E+00
  in kB      -2.67150    -1.88061    -1.97520    -0.53740     0.20217     0.10827
  largest force 207.8 meV/Å
point 15
DAV:  11    -0.961976290430E+03   -0.21372E-05   -0.62324E-06 28305   0.102E-02
   1 F= -.96197629E+03 E0= -.96197629E+03  d E =0.000000E+00
  in kB      -3.32282    -1.61295    -1.60880    -0.44204     0.23122     0.25705
  largest force 436.1 meV/Å
point 16
DAV:  12    -0.961970043220E+03   -0.47521E-06   -0.41072E-06 23430   0.799E-03
   1 F= -.96197004E+03 E0= -.96197004E+03  d E =0.000000E+00
  in kB      -3.15354    -0.93008    -0.95043    -0.09195     0.01712    -0.36007
  largest force 1663.4 meV/Å
point 17
DAV:  12    -0.961975345320E+03   -0.17564E-05   -0.14817E-06 19785   0.658E-03
   1 F= -.96197535E+03 E0= -.96197535E+03  d E =0.000000E+00
  in kB       2.36138    -0.83816    -1.02133     0.66598    -0.02370    -0.08476
  largest force 726.2 meV/Å
point 18
DAV:  10    -0.961978873117E+03   -0.85511E-06   -0.36390E-06 24060   0.937E-03
   1 F= -.96197887E+03 E0= -.96197887E+03  d E =0.000000E+00
  in kB      -1.71611    -1.40682    -1.41273    -0.06015     0.14373     0.15447
  largest force 112.3 meV/Å
```

The last point's cell, positions and forces are:

```
  volume of cell :      945.44
      direct lattice vectors                 reciprocal lattice vectors
     6.076435460 -0.009006687 -0.002300295     0.164503968 -0.037855938 -0.026648753
     1.357058228  5.927764673 -0.043515256     0.000243253  0.168515414 -0.017239381
     4.862707298  2.675082726 26.217619782     0.000014837  0.000276376  0.038111336

 POSITION                                       TOTAL-FORCE (eV/Angst)
 -----------------------------------------------------------------------------------
      9.30687      6.73223     14.29447        -0.023668     -0.005097     -0.013860
      3.28419      6.58328      9.49375        -0.106094     -0.023116     -0.009675
      5.58937      5.07709     22.44772         0.003636     -0.004525      0.000127
      3.86257      2.31206      2.56179        -0.003419      0.003062      0.000276
      8.23603      6.57620     14.11322         0.026148      0.004243      0.015871
      8.30858      4.11941     16.42435        -0.002897     -0.012828     -0.002643
      5.59088      6.16341     16.67421        -0.005146     -0.020127      0.006501
      8.18950      4.10045     11.91147        -0.001942     -0.001011     -0.004889
      6.30445      8.02649     23.61732         0.000652     -0.003918     -0.002499
      4.57840      5.25787      3.73423        -0.002164      0.003197     -0.000695
      8.27485      6.45009      9.60128         0.108327      0.028975      0.006153
      7.73863      3.10093     11.87674         0.006164      0.002447      0.002673
      5.54770      3.80451     14.33864         0.039483      0.005534     -0.008385
      5.51220      3.52953      9.48410        -0.061521     -0.010212     -0.008057
      9.34577      7.99260     22.42275         0.001833     -0.004050      0.000314
      7.60932      5.26009      2.63778        -0.002737      0.001283      0.000365
      4.49653      3.58311     14.11730        -0.036543     -0.004911      0.008629
      5.98944      7.16493     16.46756         0.006584      0.015791     -0.000463
      7.89470      3.13212     16.66626         0.004200      0.008403      0.006618
      5.83264      7.05028     11.89611        -0.002797     -0.002360     -0.005232
      8.64149      5.05917     23.54828        -0.001711     -0.006163     -0.002851
      6.89611      2.33169      3.75445        -0.003033      0.003858      0.000798
      4.42407      3.41494      9.57772         0.063929      0.014865      0.007234
      5.44987      6.02351     11.84318         0.004239      0.006056      0.000720
      3.71465      2.19701      6.08566        -0.001572      0.000862     -0.003395
      9.41685      8.22748     26.17068         0.002274      0.004453     -0.002511
      5.09498      2.20954     20.13712         0.000517     -0.000957     -0.000010
      7.76386      5.42952      6.08424        -0.001669      0.001553     -0.003404
      5.40943      5.01635     26.19055        -0.001046     -0.004061     -0.004006
      8.47452      4.89653     20.09725         0.000186     -0.000250      0.001601
      5.05976      0.83654      3.78546        -0.002616      0.003293      0.001684
     10.46028      6.49157     23.65002        -0.002319     -0.002327      0.001290
      1.99603      0.77813      2.60268        -0.002289      0.002655      0.001571
      7.45910      6.53917     22.39578         0.002231     -0.004302     -0.000477
      2.71149      3.78652      3.79400        -0.004809      0.003354      0.000646
      6.83664      3.60467     23.62257         0.001216      0.001356      0.005443
      5.79508      3.80786      2.52974        -0.001023      0.002269     -0.001121
      9.83617      3.55072     22.43189         0.002206     -0.003085      0.002418
      3.65448      2.54758      0.16195         0.002828     -0.001214     -0.001923
      5.57252      5.06665     20.02992         0.001105     -0.000224      0.002237
      4.59743      5.26898      6.15215        -0.003224     -0.000082     -0.001852
      6.30736      8.03248     26.02236        -0.001677     -0.000388      0.004374
      9.35807      7.95640     20.00565         0.000921     -0.001083      0.001579
      6.88367      2.36126      6.17365        -0.002763     -0.001217     -0.001174
 -----------------------------------------------------------------------------------
    total drift:                               -0.000357     -0.002456     -0.004228
```

The levels, in eV, are:

```
on the mesh  k = 0.4286 0.4286 0.0000  highest filled 1.8257  lowest empty 2.4956
on the mesh  k = -0.4286 0.4286 0.0000  highest filled 1.8089  lowest empty 2.3245
```

The gap is 2.3245 − 1.8257 = 0.4988 eV.

The table follows the longest of each kind of bond that the unstrained crystal has, which are the contacts within 1.2 times an atom's nearest distance and under 1 Å longer than the sum of the covalent radii, or else under 1.1 times that sum, counting only a cation's distances to anions. Together, the steps are:

| strain (%) | stress (GPa) | energy (meV/atom) | volume (Å³/atom) | space group | gap on the mesh (eV) | longest Pb–N (Å) | longest Yb–N (Å) |
| --- | --- | --- | --- | --- | --- | --- | --- |
| 0.00 | 0.006 | 0.00 | 21.180 | P1 | 0.467 | 2.844 | 2.457 |
| 5.33 | 0.171 | 0.61 | 21.279 | P1 | 0.466 | 2.841 | 2.454 |
| 10.69 | 0.219 | 1.96 | 21.533 | P1 | 0.473 | 2.846 | 2.456 |
| 16.12 | -0.015 | 2.46 | 21.487 | P1 | 0.499 | 2.839 | 2.453 |

At step 3 the atoms were still moving when the relaxation stopped, with a force of 112 meV/Å, so that row is no relaxed state. In the relaxed steps the other five stresses stay within 0.011 GPa of the unstrained cell's. The first step's rise in stress over its strain is 3.1 GPa, where the elastic tensor, calculated separately, gives 2.8 for a very small one. The work of a step is the mean of stress times volume at its two ends, times its logarithmic strain, summed over the components. Up to step 2 that comes to 2.0 meV per atom, against a rise in energy of 2.0.

The stress was at its highest in the last relaxed step, and the next step did not settle, so that stress, 0.22 GPa at a strain of 10.7%, is only a lower bound on this path's strength.

### All the loads

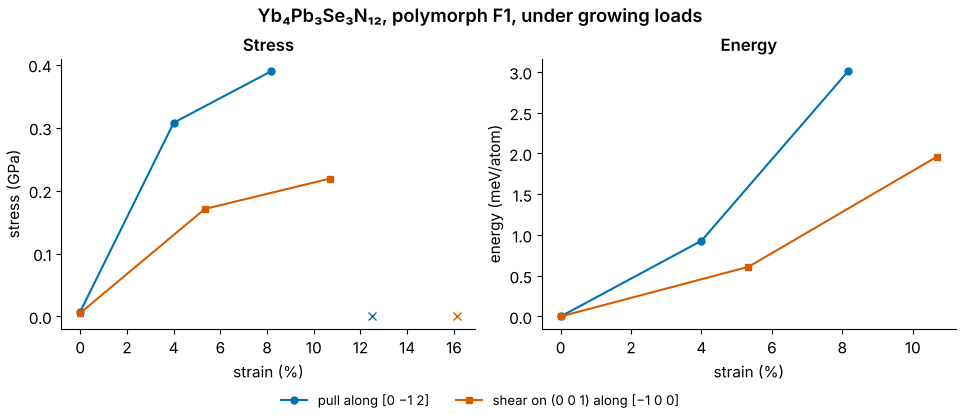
The stress (left) and the energy (right) of polymorph F1 along each load, with the other strains and the atoms relaxed at every step. A curve that ends without a peak gives only a lower bound on its strength. A cross at zero stress marks the strain of a further step, which isn't drawn since its atoms didn't settle.

This structure is barely a minimum, if it is one, since its atoms slid towards a lower structure under a small strain for the elastic constants. The 4f shell of Yb is in the core here, and was in the valence in the polymorph's first relaxation, and this cell is 1.2% smaller in volume than that one. No error bar covers that change, and any gap of these cells has no 4f levels, so it isn't comparable with that relaxation's. In the pull along [0 −1 2], the atoms were still moving when the last step stopped, with a force of 65 meV/Å. By then the volume had changed by +4.0% in that step, so the structure may have been changing into another. In the shear on (0 0 1) along [−1 0 0], the atoms were still moving when the last step stopped, with a force of 112 meV/Å. These strengths are for a perfect crystal at 0 K, with its symmetry kept, and along these loads alone. The weakest direction may be another, and vibrations and flaws would lower them all. Their ranges come from the steps' size alone, and leave out the k-mesh and the functional's error.

## Vibrations at the zone centre, in DFT: polymorph F1 of Yb4Pb3Se3N12

The state of this polymorph that was run is F1-1.

### The relaxed cell

A calculation with spin can converge on a state that isn't the lowest. With a U, here 4.36 eV on Yb, several fillings of a partly filled shell can each be self-consistent too. So a single point in r²SCAN+rVV10+U came before the relaxation, on a coarse k-mesh and with scf.lower_state_search set to standard. At that setting our DFT code can try other magnetic orders of the same cell and keep a lower one. It doesn't always try any, and no setting proves that a state is the lowest.

That run ended at an energy of -224045.9117 eV, with a net moment of 0.00 μB in its cell. It left the order that it started from, going from opposed moments (6 Yb up, 2 Yb down) to opposed moments (4 Yb up, 4 Yb down). The relaxed cell has a net moment of 0.00 μB, with opposed moments (4 Yb up, 4 Yb down). The table has each atom that was given a starting moment or ended either run with at least 0.3 μB. These moments needn't add up to the cell's.

| Atom | Start (μB) | After the single point (μB) | Relaxed (μB) |
|---|---:|---:|---:|
| Yb1 | 0.70 | -0.97 | -0.97 |
| Yb2 | 0.70 | 0.96 | 0.97 |
| Yb3 | 0.70 | 0.95 | 0.96 |
| Yb4 | 0.70 | 0.97 | 0.97 |
| Yb5 | 0.70 | -0.96 | -0.97 |
| Yb6 | -0.66 | -0.95 | -0.96 |
| Yb7 | -0.66 | -0.96 | -0.97 |
| Yb8 | 0.70 | 0.97 | 0.97 |

Frequencies are curvatures of the energy at its minimum, and a low one moves a lot with a small error in the structure. So the cell and the atoms were relaxed again with the settings that give the forces: r²SCAN+rVV10 with a Hubbard U of 4.36 eV on Yb in our DFT code, with projector-augmented waves up to 500 eV and a mesh of 6×6×2 k-points through Γ. All the runs here are without spin–orbit coupling. Our DFT code's steps follow, between which the energy can also shift slightly as the basis follows the cell. The aim was forces under 0.004 eV/Å and stresses under 0.01 GPa.

| Step | Energy above the lowest (meV/atom) | Largest force component (eV/Å) | Pressure (GPa) |
| --- | --- | --- | --- |
| 1 | 5.584 | 0.7053 | -0.637 |
| 2 | 3.153 | 0.9488 | 0.043 |
| 3 | 1.256 | 1.8912 | -0.329 |
| 4 | 0.281 | 0.1035 | -0.032 |
| 5 | 0.239 | 0.1140 | 0.010 |
| 6 | 0.180 | 0.0805 | 0.033 |
| 7 | 0.025 | 0.0242 | 0.021 |
| 8 | 0.024 | 0.0241 | 0.020 |
| 9 | 0.010 | 0.0202 | 0.002 |
| 10 | 0.006 | 0.0108 | 0.002 |
| 11 | 0.004 | 0.0116 | -0.005 |
| 12 | 0.001 | 0.0049 | 0.002 |
| 13 | 0.001 | 0.0050 | -0.002 |
| 14 | 0.000 | 0.0020 | -0.002 |
| 15 | 0.056 | 0.0020 | -0.001 |

The volume went from 21.430 to 21.158 Å³ per atom. The total energy at rest is -5091.9523 eV per atom, which compares only with runs of the same build and settings and the same U. The space group is P1 and the point group 1. The gap on this mesh is 0.34 eV. The primitive cell that it returned, averaged over that symmetry, has these vectors, as rows in Å. They fix the Cartesian axes x, y and z of every tensor below:

```
 6.0724  -0.0105  -0.0099
 1.3527   5.9237   0.0104
 0.6578   2.9287  25.8758
```

| Atom | Fractional coordinates in the primitive cell | Moment (μB) |
| --- | --- | --- |
| N1 | 0.89442 0.88671 0.54482 | 0.00 |
| N2 | 0.88538 0.98927 0.36425 | 0.00 |
| N3 | 0.05784 0.46723 0.85405 | 0.00 |
| N4 | 0.55198 0.34830 0.09862 | 0.00 |
| N5 | 0.72352 0.85636 0.54487 | 0.00 |
| N6 | 0.83012 0.40841 0.63538 | 0.00 |
| N7 | 0.28479 0.74655 0.63569 | 0.00 |
| N8 | 0.82540 0.50243 0.45461 | 0.00 |
| N9 | 0.06482 0.93855 0.90087 | 0.01 |
| N10 | 0.55983 0.81990 0.14557 | 0.00 |
| N11 | 0.72343 0.93872 0.36376 | 0.00 |
| N12 | 0.79084 0.33316 0.45488 | 0.00 |
| N13 | 0.39465 0.38885 0.54565 | 0.00 |
| N14 | 0.39260 0.48002 0.36366 | 0.00 |
| N15 | 0.56660 0.95931 0.85402 | 0.00 |
| N16 | 0.05637 0.84479 0.10318 | -0.01 |
| N17 | 0.22542 0.35446 0.54531 | 0.00 |
| N18 | 0.33537 0.90833 0.63608 | 0.00 |
| N19 | 0.79395 0.23967 0.63577 | 0.00 |
| N20 | 0.32261 0.00249 0.45422 | 0.00 |
| N21 | 0.56063 0.44172 0.89657 | 0.00 |
| N22 | 0.05094 0.32788 0.14558 | 0.00 |
| N23 | 0.22386 0.44397 0.36388 | 0.00 |
| N24 | 0.29262 0.83164 0.45406 | 0.00 |
| Se1 | 0.53390 0.25576 0.23517 | 0.00 |
| Se2 | 0.57835 0.91874 -0.00029 | 0.00 |
| Se3 | 0.08360 0.03159 0.76444 | 0.00 |
| Se4 | 0.08100 0.80390 0.23623 | 0.00 |
| Se5 | 0.03268 0.36978 -0.00006 | 0.00 |
| Se6 | 0.53674 0.48332 0.76340 | 0.00 |
| Yb1 | 0.80340 0.07576 0.14669 | -0.97 |
| Yb2 | 0.80544 0.68115 0.90187 | 0.97 |
| Yb3 | 0.29903 0.09174 0.09977 | 0.96 |
| Yb4 | 0.30929 0.71468 0.85213 | 0.97 |
| Yb5 | 0.30733 0.57149 0.14750 | -0.97 |
| Yb6 | 0.31825 0.19435 0.89985 | -0.96 |
| Yb7 | 0.81114 0.60479 0.09772 | -0.97 |
| Yb8 | 0.81342 0.21058 0.85290 | 0.97 |
| Pb1 | 0.53729 0.40801 0.00606 | 0.00 |
| Pb2 | 0.05370 0.51640 0.76060 | 0.00 |
| Pb3 | 0.56373 0.77060 0.23901 | 0.00 |
| Pb4 | 0.07445 0.88182 0.99353 | 0.00 |
| Pb5 | 0.56842 1.00358 0.76061 | 0.00 |
| Pb6 | 0.04862 0.28320 0.23901 | 0.00 |

The spins are collinear and not all parallel, with 0.0 μB in the cell: opposed moments (4 Yb up, 4 Yb down), reached from a start in another order; the lowest order of the magnetic calculations needs a larger cell.

The U is the same as in the magnetic calculations, where it is matched to HSE06. A U belongs to its program's projectors, so this one is our DFT code's alone.

The tensors are averaged over the crystal's symmetry without its spins, which this order may break slightly.

### Displaced cells and force constants

Each atom that symmetry doesn't relate to an earlier one was moved by 0.015 Å, in as many directions as its site's symmetry needs, and in both senses unless symmetry turns one into the other. That takes 264 cells, where there would be 264 without symmetry. Our DFT code returned these energies in eV (at zero smearing) and forces along x, y and z in eV/Å, with the shifts in Å:

```
at rest; energy -224045.902718
N1 0.00098 0.00010 -0.00003
N2 0.00127 0.00017 0.00001
N3 0.00046 0.00043 -0.00083
N4 -0.00009 -0.00052 -0.00186
N5 -0.00120 -0.00018 0.00013
N6 0.00019 0.00069 0.00004
N7 -0.00037 -0.00062 -0.00002
N8 0.00038 0.00106 -0.00019
N9 0.00014 0.00060 0.00009
N10 -0.00007 -0.00059 0.00025
N11 -0.00107 -0.00044 0.00011
N12 -0.00054 -0.00098 0.00017
N13 0.00063 0.00006 -0.00007
N14 0.00160 0.00038 0.00001
N15 0.00118 0.00007 -0.00106
N16 -0.00044 -0.00021 0.00119
N17 -0.00067 -0.00012 0.00022
N18 0.00025 0.00051 -0.00027
N19 -0.00046 -0.00082 -0.00023
N20 0.00023 0.00030 -0.00014
N21 0.00066 0.00009 -0.00065
N22 -0.00030 -0.00028 0.00025
N23 -0.00154 -0.00024 0.00021
N24 -0.00015 -0.00056 0.00000
Se1 -0.00032 -0.00053 -0.00047
Se2 0.00083 -0.00029 -0.00007
Se3 0.00063 0.00056 -0.00007
Se4 -0.00008 0.00015 -0.00014
Se5 0.00030 -0.00053 0.00008
Se6 0.00031 0.00010 0.00069
Yb1 0.00012 -0.00093 0.00000
Yb2 -0.00090 0.00082 0.00038
Yb3 0.00018 0.00120 0.00035
Yb4 -0.00069 0.00026 0.00082
Yb5 -0.00069 0.00023 -0.00067
Yb6 -0.00196 -0.00015 0.00039
Yb7 0.00103 0.00111 0.00082
Yb8 0.00006 -0.00021 0.00044
Pb1 0.00006 -0.00053 0.00021
Pb2 -0.00082 -0.00058 0.00030
Pb3 0.00065 0.00075 -0.00043
Pb4 0.00017 -0.00019 -0.00008
Pb5 -0.00034 -0.00007 0.00006
Pb6 0.00036 -0.00001 0.00003

N1 moved by 0.01500 -0.00003 -0.00002; energy -224045.886891
N1 -2.07552 -0.33607 0.00461
N2 0.00121 0.00013 0.00008
N3 0.00045 0.00043 -0.00082
N4 -0.00009 -0.00052 -0.00187
N5 2.07313 0.33658 -0.00451
N6 0.00048 0.00127 0.00022
N7 -0.00005 -0.00142 0.00061
N8 0.00064 0.00167 -0.00039
N9 0.00014 0.00060 0.00007
N10 -0.00007 -0.00059 0.00025
N11 -0.00102 -0.00040 0.00016
N12 -0.00073 -0.00153 -0.00003
N13 0.00119 0.00072 -0.00006
N14 0.00164 0.00042 0.00001
N15 0.00119 0.00007 -0.00105
N16 -0.00044 -0.00021 0.00118
N17 -0.00098 -0.00119 0.00022
N18 0.00085 0.00114 -0.00018
N19 -0.00068 -0.00134 -0.00001
N20 0.00077 0.00083 -0.00029
N21 0.00067 0.00009 -0.00066
N22 -0.00030 -0.00028 0.00024
N23 -0.00159 -0.00028 0.00022
N24 0.00021 -0.00122 -0.00054
Se1 -0.00032 -0.00053 -0.00047
Se2 0.00083 -0.00029 -0.00007
Se3 0.00063 0.00054 -0.00011
Se4 -0.00008 0.00015 -0.00014
Se5 0.00030 -0.00053 0.00008
Se6 0.00030 0.00012 0.00065
Yb1 0.00012 -0.00093 0.00000
Yb2 -0.00090 0.00082 0.00038
Yb3 0.00018 0.00120 0.00035
Yb4 -0.00069 0.00026 0.00082
Yb5 -0.00069 0.00023 -0.00067
Yb6 -0.00196 -0.00015 0.00039
Yb7 0.00103 0.00111 0.00082
Yb8 0.00006 -0.00021 0.00045
Pb1 0.00006 -0.00053 0.00022
Pb2 -0.00089 -0.00058 0.00026
Pb3 0.00066 0.00075 -0.00042
Pb4 0.00017 -0.00019 -0.00007
Pb5 -0.00027 -0.00007 0.00000
Pb6 0.00035 -0.00001 0.00004

N1 moved by -0.01500 0.00003 0.00002; energy -224045.885722
N1 2.30558 0.38399 -0.00522
N2 0.00132 0.00021 -0.00006
N3 0.00046 0.00044 -0.00083
N4 -0.00009 -0.00052 -0.00185
N5 -2.30362 -0.38466 0.00531
N6 -0.00010 0.00014 -0.00014
N7 -0.00069 0.00016 -0.00062
N8 0.00013 0.00047 0.00002
N9 0.00015 0.00060 0.00010
N10 -0.00007 -0.00059 0.00026
N11 -0.00112 -0.00047 0.00006
N12 -0.00036 -0.00045 0.00037
N13 0.00010 -0.00061 -0.00007
N14 0.00155 0.00035 0.00001
N15 0.00118 0.00006 -0.00108
N16 -0.00044 -0.00021 0.00120
N17 -0.00038 0.00095 0.00023
N18 -0.00033 -0.00011 -0.00035
N19 -0.00025 -0.00031 -0.00044
N20 -0.00029 -0.00022 0.00001
N21 0.00066 0.00010 -0.00064
N22 -0.00030 -0.00028 0.00026
N23 -0.00149 -0.00021 0.00021
N24 -0.00050 0.00009 0.00052
Se1 -0.00032 -0.00053 -0.00047
Se2 0.00083 -0.00029 -0.00006
Se3 0.00062 0.00057 -0.00004
Se4 -0.00008 0.00015 -0.00014
Se5 0.00030 -0.00053 0.00009
Se6 0.00032 0.00008 0.00072
Yb1 0.00012 -0.00093 -0.00001
Yb2 -0.00090 0.00081 0.00038
Yb3 0.00018 0.00120 0.00034
Yb4 -0.00069 0.00026 0.00081
Yb5 -0.00069 0.00023 -0.00068
Yb6 -0.00196 -0.00015 0.00038
Yb7 0.00103 0.00111 0.00081
Yb8 0.00006 -0.00021 0.00043
Pb1 0.00006 -0.00053 0.00020
Pb2 -0.00076 -0.00058 0.00034
Pb3 0.00064 0.00076 -0.00044
Pb4 0.00017 -0.00019 -0.00008
Pb5 -0.00040 -0.00006 0.00012
Pb6 0.00036 -0.00001 0.00002

N1 moved by 0.00334 0.01462 0.00003; energy -224045.900255
N1 -0.83013 -0.15033 0.00192
N2 0.00124 0.00014 0.00004
N3 0.00045 0.00043 -0.00082
N4 -0.00009 -0.00052 -0.00186
N5 0.82999 0.14747 -0.00172
N6 0.00053 0.00111 -0.00023
N7 -0.00065 -0.00068 -0.00027
N8 0.00074 0.00154 0.00011
N9 0.00014 0.00060 0.00008
N10 -0.00007 -0.00059 0.00025
N11 -0.00104 -0.00040 0.00013
N12 -0.00083 -0.00052 -0.00079
N13 0.00141 0.00031 -0.00006
N14 0.00164 0.00041 0.00001
N15 0.00119 0.00007 -0.00107
N16 -0.00044 -0.00021 0.00119
N17 -0.00178 0.00046 0.00021
N18 0.00058 0.00063 -0.00031
N19 -0.00075 -0.00036 0.00069
N20 0.00057 0.00045 -0.00011
N21 0.00067 0.00009 -0.00066
N22 -0.00030 -0.00028 0.00025
N23 -0.00158 -0.00027 0.00021
N24 -0.00042 -0.00066 0.00018
Se1 -0.00032 -0.00053 -0.00047
Se2 0.00083 -0.00029 -0.00007
Se3 0.00063 0.00054 -0.00009
Se4 -0.00008 0.00015 -0.00014
Se5 0.00030 -0.00053 0.00008
Se6 0.00030 0.00011 0.00068
Yb1 0.00012 -0.00093 0.00000
Yb2 -0.00090 0.00081 0.00038
Yb3 0.00018 0.00120 0.00035
Yb4 -0.00069 0.00026 0.00082
Yb5 -0.00069 0.00023 -0.00067
Yb6 -0.00196 -0.00015 0.00039
Yb7 0.00103 0.00111 0.00082
Yb8 0.00006 -0.00021 0.00044
Pb1 0.00006 -0.00053 0.00021
Pb2 -0.00087 -0.00059 0.00028
Pb3 0.00065 0.00075 -0.00043
Pb4 0.00017 -0.00019 -0.00007
Pb5 -0.00029 -0.00006 0.00005
Pb6 0.00036 -0.00001 0.00003

N1 moved by -0.00334 -0.01462 -0.00003; energy -224045.900330
N1 0.84341 0.13057 -0.00206
N2 0.00129 0.00020 -0.00001
N3 0.00046 0.00044 -0.00083
N4 -0.00009 -0.00052 -0.00186
N5 -0.84375 -0.12790 0.00205
N6 -0.00016 0.00029 0.00032
N7 -0.00011 -0.00059 0.00023
N8 0.00002 0.00060 -0.00050
N9 0.00015 0.00060 0.00009
N10 -0.00007 -0.00059 0.00026
N11 -0.00110 -0.00047 0.00008
N12 -0.00025 -0.00145 0.00110
N13 -0.00017 -0.00016 -0.00008
N14 0.00156 0.00036 0.00002
N15 0.00118 0.00006 -0.00106
N16 -0.00044 -0.00021 0.00119
N17 0.00049 -0.00075 0.00024
N18 -0.00006 0.00042 -0.00023
N19 -0.00018 -0.00128 -0.00111
N20 -0.00010 0.00018 -0.00016
N21 0.00066 0.00010 -0.00065
N22 -0.00030 -0.00028 0.00025
N23 -0.00150 -0.00021 0.00022
N24 0.00011 -0.00049 -0.00018
Se1 -0.00032 -0.00053 -0.00047
Se2 0.00083 -0.00029 -0.00007
Se3 0.00062 0.00057 -0.00006
Se4 -0.00008 0.00015 -0.00014
Se5 0.00030 -0.00053 0.00008
Se6 0.00033 0.00009 0.00069
Yb1 0.00012 -0.00093 -0.00001
Yb2 -0.00090 0.00082 0.00038
Yb3 0.00018 0.00120 0.00035
Yb4 -0.00069 0.00027 0.00081
Yb5 -0.00069 0.00023 -0.00067
Yb6 -0.00196 -0.00015 0.00039
Yb7 0.00103 0.00111 0.00081
Yb8 0.00006 -0.00021 0.00044
Pb1 0.00006 -0.00053 0.00020
Pb2 -0.00078 -0.00056 0.00032
Pb3 0.00065 0.00076 -0.00044
Pb4 0.00017 -0.00019 -0.00008
Pb5 -0.00038 -0.00008 0.00008
Pb6 0.00036 -0.00002 0.00003

N1 moved by 0.00038 0.00169 0.01490; energy -224045.902646
N1 -0.10466 -0.01766 -0.00572
N2 0.00119 0.00014 -0.00003
N3 0.00046 0.00043 -0.00082
N4 -0.00009 -0.00052 -0.00186
N5 0.10434 0.01735 0.00191
N6 0.00027 0.00058 0.00009
N7 0.00064 -0.00081 0.00109
N8 0.00040 0.00129 -0.00006
N9 0.00014 0.00060 0.00009
N10 -0.00007 -0.00059 0.00025
N11 -0.00102 -0.00041 0.00008
N12 -0.00038 -0.00152 0.00093
N13 0.00072 0.00010 0.00012
N14 0.00160 0.00039 0.00000
N15 0.00118 0.00007 -0.00107
N16 -0.00044 -0.00021 0.00119
N17 -0.00080 -0.00005 0.00019
N18 0.00052 0.00035 -0.00033
N19 -0.00068 -0.00020 0.00076
N20 -0.00002 0.00058 -0.00005
N21 0.00066 0.00009 -0.00065
N22 -0.00030 -0.00028 0.00025
N23 -0.00154 -0.00025 0.00021
N24 -0.00107 -0.00058 0.00089
Se1 -0.00032 -0.00053 -0.00048
Se2 0.00083 -0.00029 -0.00007
Se3 0.00063 0.00056 -0.00008
Se4 -0.00008 0.00015 -0.00014
Se5 0.00030 -0.00053 0.00008
Se6 0.00032 0.00009 0.00068
Yb1 0.00012 -0.00093 0.00000
Yb2 -0.00090 0.00081 0.00038
Yb3 0.00018 0.00120 0.00035
Yb4 -0.00069 0.00027 0.00081
Yb5 -0.00069 0.00023 -0.00067
Yb6 -0.00196 -0.00015 0.00039
Yb7 0.00103 0.00111 0.00082
Yb8 0.00006 -0.00021 0.00044
Pb1 0.00006 -0.00053 0.00021
Pb2 -0.00082 -0.00057 0.00026
Pb3 0.00065 0.00076 -0.00044
Pb4 0.00017 -0.00019 -0.00008
Pb5 -0.00034 -0.00007 0.00005
Pb6 0.00036 -0.00002 0.00002

N1 moved by -0.00038 -0.00169 -0.01490; energy -224045.902664
N1 0.07668 0.01264 0.00323
N2 0.00134 0.00020 0.00006
N3 0.00045 0.00043 -0.00083
N4 -0.00009 -0.00052 -0.00186
N5 -0.07691 -0.01250 0.00078
N6 0.00012 0.00081 0.00001
N7 -0.00134 -0.00046 -0.00109
N8 0.00037 0.00084 -0.00034
N9 0.00014 0.00060 0.00008
N10 -0.00007 -0.00059 0.00025
N11 -0.00112 -0.00046 0.00014
N12 -0.00071 -0.00044 -0.00061
N13 0.00054 0.00004 -0.00026
N14 0.00159 0.00037 0.00002
N15 0.00118 0.00007 -0.00106
N16 -0.00044 -0.00021 0.00119
N17 -0.00054 -0.00021 0.00026
N18 -0.00001 0.00068 -0.00020
N19 -0.00026 -0.00142 -0.00117
N20 0.00049 0.00002 -0.00023
N21 0.00066 0.00009 -0.00065
N22 -0.00030 -0.00028 0.00025
N23 -0.00154 -0.00023 0.00022
N24 0.00082 -0.00055 -0.00093
Se1 -0.00032 -0.00053 -0.00047
Se2 0.00083 -0.00029 -0.00007
Se3 0.00063 0.00055 -0.00007
Se4 -0.00008 0.00015 -0.00014
Se5 0.00030 -0.00053 0.00008
Se6 0.00031 0.00010 0.00069
Yb1 0.00012 -0.00093 0.00000
Yb2 -0.00090 0.00082 0.00038
Yb3 0.00018 0.00120 0.00035
Yb4 -0.00069 0.00026 0.00082
Yb5 -0.00069 0.00023 -0.00067
Yb6 -0.00196 -0.00015 0.00039
Yb7 0.00103 0.00111 0.00082
Yb8 0.00006 -0.00020 0.00045
Pb1 0.00006 -0.00053 0.00021
Pb2 -0.00083 -0.00058 0.00034
Pb3 0.00065 0.00075 -0.00043
Pb4 0.00017 -0.00019 -0.00007
Pb5 -0.00033 -0.00007 0.00007
Pb6 0.00036 -0.00001 0.00004

N2 moved by 0.01500 -0.00003 -0.00002; energy -224045.887776
N1 0.00092 0.00008 -0.00011
N2 -1.96158 -0.55068 -0.02350
N3 0.00045 0.00044 -0.00060
N4 -0.00006 -0.00057 -0.00173
N5 -0.00115 -0.00016 0.00008
N6 0.00019 0.00067 0.00005
N7 -0.00037 -0.00060 -0.00001
N8 0.00062 0.00176 -0.00002
N9 0.00014 0.00061 0.00035
N10 0.00003 -0.00057 0.00041
N11 1.96001 0.55096 0.02101
N12 -0.00070 -0.00168 0.00024
N13 0.00066 0.00009 -0.00007
N14 0.00185 0.00105 0.00003
N15 0.00119 0.00006 -0.00083
N16 -0.00044 -0.00021 0.00121
N17 -0.00070 -0.00015 0.00022
N18 0.00025 0.00048 -0.00027
N19 -0.00047 -0.00080 -0.00022
N20 0.00068 0.00081 0.00005
N21 0.00066 0.00009 -0.00043
N22 -0.00033 -0.00030 0.00038
N23 -0.00154 -0.00116 0.00024
N24 0.00028 -0.00121 0.00048
Se1 -0.00065 -0.00066 -0.00021
Se2 0.00083 -0.00030 0.00008
Se3 0.00062 0.00055 0.00004
Se4 0.00064 -0.00011 -0.00080
Se5 0.00029 -0.00051 0.00023
Se6 0.00032 0.00010 0.00079
Yb1 0.00014 -0.00094 0.00017
Yb2 -0.00090 0.00081 0.00020
Yb3 0.00015 0.00121 0.00024
Yb4 -0.00068 0.00026 0.00065
Yb5 -0.00074 0.00033 -0.00047
Yb6 -0.00195 -0.00014 0.00019
Yb7 0.00104 0.00110 0.00066
Yb8 0.00005 -0.00020 0.00028
Pb1 0.00007 -0.00053 -0.00002
Pb2 -0.00083 -0.00057 0.00011
Pb3 0.00101 0.00116 0.00064
Pb4 0.00018 -0.00021 -0.00029
Pb5 -0.00033 -0.00007 -0.00013
Pb6 0.00013 -0.00023 0.00066

N2 moved by -0.01500 0.00003 0.00002; energy -224045.886707
N1 0.00103 0.00012 0.00004
N2 2.17047 0.62650 0.02639
N3 0.00046 0.00043 -0.00103
N4 -0.00011 -0.00047 -0.00197
N5 -0.00125 -0.00019 0.00017
N6 0.00018 0.00071 0.00004
N7 -0.00038 -0.00064 -0.00002
N8 0.00016 0.00038 -0.00037
N9 0.00015 0.00060 -0.00015
N10 -0.00018 -0.00061 0.00009
N11 -2.16851 -0.62729 -0.02394
N12 -0.00039 -0.00030 0.00011
N13 0.00060 0.00004 -0.00006
N14 0.00136 -0.00029 -0.00001
N15 0.00118 0.00007 -0.00127
N16 -0.00043 -0.00022 0.00119
N17 -0.00063 -0.00009 0.00023
N18 0.00026 0.00053 -0.00027
N19 -0.00046 -0.00084 -0.00023
N20 -0.00020 -0.00020 -0.00032
N21 0.00067 0.00010 -0.00085
N22 -0.00026 -0.00027 0.00010
N23 -0.00156 0.00067 0.00019
N24 -0.00057 0.00008 -0.00046
Se1 0.00002 -0.00043 -0.00070
Se2 0.00083 -0.00028 -0.00020
Se3 0.00063 0.00056 -0.00017
Se4 -0.00079 0.00042 0.00054
Se5 0.00031 -0.00054 -0.00005
Se6 0.00031 0.00009 0.00059
Yb1 0.00011 -0.00091 -0.00018
Yb2 -0.00090 0.00082 0.00054
Yb3 0.00020 0.00120 0.00044
Yb4 -0.00069 0.00027 0.00096
Yb5 -0.00064 0.00013 -0.00088
Yb6 -0.00196 -0.00015 0.00057
Yb7 0.00101 0.00111 0.00096
Yb8 0.00007 -0.00021 0.00059
Pb1 0.00006 -0.00054 0.00041
Pb2 -0.00082 -0.00058 0.00047
Pb3 0.00030 0.00036 -0.00140
Pb4 0.00017 -0.00018 0.00011
Pb5 -0.00034 -0.00007 0.00024
Pb6 0.00055 0.00018 -0.00046

N2 moved by 0.00334 0.01462 0.00003; energy -224045.898811
N1 0.00092 0.00007 -0.00007
N2 -1.01197 -0.30466 -0.01256
N3 0.00045 0.00043 -0.00078
N4 -0.00009 -0.00051 -0.00187
N5 -0.00116 -0.00014 0.00009
N6 0.00019 0.00069 0.00004
N7 -0.00037 -0.00062 -0.00001
N8 0.00073 0.00161 -0.00044
N9 0.00015 0.00060 0.00014
N10 -0.00004 -0.00061 0.00021
N11 1.01232 0.30213 0.01117
N12 -0.00084 -0.00058 0.00122
N13 0.00067 0.00009 -0.00006
N14 0.00218 0.00091 0.00003
N15 0.00119 0.00007 -0.00102
N16 -0.00046 -0.00019 0.00123
N17 -0.00071 -0.00015 0.00023
N18 0.00025 0.00051 -0.00027
N19 -0.00046 -0.00082 -0.00023
N20 0.00061 0.00069 -0.00019
N21 0.00066 0.00009 -0.00062
N22 -0.00034 -0.00026 0.00001
N23 -0.00234 -0.00003 0.00023
N24 -0.00049 -0.00088 -0.00022
Se1 -0.00071 -0.00046 -0.00073
Se2 0.00083 -0.00030 -0.00004
Se3 0.00063 0.00056 -0.00005
Se4 0.00004 0.00040 0.00042
Se5 0.00029 -0.00053 0.00011
Se6 0.00031 0.00010 0.00070
Yb1 0.00011 -0.00088 0.00009
Yb2 -0.00090 0.00081 0.00035
Yb3 0.00016 0.00126 0.00035
Yb4 -0.00069 0.00026 0.00079
Yb5 -0.00064 0.00013 -0.00061
Yb6 -0.00196 -0.00014 0.00035
Yb7 0.00105 0.00105 0.00080
Yb8 0.00006 -0.00020 0.00041
Pb1 0.00007 -0.00053 0.00018
Pb2 -0.00083 -0.00058 0.00027
Pb3 0.00109 0.00081 0.00013
Pb4 0.00017 -0.00019 -0.00012
Pb5 -0.00033 -0.00007 0.00003
Pb6 0.00016 0.00014 0.00031

N2 moved by -0.00334 -0.01462 -0.00003; energy -224045.898834
N1 0.00103 0.00013 0.00000
N2 1.05217 0.28893 0.01306
N3 0.00046 0.00043 -0.00086
N4 -0.00008 -0.00053 -0.00186
N5 -0.00125 -0.00021 0.00016
N6 0.00019 0.00070 0.00005
N7 -0.00037 -0.00062 -0.00002
N8 0.00003 0.00054 0.00006
N9 0.00014 0.00060 0.00003
N10 -0.00011 -0.00057 0.00030
N11 -1.05213 -0.28693 -0.01145
N12 -0.00024 -0.00139 -0.00085
N13 0.00058 0.00003 -0.00007
N14 0.00098 -0.00012 0.00000
N15 0.00118 0.00007 -0.00110
N16 -0.00041 -0.00024 0.00115
N17 -0.00062 -0.00009 0.00022
N18 0.00025 0.00051 -0.00027
N19 -0.00046 -0.00083 -0.00023
N20 -0.00016 -0.00006 -0.00009
N21 0.00066 0.00010 -0.00068
N22 -0.00027 -0.00030 0.00050
N23 -0.00069 -0.00048 0.00020
N24 0.00019 -0.00026 0.00021
Se1 0.00006 -0.00061 -0.00024
Se2 0.00083 -0.00029 -0.00009
Se3 0.00063 0.00056 -0.00009
Se4 -0.00020 -0.00012 -0.00073
Se5 0.00031 -0.00053 0.00006
Se6 0.00031 0.00010 0.00067
Yb1 0.00013 -0.00098 -0.00009
Yb2 -0.00090 0.00082 0.00041
Yb3 0.00020 0.00115 0.00034
Yb4 -0.00069 0.00027 0.00084
Yb5 -0.00074 0.00033 -0.00072
Yb6 -0.00196 -0.00015 0.00042
Yb7 0.00100 0.00117 0.00083
Yb8 0.00006 -0.00021 0.00047
Pb1 0.00006 -0.00054 0.00024
Pb2 -0.00082 -0.00058 0.00033
Pb3 0.00021 0.00071 -0.00098
Pb4 0.00017 -0.00020 -0.00003
Pb5 -0.00034 -0.00007 0.00010
Pb6 0.00056 -0.00018 -0.00024

N2 moved by 0.00038 0.00169 0.01490; energy -224045.902591
N1 0.00104 0.00011 -0.00009
N2 -0.15555 -0.04542 -0.00905
N3 0.00045 0.00043 -0.00079
N4 -0.00013 -0.00048 -0.00181
N5 -0.00124 -0.00018 0.00008
N6 0.00019 0.00069 0.00004
N7 -0.00037 -0.00062 -0.00002
N8 0.00049 0.00103 -0.00024
N9 0.00015 0.00060 0.00015
N10 -0.00012 -0.00056 -0.00046
N11 0.15471 0.04427 0.00426
N12 -0.00084 -0.00023 0.00144
N13 0.00064 0.00006 -0.00008
N14 0.00170 0.00047 0.00014
N15 0.00118 0.00006 -0.00103
N16 -0.00042 -0.00023 0.00135
N17 -0.00068 -0.00012 0.00022
N18 0.00025 0.00051 -0.00027
N19 -0.00046 -0.00082 -0.00023
N20 0.00055 0.00010 -0.00003
N21 0.00066 0.00010 -0.00062
N22 -0.00026 -0.00019 0.00084
N23 -0.00166 -0.00026 0.00023
N24 0.00065 -0.00060 0.00074
Se1 -0.00001 -0.00094 0.00009
Se2 0.00084 -0.00029 -0.00008
Se3 0.00063 0.00056 -0.00005
Se4 -0.00066 0.00077 0.00122
Se5 0.00030 -0.00053 0.00011
Se6 0.00031 0.00010 0.00070
Yb1 -0.00012 -0.00102 0.00004
Yb2 -0.00091 0.00082 0.00035
Yb3 0.00045 0.00094 0.00032
Yb4 -0.00069 0.00026 0.00079
Yb5 -0.00043 0.00028 -0.00068
Yb6 -0.00195 -0.00015 0.00036
Yb7 0.00077 0.00138 0.00080
Yb8 0.00006 -0.00020 0.00042
Pb1 0.00006 -0.00053 0.00018
Pb2 -0.00082 -0.00058 0.00027
Pb3 0.00117 0.00092 0.00045
Pb4 0.00017 -0.00019 -0.00013
Pb5 -0.00033 -0.00007 0.00003
Pb6 0.00019 -0.00016 0.00002

N2 moved by -0.00038 -0.00169 -0.01490; energy -224045.902618
N1 0.00091 0.00009 0.00001
N2 0.13001 0.03738 0.00482
N3 0.00046 0.00043 -0.00086
N4 -0.00004 -0.00055 -0.00191
N5 -0.00116 -0.00017 0.00017
N6 0.00019 0.00070 0.00005
N7 -0.00037 -0.00062 -0.00001
N8 0.00029 0.00111 -0.00013
N9 0.00014 0.00060 0.00002
N10 -0.00002 -0.00062 0.00098
N11 -0.12882 -0.03676 0.00027
N12 -0.00026 -0.00171 -0.00104
N13 0.00062 0.00006 -0.00006
N14 0.00149 0.00032 -0.00012
N15 0.00118 0.00007 -0.00109
N16 -0.00045 -0.00020 0.00103
N17 -0.00065 -0.00012 0.00023
N18 0.00025 0.00051 -0.00027
N19 -0.00046 -0.00082 -0.00023
N20 -0.00009 0.00050 -0.00023
N21 0.00067 0.00009 -0.00068
N22 -0.00034 -0.00037 -0.00035
N23 -0.00143 -0.00025 0.00020
N24 -0.00091 -0.00053 -0.00072
Se1 -0.00064 -0.00011 -0.00105
Se2 0.00083 -0.00030 -0.00006
Se3 0.00063 0.00056 -0.00009
Se4 0.00050 -0.00050 -0.00155
Se5 0.00030 -0.00053 0.00006
Se6 0.00031 0.00010 0.00067
Yb1 0.00037 -0.00083 -0.00005
Yb2 -0.00089 0.00081 0.00040
Yb3 -0.00010 0.00148 0.00038
Yb4 -0.00069 0.00027 0.00084
Yb5 -0.00096 0.00018 -0.00067
Yb6 -0.00197 -0.00014 0.00041
Yb7 0.00129 0.00083 0.00084
Yb8 0.00006 -0.00021 0.00047
Pb1 0.00006 -0.00053 0.00023
Pb2 -0.00082 -0.00058 0.00033
Pb3 0.00014 0.00058 -0.00133
Pb4 0.00018 -0.00020 -0.00002
Pb5 -0.00034 -0.00007 0.00009
Pb6 0.00052 0.00014 0.00002

N3 moved by 0.01500 -0.00003 -0.00002; energy -224045.901586
N1 0.00098 0.00010 -0.00003
N2 0.00126 0.00017 0.00001
N3 -0.15151 0.00839 0.00780
N4 0.00000 -0.00068 -0.00205
N5 -0.00121 -0.00017 0.00013
N6 0.00021 0.00051 0.00001
N7 -0.00036 -0.00065 0.00009
N8 0.00038 0.00107 -0.00019
N9 -0.01148 0.00891 0.00098
N10 -0.00011 -0.00056 0.00021
N11 -0.00106 -0.00044 0.00011
N12 -0.00054 -0.00099 0.00017
N13 0.00064 0.00007 -0.00007
N14 0.00159 0.00038 0.00001
N15 0.03223 0.00419 -0.00095
N16 -0.00010 -0.00011 0.00141
N17 -0.00068 -0.00012 0.00022
N18 0.00025 0.00055 -0.00030
N19 -0.00041 -0.00065 -0.00033
N20 0.00023 0.00030 -0.00014
N21 0.04602 -0.00097 -0.00120
N22 -0.00004 -0.00062 0.00023
N23 -0.00153 -0.00024 0.00021
N24 -0.00015 -0.00056 0.00000
Se1 -0.00032 -0.00054 -0.00050
Se2 0.00390 -0.00458 -0.00038
Se3 0.00012 0.00370 0.00106
Se4 -0.00009 0.00014 -0.00015
Se5 -0.00005 -0.00032 0.00022
Se6 0.01109 -0.00031 -0.00457
Yb1 0.00016 -0.00100 0.00001
Yb2 0.02285 -0.00890 -0.01546
Yb3 -0.00021 0.00141 0.00070
Yb4 0.01160 0.00016 -0.00436
Yb5 -0.00078 0.00033 -0.00066
Yb6 0.01704 -0.00726 0.01340
Yb7 0.00094 0.00139 0.00046
Yb8 0.00740 -0.00351 0.00427
Pb1 -0.00012 -0.00058 0.00014
Pb2 0.01100 0.00055 0.00146
Pb3 0.00064 0.00077 -0.00040
Pb4 0.00041 -0.00007 -0.00071
Pb5 -0.00059 0.00083 -0.00095
Pb6 0.00036 -0.00002 0.00006

N3 moved by -0.01500 0.00003 0.00002; energy -224045.901575
N1 0.00099 0.00010 -0.00004
N2 0.00127 0.00017 0.00002
N3 0.15202 -0.00781 -0.01173
N4 -0.00017 -0.00035 -0.00162
N5 -0.00121 -0.00018 0.00013
N6 0.00017 0.00087 0.00009
N7 -0.00038 -0.00058 -0.00011
N8 0.00038 0.00107 -0.00019
N9 0.01179 -0.00768 -0.00084
N10 -0.00003 -0.00062 0.00032
N11 -0.00107 -0.00044 0.00011
N12 -0.00054 -0.00099 0.00017
N13 0.00063 0.00006 -0.00006
N14 0.00160 0.00038 0.00001
N15 -0.02982 -0.00415 -0.00127
N16 -0.00077 -0.00031 0.00095
N17 -0.00066 -0.00012 0.00023
N18 0.00025 0.00046 -0.00025
N19 -0.00051 -0.00098 -0.00013
N20 0.00023 0.00030 -0.00014
N21 -0.04470 0.00117 0.00027
N22 -0.00056 0.00006 0.00029
N23 -0.00154 -0.00024 0.00022
N24 -0.00015 -0.00056 0.00000
Se1 -0.00032 -0.00052 -0.00046
Se2 -0.00221 0.00399 0.00027
Se3 0.00110 -0.00253 -0.00130
Se4 -0.00008 0.00016 -0.00013
Se5 0.00065 -0.00074 -0.00007
Se6 -0.01050 0.00051 0.00584
Yb1 0.00006 -0.00085 -0.00001
Yb2 -0.02551 0.01174 0.01738
Yb3 0.00058 0.00100 -0.00003
Yb4 -0.01088 0.00200 0.00596
Yb5 -0.00059 0.00011 -0.00068
Yb6 -0.02015 0.00588 -0.01167
Yb7 0.00110 0.00082 0.00114
Yb8 -0.00902 0.00163 -0.00335
Pb1 0.00025 -0.00050 0.00021
Pb2 -0.01262 -0.00175 -0.00079
Pb3 0.00065 0.00074 -0.00047
Pb4 -0.00006 -0.00031 0.00055
Pb5 -0.00007 -0.00098 0.00117
Pb6 0.00036 -0.00001 -0.00001

N3 moved by 0.00334 0.01462 0.00003; energy -224045.901633
N1 0.00098 0.00010 -0.00003
N2 0.00126 0.00017 0.00002
N3 -0.02526 -0.14311 -0.00811
N4 -0.00001 -0.00025 -0.00168
N5 -0.00120 -0.00017 0.00013
N6 0.00015 0.00069 -0.00002
N7 -0.00041 -0.00065 0.00003
N8 0.00038 0.00107 -0.00019
N9 0.00767 0.03788 0.00091
N10 -0.00001 -0.00063 0.00024
N11 -0.00106 -0.00044 0.00011
N12 -0.00054 -0.00099 0.00017
N13 0.00063 0.00007 -0.00007
N14 0.00159 0.00038 0.00001
N15 0.01340 0.03018 -0.00065
N16 -0.00053 -0.00016 0.00115
N17 -0.00067 -0.00012 0.00022
N18 0.00029 0.00060 -0.00023
N19 -0.00044 -0.00080 -0.00020
N20 0.00023 0.00030 -0.00014
N21 0.00502 -0.01818 -0.00112
N22 -0.00052 0.00005 0.00025
N23 -0.00154 -0.00024 0.00022
N24 -0.00015 -0.00056 0.00000
Se1 -0.00033 -0.00053 -0.00047
Se2 -0.00203 0.00374 -0.00059
Se3 0.00321 0.01241 0.00505
Se4 -0.00008 0.00016 -0.00014
Se5 0.00051 -0.00095 0.00044
Se6 0.00304 -0.00114 -0.00086
Yb1 0.00007 -0.00091 -0.00010
Yb2 -0.00450 0.02634 0.01525
Yb3 0.00037 0.00112 -0.00007
Yb4 0.00170 0.01379 -0.00248
Yb5 -0.00066 0.00013 -0.00070
Yb6 -0.00312 0.02108 -0.01236
Yb7 0.00117 0.00075 0.00095
Yb8 -0.00327 0.00914 0.00536
Pb1 0.00011 -0.00063 -0.00011
Pb2 0.00274 0.01017 -0.00063
Pb3 0.00066 0.00075 -0.00044
Pb4 -0.00012 0.00011 -0.00056
Pb5 0.00087 -0.00064 0.00139
Pb6 0.00036 -0.00001 0.00003

N3 moved by -0.00334 -0.01462 -0.00003; energy -224045.901619
N1 0.00099 0.00010 -0.00004
N2 0.00126 0.00017 0.00001
N3 0.02545 0.14385 0.00436
N4 -0.00014 -0.00077 -0.00206
N5 -0.00121 -0.00018 0.00012
N6 0.00022 0.00069 0.00011
N7 -0.00033 -0.00058 -0.00005
N8 0.00039 0.00107 -0.00019
N9 -0.00742 -0.03662 -0.00007
N10 -0.00014 -0.00055 0.00028
N11 -0.00107 -0.00044 0.00011
N12 -0.00054 -0.00099 0.00017
N13 0.00063 0.00006 -0.00007
N14 0.00159 0.00038 0.00001
N15 -0.01123 -0.03033 -0.00176
N16 -0.00030 -0.00023 0.00122
N17 -0.00067 -0.00012 0.00022
N18 0.00021 0.00041 -0.00031
N19 -0.00049 -0.00083 -0.00027
N20 0.00023 0.00030 -0.00014
N21 -0.00346 0.01844 -0.00049
N22 -0.00009 -0.00061 0.00028
N23 -0.00154 -0.00024 0.00022
N24 -0.00015 -0.00056 0.00000
Se1 -0.00030 -0.00053 -0.00048
Se2 0.00381 -0.00439 0.00032
Se3 -0.00200 -0.01133 -0.00535
Se4 -0.00009 0.00014 -0.00012
Se5 0.00009 -0.00003 -0.00026
Se6 -0.00255 0.00136 0.00216
Yb1 0.00017 -0.00095 0.00012
Yb2 0.00213 -0.02375 -0.01320
Yb3 -0.00004 0.00132 0.00079
Yb4 -0.00084 -0.01141 0.00383
Yb5 -0.00073 0.00033 -0.00063
Yb6 -0.00009 -0.02241 0.01417
Yb7 0.00092 0.00145 0.00068
Yb8 0.00176 -0.01104 -0.00444
Pb1 0.00000 -0.00043 0.00062
Pb2 -0.00428 -0.01134 0.00128
Pb3 0.00064 0.00076 -0.00044
Pb4 0.00045 -0.00056 0.00035
Pb5 -0.00165 0.00047 -0.00115
Pb6 0.00036 -0.00002 0.00001

N3 moved by 0.00038 0.00169 0.01490; energy -224045.901557
N1 0.00098 0.00011 -0.00003
N2 0.00148 0.00016 0.00004
N3 0.00739 -0.02533 -0.15226
N4 -0.00035 -0.00034 -0.00114
N5 -0.00122 -0.00017 0.00012
N6 0.00031 0.00045 0.00078
N7 -0.00063 -0.00043 0.00060
N8 0.00039 0.00107 -0.00019
N9 0.00125 0.00601 -0.01187
N10 -0.00011 -0.00056 0.00202
N11 -0.00128 -0.00043 0.00014
N12 -0.00054 -0.00099 0.00017
N13 0.00064 0.00006 -0.00007
N14 0.00178 0.00035 0.00005
N15 0.00235 0.00379 -0.03151
N16 -0.00032 -0.00043 0.00187
N17 -0.00067 -0.00012 0.00023
N18 0.00031 0.00043 -0.00097
N19 -0.00046 -0.00060 -0.00097
N20 0.00023 0.00031 -0.00014
N21 -0.00003 -0.00122 -0.01450
N22 -0.00028 -0.00026 0.00234
N23 -0.00172 -0.00021 0.00025
N24 -0.00015 -0.00057 0.00000
Se1 -0.00030 -0.00053 0.00021
Se2 0.00071 0.00072 0.00239
Se3 0.00133 0.01053 -0.00439
Se4 -0.00010 0.00013 0.00053
Se5 -0.00029 -0.00069 0.00629
Se6 -0.00788 0.00173 -0.00385
Yb1 0.00011 -0.00085 -0.00129
Yb2 -0.01464 0.01950 0.05135
Yb3 -0.00031 0.00198 -0.00160
Yb4 -0.00178 -0.00121 0.03505
Yb5 -0.00068 0.00016 -0.00183
Yb6 0.00555 -0.00831 0.04151
Yb7 0.00145 0.00018 -0.00099
Yb8 0.00161 0.00161 0.03459
Pb1 0.00061 -0.00123 0.00038
Pb2 0.00397 -0.00452 0.03966
Pb3 0.00064 0.00076 -0.00175
Pb4 -0.00034 0.00049 0.00037
Pb5 0.00060 -0.00148 0.00968
Pb6 0.00036 0.00000 -0.00131

N3 moved by -0.00038 -0.00169 -0.01490; energy -224045.901572
N1 0.00098 0.00010 -0.00004
N2 0.00104 0.00018 -0.00001
N3 -0.00630 0.02478 0.15234
N4 0.00022 -0.00064 -0.00254
N5 -0.00119 -0.00018 0.00013
N6 0.00006 0.00094 -0.00071
N7 -0.00012 -0.00081 -0.00065
N8 0.00038 0.00106 -0.00019
N9 -0.00111 -0.00492 0.01241
N10 -0.00006 -0.00060 -0.00150
N11 -0.00085 -0.00044 0.00008
N12 -0.00054 -0.00098 0.00017
N13 0.00062 0.00007 -0.00007
N14 0.00140 0.00041 -0.00002
N15 0.00020 -0.00435 0.02949
N16 -0.00048 0.00007 0.00038
N17 -0.00067 -0.00012 0.00022
N18 0.00019 0.00060 0.00045
N19 -0.00047 -0.00105 0.00053
N20 0.00023 0.00029 -0.00014
N21 0.00159 0.00127 0.01249
N22 -0.00032 -0.00030 -0.00182
N23 -0.00135 -0.00027 0.00018
N24 -0.00015 -0.00056 0.00000
Se1 -0.00034 -0.00053 -0.00117
Se2 0.00115 -0.00131 -0.00253
Se3 -0.00020 -0.00955 0.00451
Se4 -0.00007 0.00016 -0.00081
Se5 0.00077 -0.00023 -0.00621
Se6 0.00845 -0.00149 0.00499
Yb1 0.00010 -0.00098 0.00132
Yb2 0.01133 -0.01530 -0.04874
Yb3 0.00072 0.00044 0.00236
Yb4 0.00021 0.00167 -0.03393
Yb5 -0.00068 0.00025 0.00051
Yb6 -0.00898 0.00691 -0.03997
Yb7 0.00060 0.00198 0.00264
Yb8 -0.00051 -0.00131 -0.03340
Pb1 -0.00051 0.00018 0.00029
Pb2 -0.00554 0.00355 -0.04308
Pb3 0.00066 0.00075 0.00087
Pb4 0.00066 -0.00103 -0.00050
Pb5 -0.00153 0.00137 -0.00971
Pb6 0.00036 -0.00003 0.00137

N4 moved by 0.01500 -0.00003 -0.00002; energy -224045.901870
N1 0.00098 0.00010 -0.00004
N2 0.00128 0.00017 -0.00003
N3 0.00053 0.00056 -0.00113
N4 -0.11315 0.03143 -0.00156
N5 -0.00121 -0.00018 0.00013
N6 0.00019 0.00070 0.00005
N7 -0.00037 -0.00061 -0.00002
N8 0.00038 0.00107 -0.00019
N9 0.00152 0.00163 -0.00100
N10 -0.01193 0.00974 0.00023
N11 -0.00107 -0.00045 0.00009
N12 -0.00054 -0.00099 0.00017
N13 0.00063 0.00006 -0.00007
N14 0.00161 0.00034 0.00002
N15 0.00157 -0.00009 -0.00120
N16 0.03808 0.00605 0.00143
N17 -0.00067 -0.00012 0.00022
N18 0.00025 0.00050 -0.00027
N19 -0.00046 -0.00082 -0.00022
N20 0.00023 0.00031 -0.00014
N21 0.00322 0.00151 0.00137
N22 0.03854 -0.00410 0.00061
N23 -0.00151 -0.00025 0.00023
N24 -0.00015 -0.00057 0.00000
Se1 -0.00094 -0.00046 -0.00192
Se2 -0.00137 -0.00166 0.00036
Se3 0.00058 0.00050 -0.00010
Se4 0.00501 -0.00520 0.00055
Se5 0.00071 -0.00224 -0.00324
Se6 0.00032 0.00012 0.00085
Yb1 0.01906 -0.00924 0.01360
Yb2 -0.00054 0.00063 0.00055
Yb3 -0.00027 -0.00935 0.00388
Yb4 -0.00128 0.00086 0.00082
Yb5 0.01985 -0.00647 -0.01427
Yb6 -0.00359 -0.00032 0.00134
Yb7 -0.00328 -0.01269 -0.00275
Yb8 0.00045 -0.00096 0.00033
Pb1 0.00857 0.00067 0.00188
Pb2 -0.00088 -0.00056 0.00033
Pb3 0.00039 0.00063 -0.00053
Pb4 -0.00121 -0.00026 -0.00004
Pb5 -0.00035 -0.00013 0.00011
Pb6 0.00078 0.00019 -0.00047

N4 moved by -0.01500 0.00003 0.00002; energy -224045.901872
N1 0.00098 0.00010 -0.00004
N2 0.00124 0.00017 0.00006
N3 0.00037 0.00031 -0.00056
N4 0.11296 -0.03226 -0.00433
N5 -0.00121 -0.00018 0.00012
N6 0.00018 0.00068 0.00004
N7 -0.00037 -0.00062 -0.00002
N8 0.00039 0.00107 -0.00019
N9 -0.00126 -0.00042 0.00106
N10 0.01179 -0.01094 0.00029
N11 -0.00106 -0.00042 0.00012
N12 -0.00054 -0.00099 0.00017
N13 0.00063 0.00006 -0.00007
N14 0.00158 0.00042 0.00000
N15 0.00081 0.00022 -0.00095
N16 -0.03892 -0.00648 0.00085
N17 -0.00067 -0.00012 0.00022
N18 0.00025 0.00051 -0.00027
N19 -0.00046 -0.00081 -0.00023
N20 0.00023 0.00030 -0.00014
N21 -0.00196 -0.00131 -0.00242
N22 -0.03915 0.00356 0.00032
N23 -0.00156 -0.00023 0.00020
N24 -0.00015 -0.00056 0.00000
Se1 0.00033 -0.00058 0.00088
Se2 0.00299 0.00110 -0.00059
Se3 0.00067 0.00061 -0.00003
Se4 -0.00518 0.00546 -0.00084
Se5 -0.00003 0.00118 0.00320
Se6 0.00031 0.00008 0.00054
Yb1 -0.01815 0.00637 -0.01272
Yb2 -0.00118 0.00102 0.00031
Yb3 -0.00095 0.01065 -0.00318
Yb4 -0.00016 -0.00025 0.00079
Yb5 -0.02186 0.00790 0.01384
Yb6 -0.00042 -0.00002 -0.00046
Yb7 0.00681 0.01585 0.00437
Yb8 -0.00025 0.00047 0.00055
Pb1 -0.00839 -0.00178 -0.00138
Pb2 -0.00077 -0.00060 0.00026
Pb3 0.00091 0.00087 -0.00037
Pb4 0.00158 -0.00013 0.00009
Pb5 -0.00032 -0.00001 0.00001
Pb6 -0.00007 -0.00021 0.00047

N4 moved by 0.00334 0.01462 0.00003; energy -224045.901870
N1 0.00098 0.00010 -0.00004
N2 0.00121 0.00020 0.00004
N3 0.00026 0.00077 -0.00080
N4 0.00623 -0.11687 -0.00520
N5 -0.00121 -0.00018 0.00013
N6 0.00018 0.00068 0.00004
N7 -0.00037 -0.00061 -0.00002
N8 0.00039 0.00107 -0.00019
N9 0.00146 0.00178 0.00040
N10 0.00477 0.03784 0.00228
N11 -0.00105 -0.00041 0.00014
N12 -0.00054 -0.00099 0.00017
N13 0.00063 0.00006 -0.00007
N14 0.00164 0.00039 -0.00002
N15 0.00135 0.00008 -0.00082
N16 0.01504 0.03687 0.00164
N17 -0.00067 -0.00012 0.00022
N18 0.00025 0.00050 -0.00027
N19 -0.00046 -0.00081 -0.00023
N20 0.00023 0.00030 -0.00014
N21 0.00271 0.00246 -0.00201
N22 0.00675 -0.01457 -0.00101
N23 -0.00159 -0.00025 0.00018
N24 -0.00015 -0.00056 0.00000
Se1 -0.00045 -0.00140 -0.00253
Se2 -0.00060 -0.00024 0.00298
Se3 0.00059 0.00051 -0.00012
Se4 -0.00414 0.00621 0.00121
Se5 -0.00143 -0.00236 -0.00053
Se6 0.00025 0.00003 0.00066
Yb1 -0.00250 0.01876 -0.01292
Yb2 -0.00114 -0.00036 -0.00006
Yb3 -0.01069 0.00219 0.00421
Yb4 -0.00056 -0.00011 0.00080
Yb5 -0.00453 0.02218 0.01367
Yb6 -0.00243 -0.00006 0.00068
Yb7 -0.01331 0.00072 -0.00255
Yb8 -0.00030 0.00001 0.00070
Pb1 0.00328 0.00749 -0.00064
Pb2 -0.00082 -0.00055 0.00026
Pb3 0.00101 0.00117 -0.00105
Pb4 -0.00020 -0.00154 0.00052
Pb5 -0.00036 -0.00009 0.00003
Pb6 0.00027 -0.00022 0.00022

N4 moved by -0.00334 -0.01462 -0.00003; energy -224045.901886
N1 0.00098 0.00010 -0.00004
N2 0.00131 0.00015 -0.00001
N3 0.00063 0.00009 -0.00090
N4 -0.00615 0.11573 -0.00070
N5 -0.00121 -0.00018 0.00013
N6 0.00019 0.00070 0.00005
N7 -0.00037 -0.00063 -0.00001
N8 0.00038 0.00107 -0.00019
N9 -0.00119 -0.00056 -0.00033
N10 -0.00486 -0.03896 -0.00138
N11 -0.00108 -0.00046 0.00008
N12 -0.00054 -0.00099 0.00017
N13 0.00064 0.00006 -0.00007
N14 0.00155 0.00037 0.00005
N15 0.00103 0.00004 -0.00133
N16 -0.01593 -0.03737 0.00063
N17 -0.00067 -0.00012 0.00022
N18 0.00025 0.00051 -0.00027
N19 -0.00046 -0.00083 -0.00023
N20 0.00023 0.00031 -0.00014
N21 -0.00142 -0.00226 0.00096
N22 -0.00733 0.01404 0.00157
N23 -0.00148 -0.00024 0.00024
N24 -0.00015 -0.00057 0.00000
Se1 -0.00017 0.00039 0.00150
Se2 0.00228 -0.00034 -0.00331
Se3 0.00067 0.00060 -0.00001
Se4 0.00394 -0.00594 -0.00158
Se5 0.00203 0.00136 0.00062
Se6 0.00038 0.00016 0.00072
Yb1 0.00351 -0.02131 0.01385
Yb2 -0.00060 0.00205 0.00090
Yb3 0.00959 -0.00114 -0.00354
Yb4 -0.00088 0.00073 0.00081
Yb5 0.00222 -0.02079 -0.01408
Yb6 -0.00155 -0.00031 0.00020
Yb7 0.01664 0.00268 0.00418
Yb8 0.00051 -0.00050 0.00018
Pb1 -0.00314 -0.00863 0.00114
Pb2 -0.00083 -0.00060 0.00034
Pb3 0.00028 0.00032 0.00013
Pb4 0.00056 0.00112 -0.00046
Pb5 -0.00032 -0.00005 0.00010
Pb6 0.00044 0.00020 -0.00020

N4 moved by 0.00038 0.00169 0.01490; energy -224045.901427
N1 0.00097 0.00010 -0.00003
N2 0.00137 0.00014 0.00007
N3 0.00020 0.00065 -0.00004
N4 0.00211 -0.01653 -0.16919
N5 -0.00120 -0.00017 0.00013
N6 0.00017 0.00049 0.00011
N7 -0.00032 -0.00037 0.00004
N8 0.00039 0.00108 -0.00019
N9 -0.00039 0.00157 -0.00977
N10 0.00127 0.00485 -0.01135
N11 -0.00114 -0.00046 0.00024
N12 -0.00055 -0.00100 0.00018
N13 0.00063 0.00006 -0.00007
N14 0.00159 0.00037 0.00012
N15 0.00106 0.00028 -0.00016
N16 0.00089 0.00384 -0.02878
N17 -0.00067 -0.00012 0.00022
N18 0.00021 0.00024 -0.00023
N19 -0.00047 -0.00060 -0.00018
N20 0.00023 0.00031 -0.00013
N21 -0.00126 0.00212 0.02040
N22 0.00109 -0.00125 -0.01159
N23 -0.00156 -0.00016 0.00028
N24 -0.00015 -0.00057 0.00000
Se1 -0.00151 -0.00171 0.00907
Se2 0.00022 0.00300 -0.00511
Se3 0.00060 0.00051 0.00048
Se4 0.00065 0.00202 0.00283
Se5 -0.00247 0.00035 -0.00547
Se6 0.00059 0.00028 0.00220
Yb1 0.00652 -0.00810 0.04178
Yb2 0.00508 0.00463 0.00022
Yb3 0.00223 0.00352 0.03357
Yb4 -0.00507 0.00599 -0.00016
Yb5 -0.01074 0.01362 0.04702
Yb6 -0.00697 -0.00482 0.00012
Yb7 -0.00439 -0.00228 0.03521
Yb8 0.00465 -0.00566 -0.00045
Pb1 0.00582 -0.00598 0.03542
Pb2 -0.00100 -0.00059 -0.00107
Pb3 0.00038 0.00181 -0.00011
Pb4 0.00011 -0.00053 0.01524
Pb5 -0.00042 -0.00028 -0.00133
Pb6 0.00119 -0.00057 0.00046

N4 moved by -0.00038 -0.00169 -0.01490; energy -224045.901470
N1 0.00099 0.00010 -0.00004
N2 0.00115 0.00020 -0.00004
N3 0.00070 0.00022 -0.00164
N4 -0.00160 0.01456 0.16824
N5 -0.00122 -0.00018 0.00012
N6 0.00020 0.00090 -0.00002
N7 -0.00042 -0.00087 -0.00007
N8 0.00038 0.00106 -0.00019
N9 0.00070 -0.00036 0.00999
N10 -0.00136 -0.00595 0.01171
N11 -0.00099 -0.00041 -0.00002
N12 -0.00053 -0.00098 0.00017
N13 0.00064 0.00006 -0.00007
N14 0.00159 0.00039 -0.00009
N15 0.00132 -0.00016 -0.00199
N16 -0.00178 -0.00420 0.03101
N17 -0.00067 -0.00012 0.00022
N18 0.00029 0.00077 -0.00031
N19 -0.00046 -0.00104 -0.00028
N20 0.00023 0.00030 -0.00014
N21 0.00260 -0.00196 -0.02195
N22 -0.00172 0.00067 0.01193
N23 -0.00151 -0.00032 0.00015
N24 -0.00015 -0.00056 0.00000
Se1 0.00084 0.00061 -0.00988
Se2 0.00145 -0.00367 0.00500
Se3 0.00065 0.00060 -0.00061
Se4 -0.00082 -0.00169 -0.00313
Se5 0.00311 -0.00140 0.00568
Se6 0.00004 -0.00008 -0.00081
Yb1 -0.00545 0.00517 -0.04116
Yb2 -0.00695 -0.00305 0.00064
Yb3 -0.00189 -0.00112 -0.03301
Yb4 0.00369 -0.00546 0.00176
Yb5 0.00798 -0.01146 -0.04710
Yb6 0.00308 0.00456 0.00076
Yb7 0.00647 0.00452 -0.03370
Yb8 -0.00453 0.00525 0.00131
Pb1 -0.00589 0.00521 -0.03915
Pb2 -0.00065 -0.00056 0.00168
Pb3 0.00092 -0.00029 -0.00071
Pb4 0.00025 0.00012 -0.01540
Pb5 -0.00025 0.00015 0.00147
Pb6 -0.00046 0.00054 -0.00035

N5 moved by 0.01500 -0.00003 -0.00002; energy -224045.885719
N1 2.30339 0.38460 -0.00528
N2 0.00131 0.00021 -0.00003
N3 0.00046 0.00044 -0.00084
N4 -0.00009 -0.00052 -0.00185
N5 -2.30573 -0.38409 0.00537
N6 -0.00002 0.00019 -0.00014
N7 0.00022 -0.00002 -0.00009
N8 0.00019 0.00052 0.00003
N9 0.00015 0.00060 0.00010
N10 -0.00007 -0.00059 0.00026
N11 -0.00112 -0.00048 0.00004
N12 -0.00028 -0.00039 0.00037
N13 0.00034 -0.00100 -0.00008
N14 0.00155 0.00035 0.00001
N15 0.00118 0.00006 -0.00106
N16 -0.00044 -0.00021 0.00120
N17 -0.00014 0.00054 0.00023
N18 0.00055 -0.00025 -0.00088
N19 -0.00018 -0.00026 -0.00043
N20 0.00058 -0.00036 0.00037
N21 0.00066 0.00010 -0.00064
N22 -0.00030 -0.00028 0.00026
N23 -0.00149 -0.00021 0.00021
N24 0.00037 -0.00003 0.00014
Se1 -0.00032 -0.00053 -0.00047
Se2 0.00083 -0.00029 -0.00006
Se3 0.00062 0.00057 -0.00004
Se4 -0.00008 0.00015 -0.00014
Se5 0.00030 -0.00053 0.00009
Se6 0.00032 0.00008 0.00072
Yb1 0.00012 -0.00093 -0.00001
Yb2 -0.00090 0.00082 0.00038
Yb3 0.00018 0.00120 0.00034
Yb4 -0.00069 0.00026 0.00081
Yb5 -0.00069 0.00023 -0.00068
Yb6 -0.00195 -0.00015 0.00038
Yb7 0.00103 0.00111 0.00081
Yb8 0.00005 -0.00021 0.00043
Pb1 0.00006 -0.00053 0.00020
Pb2 -0.00076 -0.00058 0.00036
Pb3 0.00064 0.00076 -0.00044
Pb4 0.00017 -0.00019 -0.00008
Pb5 -0.00040 -0.00007 0.00011
Pb6 0.00036 -0.00001 0.00002

N5 moved by -0.01500 0.00003 0.00002; energy -224045.886895
N1 -2.07333 -0.33666 0.00466
N2 0.00122 0.00013 0.00006
N3 0.00045 0.00043 -0.00081
N4 -0.00009 -0.00052 -0.00187
N5 2.07530 0.33600 -0.00457
N6 0.00041 0.00121 0.00024
N7 -0.00098 -0.00123 0.00006
N8 0.00058 0.00162 -0.00041
N9 0.00014 0.00060 0.00007
N10 -0.00007 -0.00059 0.00025
N11 -0.00102 -0.00040 0.00018
N12 -0.00080 -0.00159 -0.00001
N13 0.00094 0.00113 -0.00006
N14 0.00164 0.00042 0.00001
N15 0.00119 0.00007 -0.00107
N16 -0.00044 -0.00021 0.00118
N17 -0.00122 -0.00077 0.00022
N18 -0.00005 0.00128 0.00036
N19 -0.00075 -0.00140 -0.00004
N20 -0.00013 0.00097 -0.00067
N21 0.00067 0.00009 -0.00066
N22 -0.00030 -0.00028 0.00024
N23 -0.00159 -0.00028 0.00022
N24 -0.00069 -0.00110 -0.00016
Se1 -0.00032 -0.00053 -0.00047
Se2 0.00083 -0.00029 -0.00007
Se3 0.00063 0.00054 -0.00010
Se4 -0.00008 0.00015 -0.00014
Se5 0.00030 -0.00053 0.00008
Se6 0.00031 0.00012 0.00065
Yb1 0.00012 -0.00093 0.00000
Yb2 -0.00089 0.00081 0.00038
Yb3 0.00018 0.00120 0.00036
Yb4 -0.00069 0.00026 0.00082
Yb5 -0.00069 0.00023 -0.00067
Yb6 -0.00196 -0.00014 0.00039
Yb7 0.00103 0.00111 0.00082
Yb8 0.00007 -0.00021 0.00045
Pb1 0.00006 -0.00053 0.00022
Pb2 -0.00089 -0.00057 0.00024
Pb3 0.00065 0.00075 -0.00042
Pb4 0.00017 -0.00019 -0.00007
Pb5 -0.00027 -0.00007 0.00002
Pb6 0.00035 -0.00001 0.00004

N5 moved by 0.00334 0.01462 0.00003; energy -224045.900328
N1 0.84351 0.12782 -0.00199
N2 0.00129 0.00021 -0.00001
N3 0.00046 0.00044 -0.00083
N4 -0.00009 -0.00052 -0.00186
N5 -0.84365 -0.13065 0.00195
N6 -0.00011 0.00115 -0.00080
N7 -0.00005 -0.00053 0.00004
N8 0.00010 0.00152 0.00074
N9 0.00015 0.00060 0.00009
N10 -0.00007 -0.00059 0.00026
N11 -0.00110 -0.00047 0.00008
N12 -0.00018 -0.00052 -0.00013
N13 -0.00052 0.00071 -0.00008
N14 0.00156 0.00035 0.00002
N15 0.00118 0.00006 -0.00107
N16 -0.00044 -0.00021 0.00119
N17 0.00014 0.00011 0.00024
N18 -0.00001 0.00047 -0.00004
N19 -0.00011 -0.00042 0.00005
N20 -0.00003 0.00024 -0.00032
N21 0.00066 0.00010 -0.00065
N22 -0.00030 -0.00028 0.00026
N23 -0.00150 -0.00022 0.00022
N24 0.00018 -0.00044 -0.00002
Se1 -0.00032 -0.00053 -0.00047
Se2 0.00083 -0.00029 -0.00007
Se3 0.00062 0.00057 -0.00006
Se4 -0.00008 0.00015 -0.00014
Se5 0.00030 -0.00053 0.00009
Se6 0.00033 0.00008 0.00070
Yb1 0.00012 -0.00093 -0.00001
Yb2 -0.00090 0.00081 0.00038
Yb3 0.00018 0.00120 0.00035
Yb4 -0.00069 0.00026 0.00081
Yb5 -0.00069 0.00023 -0.00067
Yb6 -0.00196 -0.00015 0.00039
Yb7 0.00103 0.00111 0.00081
Yb8 0.00006 -0.00021 0.00044
Pb1 0.00006 -0.00053 0.00020
Pb2 -0.00078 -0.00056 0.00032
Pb3 0.00065 0.00076 -0.00044
Pb4 0.00017 -0.00019 -0.00008
Pb5 -0.00038 -0.00008 0.00008
Pb6 0.00036 -0.00002 0.00002

N5 moved by -0.00334 -0.01462 -0.00003; energy -224045.900257
N1 -0.83020 -0.14755 0.00184
N2 0.00124 0.00013 0.00004
N3 0.00045 0.00043 -0.00083
N4 -0.00009 -0.00052 -0.00187
N5 0.82991 0.15025 -0.00161
N6 0.00048 0.00024 0.00093
N7 -0.00070 -0.00075 -0.00007
N8 0.00067 0.00061 -0.00115
N9 0.00014 0.00060 0.00008
N10 -0.00007 -0.00059 0.00025
N11 -0.00104 -0.00041 0.00014
N12 -0.00090 -0.00146 0.00047
N13 0.00173 -0.00054 -0.00006
N14 0.00164 0.00041 0.00001
N15 0.00119 0.00007 -0.00106
N16 -0.00044 -0.00021 0.00119
N17 -0.00145 -0.00037 0.00021
N18 0.00053 0.00058 -0.00050
N19 -0.00081 -0.00124 -0.00050
N20 0.00050 0.00040 0.00005
N21 0.00067 0.00009 -0.00066
N22 -0.00030 -0.00028 0.00025
N23 -0.00158 -0.00027 0.00021
N24 -0.00049 -0.00071 0.00002
Se1 -0.00032 -0.00053 -0.00047
Se2 0.00083 -0.00029 -0.00007
Se3 0.00063 0.00055 -0.00008
Se4 -0.00008 0.00015 -0.00014
Se5 0.00030 -0.00053 0.00008
Se6 0.00030 0.00011 0.00067
Yb1 0.00012 -0.00093 0.00000
Yb2 -0.00090 0.00082 0.00038
Yb3 0.00018 0.00120 0.00035
Yb4 -0.00069 0.00026 0.00082
Yb5 -0.00069 0.00023 -0.00067
Yb6 -0.00196 -0.00015 0.00039
Yb7 0.00103 0.00111 0.00082
Yb8 0.00006 -0.00021 0.00044
Pb1 0.00006 -0.00053 0.00021
Pb2 -0.00087 -0.00059 0.00028
Pb3 0.00065 0.00075 -0.00043
Pb4 0.00017 -0.00019 -0.00007
Pb5 -0.00029 -0.00006 0.00005
Pb6 0.00036 -0.00001 0.00004

N5 moved by 0.00038 0.00169 0.01490; energy -224045.902666
N1 0.07675 0.01244 -0.00069
N2 0.00122 0.00015 -0.00003
N3 0.00046 0.00043 -0.00083
N4 -0.00009 -0.00052 -0.00186
N5 -0.07685 -0.01294 -0.00309
N6 0.00035 0.00020 0.00078
N7 -0.00058 -0.00038 -0.00004
N8 0.00017 0.00170 0.00079
N9 0.00015 0.00060 0.00009
N10 -0.00007 -0.00059 0.00026
N11 -0.00100 -0.00042 0.00006
N12 -0.00048 -0.00111 0.00022
N13 0.00050 0.00015 -0.00011
N14 0.00159 0.00039 0.00001
N15 0.00118 0.00006 -0.00106
N16 -0.00044 -0.00021 0.00119
N17 -0.00058 -0.00010 0.00042
N18 -0.00081 0.00062 0.00087
N19 -0.00046 -0.00062 -0.00010
N20 0.00109 0.00028 0.00071
N21 0.00066 0.00009 -0.00065
N22 -0.00030 -0.00028 0.00025
N23 -0.00153 -0.00024 0.00021
N24 0.00017 -0.00080 0.00006
Se1 -0.00032 -0.00053 -0.00048
Se2 0.00083 -0.00029 -0.00007
Se3 0.00062 0.00056 -0.00008
Se4 -0.00008 0.00015 -0.00014
Se5 0.00030 -0.00053 0.00008
Se6 0.00032 0.00009 0.00068
Yb1 0.00012 -0.00093 -0.00001
Yb2 -0.00090 0.00082 0.00038
Yb3 0.00018 0.00120 0.00035
Yb4 -0.00069 0.00026 0.00081
Yb5 -0.00069 0.00023 -0.00067
Yb6 -0.00196 -0.00015 0.00039
Yb7 0.00103 0.00111 0.00082
Yb8 0.00006 -0.00020 0.00044
Pb1 0.00006 -0.00053 0.00021
Pb2 -0.00081 -0.00057 0.00029
Pb3 0.00065 0.00076 -0.00044
Pb4 0.00017 -0.00019 -0.00008
Pb5 -0.00036 -0.00008 0.00002
Pb6 0.00036 -0.00002 0.00003

N5 moved by -0.00038 -0.00169 -0.01490; energy -224045.902645
N1 -0.10462 -0.01744 -0.00181
N2 0.00131 0.00019 0.00006
N3 0.00045 0.00043 -0.00082
N4 -0.00009 -0.00052 -0.00186
N5 0.10439 0.01781 0.00580
N6 0.00004 0.00117 -0.00066
N7 -0.00017 -0.00087 0.00002
N8 0.00061 0.00040 -0.00122
N9 0.00014 0.00060 0.00008
N10 -0.00007 -0.00059 0.00025
N11 -0.00114 -0.00046 0.00015
N12 -0.00061 -0.00087 0.00011
N13 0.00076 -0.00001 -0.00003
N14 0.00160 0.00038 0.00002
N15 0.00119 0.00007 -0.00107
N16 -0.00044 -0.00021 0.00119
N17 -0.00076 -0.00015 0.00003
N18 0.00126 0.00042 -0.00137
N19 -0.00047 -0.00103 -0.00034
N20 -0.00068 0.00032 -0.00101
N21 0.00066 0.00009 -0.00066
N22 -0.00030 -0.00028 0.00025
N23 -0.00154 -0.00024 0.00022
N24 -0.00048 -0.00032 -0.00008
Se1 -0.00032 -0.00053 -0.00047
Se2 0.00083 -0.00029 -0.00007
Se3 0.00063 0.00055 -0.00006
Se4 -0.00008 0.00015 -0.00014
Se5 0.00030 -0.00053 0.00008
Se6 0.00031 0.00010 0.00069
Yb1 0.00012 -0.00093 0.00000
Yb2 -0.00090 0.00081 0.00038
Yb3 0.00018 0.00120 0.00035
Yb4 -0.00069 0.00027 0.00082
Yb5 -0.00069 0.00023 -0.00067
Yb6 -0.00196 -0.00015 0.00039
Yb7 0.00103 0.00111 0.00082
Yb8 0.00006 -0.00021 0.00045
Pb1 0.00006 -0.00053 0.00021
Pb2 -0.00084 -0.00058 0.00031
Pb3 0.00065 0.00075 -0.00043
Pb4 0.00017 -0.00019 -0.00007
Pb5 -0.00031 -0.00006 0.00010
Pb6 0.00036 -0.00001 0.00003

N6 moved by 0.01500 -0.00003 -0.00002; energy -224045.899875
N1 0.00128 0.00039 0.00000
N2 0.00127 0.00017 0.00001
N3 0.00047 0.00039 -0.00071
N4 -0.00009 -0.00052 -0.00188
N5 -0.00144 -0.00043 0.00032
N6 -0.38298 -0.81838 0.00801
N7 -0.00034 -0.00152 -0.00005
N8 0.00035 0.00103 -0.00016
N9 0.00014 0.00061 0.00016
N10 -0.00007 -0.00059 0.00024
N11 -0.00107 -0.00044 0.00011
N12 -0.00050 -0.00095 0.00020
N13 0.00120 0.00030 0.00024
N14 0.00160 0.00038 0.00001
N15 0.00122 0.00007 -0.00106
N16 -0.00044 -0.00021 0.00119
N17 -0.00028 -0.00050 -0.00080
N18 0.00088 0.00106 -0.00027
N19 0.38047 0.81889 -0.00714
N20 0.00026 0.00034 -0.00014
N21 0.00069 0.00005 -0.00063
N22 -0.00030 -0.00028 0.00024
N23 -0.00154 -0.00024 0.00022
N24 -0.00019 -0.00060 -0.00001
Se1 -0.00032 -0.00053 -0.00048
Se2 0.00083 -0.00030 -0.00009
Se3 0.00077 0.00019 0.00039
Se4 -0.00008 0.00015 -0.00014
Se5 0.00030 -0.00053 0.00007
Se6 0.00051 0.00009 0.00024
Yb1 0.00012 -0.00093 0.00001
Yb2 -0.00089 0.00080 0.00039
Yb3 0.00017 0.00120 0.00036
Yb4 -0.00076 0.00037 0.00074
Yb5 -0.00069 0.00023 -0.00066
Yb6 -0.00200 -0.00014 0.00040
Yb7 0.00103 0.00111 0.00083
Yb8 0.00011 -0.00026 0.00036
Pb1 0.00006 -0.00053 0.00022
Pb2 -0.00071 -0.00083 0.00007
Pb3 0.00065 0.00075 -0.00042
Pb4 0.00018 -0.00019 -0.00008
Pb5 -0.00027 0.00039 -0.00039
Pb6 0.00036 -0.00001 0.00004

N6 moved by -0.01500 0.00003 0.00002; energy -224045.899944
N1 0.00070 -0.00019 -0.00007
N2 0.00126 0.00017 0.00001
N3 0.00043 0.00047 -0.00096
N4 -0.00009 -0.00052 -0.00185
N5 -0.00100 0.00008 -0.00006
N6 0.36847 0.84215 -0.00810
N7 -0.00041 0.00033 0.00002
N8 0.00042 0.00110 -0.00022
N9 0.00015 0.00059 0.00001
N10 -0.00007 -0.00059 0.00026
N11 -0.00107 -0.00044 0.00011
N12 -0.00058 -0.00101 0.00014
N13 0.00007 -0.00018 -0.00037
N14 0.00160 0.00038 0.00001
N15 0.00115 0.00006 -0.00107
N16 -0.00043 -0.00022 0.00119
N17 -0.00105 0.00026 0.00121
N18 -0.00037 -0.00008 -0.00027
N19 -0.36648 -0.84292 0.00689
N20 0.00019 0.00026 -0.00013
N21 0.00064 0.00013 -0.00067
N22 -0.00030 -0.00028 0.00026
N23 -0.00154 -0.00024 0.00021
N24 -0.00011 -0.00052 0.00000
Se1 -0.00032 -0.00053 -0.00047
Se2 0.00083 -0.00029 -0.00005
Se3 0.00048 0.00092 -0.00051
Se4 -0.00008 0.00015 -0.00014
Se5 0.00030 -0.00052 0.00010
Se6 0.00009 0.00010 0.00116
Yb1 0.00012 -0.00092 -0.00001
Yb2 -0.00092 0.00083 0.00037
Yb3 0.00018 0.00121 0.00034
Yb4 -0.00062 0.00016 0.00088
Yb5 -0.00069 0.00022 -0.00068
Yb6 -0.00191 -0.00016 0.00038
Yb7 0.00102 0.00111 0.00081
Yb8 0.00001 -0.00016 0.00051
Pb1 0.00006 -0.00053 0.00020
Pb2 -0.00093 -0.00034 0.00052
Pb3 0.00065 0.00076 -0.00044
Pb4 0.00017 -0.00020 -0.00007
Pb5 -0.00040 -0.00052 0.00051
Pb6 0.00036 -0.00002 0.00002

N6 moved by 0.00334 0.01462 0.00003; energy -224045.887168
N1 0.00160 0.00046 -0.00019
N2 0.00125 0.00017 0.00001
N3 0.00028 0.00045 -0.00104
N4 -0.00008 -0.00052 -0.00208
N5 -0.00176 0.00034 -0.00037
N6 -0.84619 -1.89784 0.01808
N7 -0.00120 -0.00043 -0.00003
N8 0.00034 0.00101 -0.00012
N9 0.00009 0.00065 0.00006
N10 -0.00007 -0.00059 0.00006
N11 -0.00105 -0.00044 0.00010
N12 -0.00050 -0.00093 0.00022
N13 0.00134 0.00019 -0.00026
N14 0.00158 0.00039 0.00001
N15 0.00134 0.00004 -0.00133
N16 -0.00044 -0.00021 0.00101
N17 -0.00133 -0.00018 0.00004
N18 0.00088 0.00063 -0.00030
N19 0.84616 1.89606 -0.01589
N20 0.00027 0.00034 -0.00014
N21 0.00071 0.00010 -0.00056
N22 -0.00031 -0.00028 0.00006
N23 -0.00152 -0.00025 0.00021
N24 -0.00019 -0.00060 0.00000
Se1 -0.00032 -0.00053 -0.00056
Se2 0.00082 -0.00030 -0.00021
Se3 0.00056 0.00022 -0.00010
Se4 -0.00009 0.00015 -0.00023
Se5 0.00031 -0.00054 -0.00005
Se6 -0.00009 0.00075 0.00144
Yb1 0.00013 -0.00093 0.00014
Yb2 -0.00092 0.00080 0.00053
Yb3 0.00017 0.00120 0.00052
Yb4 -0.00062 0.00016 0.00052
Yb5 -0.00070 0.00023 -0.00053
Yb6 -0.00197 -0.00012 0.00044
Yb7 0.00103 0.00111 0.00098
Yb8 0.00005 -0.00019 0.00024
Pb1 0.00005 -0.00052 0.00037
Pb2 -0.00069 -0.00116 -0.00020
Pb3 0.00065 0.00075 -0.00027
Pb4 0.00018 -0.00019 0.00010
Pb5 -0.00014 0.00060 -0.00089
Pb6 0.00036 -0.00001 0.00019

N6 moved by -0.00334 -0.01462 -0.00003; energy -224045.886035
N1 0.00037 -0.00025 0.00011
N2 0.00128 0.00017 0.00002
N3 0.00062 0.00041 -0.00061
N4 -0.00009 -0.00052 -0.00167
N5 -0.00066 -0.00068 0.00060
N6 0.95117 2.10357 -0.02024
N7 0.00045 -0.00082 0.00000
N8 0.00042 0.00111 -0.00026
N9 0.00020 0.00056 0.00009
N10 -0.00008 -0.00059 0.00043
N11 -0.00109 -0.00044 0.00011
N12 -0.00058 -0.00103 0.00012
N13 -0.00006 -0.00006 0.00014
N14 0.00161 0.00038 0.00001
N15 0.00103 0.00009 -0.00079
N16 -0.00043 -0.00022 0.00135
N17 -0.00002 -0.00007 0.00040
N18 -0.00037 0.00041 -0.00024
N19 -0.95164 -2.10212 0.01794
N20 0.00019 0.00026 -0.00014
N21 0.00061 0.00009 -0.00075
N22 -0.00029 -0.00029 0.00042
N23 -0.00155 -0.00024 0.00022
N24 -0.00011 -0.00052 0.00000
Se1 -0.00032 -0.00053 -0.00039
Se2 0.00084 -0.00029 0.00006
Se3 0.00066 0.00089 -0.00008
Se4 -0.00008 0.00015 -0.00006
Se5 0.00029 -0.00052 0.00021
Se6 0.00072 -0.00054 -0.00007
Yb1 0.00011 -0.00092 -0.00013
Yb2 -0.00088 0.00084 0.00024
Yb3 0.00018 0.00121 0.00020
Yb4 -0.00075 0.00036 0.00112
Yb5 -0.00069 0.00022 -0.00080
Yb6 -0.00195 -0.00017 0.00035
Yb7 0.00102 0.00111 0.00067
Yb8 0.00006 -0.00022 0.00064
Pb1 0.00007 -0.00054 0.00006
Pb2 -0.00098 -0.00003 0.00067
Pb3 0.00065 0.00076 -0.00058
Pb4 0.00017 -0.00019 -0.00023
Pb5 -0.00052 -0.00072 0.00093
Pb6 0.00036 -0.00002 -0.00011

N6 moved by 0.00038 0.00169 0.01490; energy -224045.902480
N1 0.00123 -0.00018 0.00002
N2 0.00127 0.00017 0.00001
N3 0.00040 0.00038 -0.00009
N4 -0.00008 -0.00052 -0.00182
N5 -0.00146 -0.00094 0.00088
N6 -0.10056 -0.22410 -0.00573
N7 -0.00046 -0.00057 0.00000
N8 0.00035 0.00099 -0.00022
N9 0.00011 0.00064 0.00016
N10 -0.00007 -0.00059 0.00027
N11 -0.00107 -0.00043 0.00011
N12 -0.00051 -0.00094 0.00014
N13 0.00085 0.00000 -0.00003
N14 0.00160 0.00038 0.00001
N15 0.00129 0.00000 -0.00186
N16 -0.00044 -0.00021 0.00121
N17 -0.00130 0.00022 0.00117
N18 0.00030 0.00050 -0.00015
N19 0.10084 0.22457 0.00102
N20 0.00024 0.00030 -0.00015
N21 0.00071 0.00009 -0.00051
N22 -0.00030 -0.00028 0.00027
N23 -0.00154 -0.00024 0.00021
N24 -0.00016 -0.00056 0.00000
Se1 -0.00032 -0.00053 -0.00047
Se2 0.00083 -0.00030 -0.00009
Se3 0.00126 0.00003 0.00059
Se4 -0.00008 0.00015 -0.00013
Se5 0.00030 -0.00053 0.00010
Se6 -0.00005 0.00064 0.00189
Yb1 0.00012 -0.00092 -0.00002
Yb2 -0.00066 0.00046 0.00036
Yb3 0.00017 0.00121 0.00034
Yb4 -0.00087 0.00004 0.00077
Yb5 -0.00069 0.00022 -0.00068
Yb6 -0.00220 0.00021 0.00035
Yb7 0.00103 0.00110 0.00081
Yb8 0.00026 0.00000 0.00044
Pb1 0.00006 -0.00053 0.00017
Pb2 -0.00081 -0.00027 0.00040
Pb3 0.00065 0.00076 -0.00045
Pb4 0.00017 -0.00019 -0.00009
Pb5 -0.00079 -0.00013 0.00077
Pb6 0.00036 -0.00001 0.00002

N6 moved by -0.00038 -0.00169 -0.01490; energy -224045.902522
N1 0.00073 0.00039 -0.00009
N2 0.00126 0.00017 0.00002
N3 0.00051 0.00048 -0.00155
N4 -0.00009 -0.00051 -0.00190
N5 -0.00095 0.00062 -0.00065
N6 0.08974 0.20027 -0.00032
N7 -0.00030 -0.00067 -0.00003
N8 0.00042 0.00113 -0.00015
N9 0.00018 0.00057 0.00001
N10 -0.00007 -0.00059 0.00024
N11 -0.00107 -0.00044 0.00011
N12 -0.00057 -0.00103 0.00020
N13 0.00041 0.00013 -0.00012
N14 0.00160 0.00038 0.00001
N15 0.00109 0.00013 -0.00028
N16 -0.00043 -0.00022 0.00117
N17 -0.00001 -0.00049 -0.00076
N18 0.00022 0.00052 -0.00039
N19 -0.09062 -0.20103 0.00465
N20 0.00022 0.00030 -0.00013
N21 0.00062 0.00009 -0.00079
N22 -0.00030 -0.00028 0.00023
N23 -0.00154 -0.00024 0.00022
N24 -0.00014 -0.00056 0.00000
Se1 -0.00032 -0.00053 -0.00048
Se2 0.00084 -0.00029 -0.00004
Se3 0.00002 0.00107 -0.00071
Se4 -0.00008 0.00015 -0.00015
Se5 0.00030 -0.00053 0.00007
Se6 0.00067 -0.00043 -0.00049
Yb1 0.00012 -0.00093 0.00001
Yb2 -0.00114 0.00117 0.00040
Yb3 0.00018 0.00119 0.00036
Yb4 -0.00052 0.00049 0.00086
Yb5 -0.00069 0.00023 -0.00066
Yb6 -0.00172 -0.00050 0.00043
Yb7 0.00102 0.00112 0.00083
Yb8 -0.00013 -0.00041 0.00044
Pb1 0.00006 -0.00054 0.00025
Pb2 -0.00084 -0.00088 0.00024
Pb3 0.00065 0.00075 -0.00042
Pb4 0.00017 -0.00020 -0.00006
Pb5 0.00012 0.00000 -0.00064
Pb6 0.00036 -0.00001 0.00005

N7 moved by 0.01500 -0.00003 -0.00002; energy -224045.898856
N1 0.00129 -0.00025 0.00097
N2 0.00127 0.00017 0.00001
N3 0.00047 0.00040 -0.00108
N4 -0.00008 -0.00052 -0.00181
N5 -0.00061 0.00003 -0.00012
N6 0.00023 -0.00019 0.00006
N7 -0.51478 -0.95801 -0.01271
N8 0.00034 0.00103 -0.00018
N9 0.00015 0.00059 0.00008
N10 -0.00007 -0.00059 0.00029
N11 -0.00107 -0.00044 0.00011
N12 -0.00050 -0.00095 0.00017
N13 0.00029 -0.00021 -0.00029
N14 0.00160 0.00038 0.00001
N15 0.00118 0.00010 -0.00111
N16 -0.00044 -0.00021 0.00122
N17 -0.00025 0.00018 0.00018
N18 0.51246 0.95858 0.01093
N19 0.00016 -0.00033 -0.00022
N20 0.00027 0.00034 -0.00017
N21 0.00069 0.00006 -0.00061
N22 -0.00030 -0.00028 0.00029
N23 -0.00154 -0.00024 0.00022
N24 -0.00018 -0.00060 -0.00004
Se1 -0.00032 -0.00053 -0.00046
Se2 0.00083 -0.00029 -0.00004
Se3 0.00061 0.00016 -0.00032
Se4 -0.00008 0.00015 -0.00012
Se5 0.00030 -0.00053 0.00010
Se6 0.00061 0.00014 0.00129
Yb1 0.00012 -0.00092 -0.00003
Yb2 -0.00096 0.00086 0.00037
Yb3 0.00018 0.00121 0.00032
Yb4 -0.00064 0.00024 0.00091
Yb5 -0.00069 0.00022 -0.00070
Yb6 -0.00190 -0.00018 0.00039
Yb7 0.00102 0.00111 0.00079
Yb8 -0.00004 -0.00013 0.00049
Pb1 0.00006 -0.00053 0.00017
Pb2 -0.00070 -0.00081 0.00056
Pb3 0.00065 0.00075 -0.00046
Pb4 0.00017 -0.00019 -0.00010
Pb5 -0.00018 0.00036 0.00062
Pb6 0.00036 -0.00001 0.00000

N7 moved by -0.01500 0.00003 0.00002; energy -224045.898830
N1 0.00066 0.00046 -0.00108
N2 0.00126 0.00017 0.00002
N3 0.00044 0.00047 -0.00058
N4 -0.00009 -0.00052 -0.00192
N5 -0.00181 -0.00037 0.00037
N6 0.00016 0.00153 0.00003
N7 0.52142 0.91679 0.01212
N8 0.00043 0.00110 -0.00020
N9 0.00014 0.00061 0.00009
N10 -0.00007 -0.00059 0.00021
N11 -0.00106 -0.00044 0.00011
N12 -0.00058 -0.00102 0.00017
N13 0.00100 0.00034 0.00016
N14 0.00160 0.00038 0.00001
N15 0.00119 0.00003 -0.00102
N16 -0.00044 -0.00021 0.00116
N17 -0.00111 -0.00041 0.00027
N18 -0.51934 -0.91756 -0.01090
N19 -0.00110 -0.00127 -0.00024
N20 0.00019 0.00026 -0.00011
N21 0.00064 0.00012 -0.00069
N22 -0.00030 -0.00028 0.00021
N23 -0.00154 -0.00024 0.00021
N24 -0.00011 -0.00052 0.00004
Se1 -0.00032 -0.00053 -0.00049
Se2 0.00084 -0.00030 -0.00010
Se3 0.00064 0.00096 0.00019
Se4 -0.00008 0.00015 -0.00016
Se5 0.00030 -0.00052 0.00006
Se6 0.00002 0.00005 0.00011
Yb1 0.00012 -0.00093 0.00003
Yb2 -0.00084 0.00077 0.00040
Yb3 0.00017 0.00120 0.00038
Yb4 -0.00074 0.00029 0.00072
Yb5 -0.00069 0.00023 -0.00064
Yb6 -0.00201 -0.00012 0.00039
Yb7 0.00103 0.00111 0.00085
Yb8 0.00016 -0.00029 0.00039
Pb1 0.00006 -0.00053 0.00025
Pb2 -0.00094 -0.00034 0.00003
Pb3 0.00065 0.00075 -0.00040
Pb4 0.00017 -0.00020 -0.00004
Pb5 -0.00049 -0.00049 -0.00050
Pb6 0.00036 -0.00001 0.00006

N7 moved by 0.00334 0.01462 0.00003; energy -224045.886704
N1 0.00029 0.00016 0.00002
N2 0.00129 0.00017 0.00002
N3 0.00043 0.00040 -0.00068
N4 -0.00008 -0.00051 -0.00162
N5 -0.00049 -0.00016 0.00030
N6 -0.00070 0.00091 0.00007
N7 -1.09498 -1.97624 -0.02555
N8 0.00035 0.00104 -0.00020
N9 0.00010 0.00063 0.00020
N10 -0.00008 -0.00058 0.00046
N11 -0.00109 -0.00043 0.00011
N12 -0.00051 -0.00096 0.00017
N13 0.00008 0.00061 0.00041
N14 0.00162 0.00038 0.00002
N15 0.00123 0.00016 -0.00089
N16 -0.00044 -0.00021 0.00140
N17 -0.00006 0.00019 0.00039
N18 1.09494 1.97435 0.02289
N19 0.00025 -0.00074 -0.00021
N20 0.00025 0.00034 -0.00018
N21 0.00067 0.00009 -0.00065
N22 -0.00030 -0.00029 0.00046
N23 -0.00156 -0.00024 0.00022
N24 -0.00018 -0.00060 -0.00007
Se1 -0.00032 -0.00054 -0.00037
Se2 0.00082 -0.00028 0.00007
Se3 0.00045 0.00024 0.00016
Se4 -0.00008 0.00015 -0.00005
Se5 0.00030 -0.00054 0.00021
Se6 0.00021 0.00084 0.00003
Yb1 0.00011 -0.00092 -0.00015
Yb2 -0.00089 0.00084 0.00023
Yb3 0.00018 0.00121 0.00017
Yb4 -0.00069 0.00027 0.00101
Yb5 -0.00069 0.00022 -0.00082
Yb6 -0.00195 -0.00017 0.00029
Yb7 0.00103 0.00111 0.00065
Yb8 0.00013 -0.00027 0.00063
Pb1 0.00007 -0.00055 0.00002
Pb2 -0.00102 -0.00070 0.00078
Pb3 0.00065 0.00076 -0.00060
Pb4 0.00017 -0.00019 -0.00028
Pb5 0.00013 0.00019 0.00105
Pb6 0.00036 -0.00002 -0.00014

N7 moved by -0.00334 -0.01462 -0.00003; energy -224045.887756
N1 0.00168 0.00006 -0.00011
N2 0.00124 0.00018 0.00001
N3 0.00049 0.00046 -0.00096
N4 -0.00009 -0.00052 -0.00213
N5 -0.00194 -0.00020 -0.00004
N6 0.00109 0.00049 0.00002
N7 0.97461 1.79052 0.02293
N8 0.00042 0.00109 -0.00018
N9 0.00020 0.00057 -0.00005
N10 -0.00007 -0.00060 0.00002
N11 -0.00104 -0.00044 0.00010
N12 -0.00057 -0.00101 0.00017
N13 0.00118 -0.00050 -0.00057
N14 0.00157 0.00039 0.00001
N15 0.00113 -0.00003 -0.00122
N16 -0.00043 -0.00021 0.00096
N17 -0.00128 -0.00044 0.00005
N18 -0.97482 -1.78878 -0.02056
N19 -0.00117 -0.00093 -0.00024
N20 0.00020 0.00026 -0.00009
N21 0.00066 0.00009 -0.00067
N22 -0.00031 -0.00028 0.00002
N23 -0.00152 -0.00025 0.00021
N24 -0.00012 -0.00052 0.00007
Se1 -0.00032 -0.00053 -0.00058
Se2 0.00084 -0.00031 -0.00021
Se3 0.00082 0.00086 -0.00034
Se4 -0.00009 0.00015 -0.00024
Se5 0.00030 -0.00052 -0.00006
Se6 0.00041 -0.00066 0.00133
Yb1 0.00013 -0.00093 0.00016
Yb2 -0.00090 0.00079 0.00054
Yb3 0.00017 0.00120 0.00055
Yb4 -0.00069 0.00025 0.00062
Yb5 -0.00070 0.00023 -0.00051
Yb6 -0.00196 -0.00012 0.00050
Yb7 0.00103 0.00111 0.00100
Yb8 -0.00001 -0.00014 0.00026
Pb1 0.00005 -0.00052 0.00042
Pb2 -0.00059 -0.00042 -0.00031
Pb3 0.00065 0.00075 -0.00024
Pb4 0.00017 -0.00020 0.00015
Pb5 -0.00082 -0.00034 -0.00103
Pb6 0.00036 -0.00001 0.00022

N7 moved by 0.00038 0.00169 0.01490; energy -224045.902455
N1 0.00150 -0.00028 0.00107
N2 0.00127 0.00017 0.00001
N3 0.00055 0.00045 -0.00018
N4 -0.00008 -0.00052 -0.00177
N5 -0.00120 -0.00011 0.00010
N6 0.00006 0.00071 0.00006
N7 -0.12525 -0.22702 -0.00453
N8 0.00038 0.00105 -0.00019
N9 0.00017 0.00056 0.00015
N10 -0.00007 -0.00059 0.00031
N11 -0.00107 -0.00044 0.00011
N12 -0.00054 -0.00098 0.00016
N13 0.00073 0.00093 0.00078
N14 0.00160 0.00038 0.00001
N15 0.00121 0.00001 -0.00177
N16 -0.00044 -0.00022 0.00124
N17 -0.00076 0.00021 0.00032
N18 0.12431 0.22587 -0.00086
N19 -0.00037 -0.00078 -0.00010
N20 0.00021 0.00026 -0.00018
N21 0.00066 0.00012 -0.00050
N22 -0.00030 -0.00028 0.00030
N23 -0.00154 -0.00024 0.00021
N24 -0.00012 -0.00050 -0.00005
Se1 -0.00032 -0.00053 -0.00045
Se2 0.00083 -0.00029 -0.00006
Se3 0.00026 0.00097 0.00058
Se4 -0.00008 0.00015 -0.00012
Se5 0.00030 -0.00053 0.00012
Se6 0.00078 -0.00055 0.00195
Yb1 0.00011 -0.00092 -0.00004
Yb2 -0.00068 0.00049 0.00035
Yb3 0.00018 0.00122 0.00030
Yb4 -0.00085 0.00004 0.00086
Yb5 -0.00069 0.00022 -0.00071
Yb6 -0.00217 0.00019 0.00035
Yb7 0.00103 0.00110 0.00077
Yb8 0.00019 0.00003 0.00046
Pb1 0.00006 -0.00053 0.00013
Pb2 -0.00104 -0.00067 0.00035
Pb3 0.00065 0.00076 -0.00048
Pb4 0.00018 -0.00020 -0.00012
Pb5 0.00000 0.00037 0.00103
Pb6 0.00036 -0.00002 -0.00002

N7 moved by -0.00038 -0.00169 -0.01490; energy -224045.902406
N1 0.00044 0.00050 -0.00118
N2 0.00126 0.00017 0.00002
N3 0.00036 0.00041 -0.00145
N4 -0.00009 -0.00052 -0.00195
N5 -0.00122 -0.00026 0.00014
N6 0.00033 0.00068 0.00003
N7 0.13703 0.24916 0.01207
N8 0.00038 0.00107 -0.00019
N9 0.00012 0.00064 0.00002
N10 -0.00007 -0.00059 0.00020
N11 -0.00106 -0.00044 0.00011
N12 -0.00054 -0.00099 0.00018
N13 0.00053 -0.00086 -0.00095
N14 0.00159 0.00038 0.00001
N15 0.00116 0.00011 -0.00037
N16 -0.00044 -0.00021 0.00114
N17 -0.00057 -0.00046 0.00012
N18 -0.13631 -0.24817 -0.00729
N19 -0.00057 -0.00087 -0.00036
N20 0.00025 0.00034 -0.00009
N21 0.00067 0.00007 -0.00080
N22 -0.00030 -0.00028 0.00020
N23 -0.00154 -0.00024 0.00022
N24 -0.00017 -0.00062 0.00005
Se1 -0.00032 -0.00053 -0.00050
Se2 0.00083 -0.00029 -0.00007
Se3 0.00098 0.00015 -0.00071
Se4 -0.00008 0.00015 -0.00016
Se5 0.00030 -0.00053 0.00005
Se6 -0.00013 0.00072 -0.00053
Yb1 0.00012 -0.00093 0.00004
Yb2 -0.00111 0.00113 0.00041
Yb3 0.00018 0.00119 0.00039
Yb4 -0.00053 0.00048 0.00077
Yb5 -0.00070 0.00023 -0.00063
Yb6 -0.00175 -0.00047 0.00042
Yb7 0.00103 0.00112 0.00086
Yb8 -0.00007 -0.00043 0.00042
Pb1 0.00007 -0.00054 0.00029
Pb2 -0.00062 -0.00047 0.00027
Pb3 0.00065 0.00075 -0.00038
Pb4 0.00017 -0.00019 -0.00003
Pb5 -0.00066 -0.00051 -0.00088
Pb6 0.00036 -0.00001 0.00008

N8 moved by 0.01500 -0.00003 -0.00002; energy -224045.899980
N1 0.00125 0.00041 -0.00007
N2 0.00151 0.00048 0.00008
N3 0.00045 0.00043 -0.00082
N4 -0.00009 -0.00051 -0.00185
N5 -0.00141 -0.00043 -0.00007
N6 0.00015 0.00066 0.00001
N7 -0.00041 -0.00064 -0.00001
N8 -0.36925 -0.80893 0.00424
N9 0.00014 0.00060 0.00009
N10 -0.00008 -0.00059 0.00025
N11 -0.00125 -0.00072 0.00035
N12 0.36647 0.80972 -0.00434
N13 0.00116 0.00029 -0.00034
N14 0.00209 0.00063 0.00027
N15 0.00118 0.00007 -0.00106
N16 -0.00043 -0.00022 0.00120
N17 -0.00031 -0.00050 0.00116
N18 0.00029 0.00053 -0.00027
N19 -0.00042 -0.00079 -0.00026
N20 0.00065 0.00098 -0.00013
N21 0.00066 0.00009 -0.00065
N22 -0.00030 -0.00028 0.00025
N23 -0.00117 -0.00063 -0.00070
N24 0.00020 -0.00175 -0.00001
Se1 -0.00031 -0.00054 -0.00046
Se2 0.00083 -0.00029 -0.00007
Se3 0.00063 0.00056 -0.00007
Se4 -0.00010 0.00017 -0.00012
Se5 0.00030 -0.00053 0.00009
Se6 0.00031 0.00010 0.00069
Yb1 0.00012 -0.00093 -0.00001
Yb2 -0.00090 0.00082 0.00038
Yb3 0.00018 0.00120 0.00035
Yb4 -0.00069 0.00026 0.00081
Yb5 -0.00069 0.00022 -0.00067
Yb6 -0.00196 -0.00015 0.00039
Yb7 0.00103 0.00111 0.00081
Yb8 0.00006 -0.00021 0.00044
Pb1 0.00006 -0.00053 0.00020
Pb2 -0.00082 -0.00058 0.00030
Pb3 0.00062 0.00071 -0.00042
Pb4 0.00017 -0.00019 -0.00008
Pb5 -0.00034 -0.00007 0.00006
Pb6 0.00038 0.00003 0.00005

N8 moved by -0.01500 0.00003 0.00002; energy -224045.900047
N1 0.00073 -0.00021 -0.00001
N2 0.00105 -0.00013 -0.00005
N3 0.00046 0.00043 -0.00083
N4 -0.00008 -0.00052 -0.00187
N5 -0.00103 0.00007 0.00032
N6 0.00022 0.00073 0.00008
N7 -0.00033 -0.00060 -0.00002
N8 0.35441 0.83149 -0.00469
N9 0.00014 0.00060 0.00008
N10 -0.00007 -0.00059 0.00026
N11 -0.00092 -0.00017 -0.00013
N12 -0.35193 -0.83212 0.00476
N13 0.00011 -0.00018 0.00020
N14 0.00111 0.00013 -0.00025
N15 0.00118 0.00007 -0.00107
N16 -0.00044 -0.00021 0.00118
N17 -0.00102 0.00025 -0.00067
N18 0.00021 0.00049 -0.00027
N19 -0.00050 -0.00085 -0.00020
N20 -0.00017 -0.00041 -0.00014
N21 0.00066 0.00009 -0.00065
N22 -0.00030 -0.00028 0.00025
N23 -0.00191 0.00014 0.00109
N24 -0.00053 0.00069 0.00001
Se1 -0.00033 -0.00052 -0.00048
Se2 0.00083 -0.00029 -0.00007
Se3 0.00063 0.00056 -0.00007
Se4 -0.00007 0.00013 -0.00015
Se5 0.00030 -0.00053 0.00008
Se6 0.00031 0.00010 0.00069
Yb1 0.00012 -0.00093 0.00000
Yb2 -0.00090 0.00082 0.00038
Yb3 0.00018 0.00120 0.00035
Yb4 -0.00069 0.00026 0.00082
Yb5 -0.00069 0.00023 -0.00067
Yb6 -0.00196 -0.00015 0.00039
Yb7 0.00103 0.00111 0.00082
Yb8 0.00006 -0.00021 0.00044
Pb1 0.00006 -0.00053 0.00021
Pb2 -0.00082 -0.00057 0.00031
Pb3 0.00067 0.00080 -0.00044
Pb4 0.00017 -0.00019 -0.00007
Pb5 -0.00033 -0.00007 0.00007
Pb6 0.00034 -0.00006 0.00001

N8 moved by 0.00334 0.01462 0.00003; energy -224045.887020
N1 0.00163 0.00051 0.00013
N2 0.00200 0.00063 -0.00008
N3 0.00045 0.00043 -0.00082
N4 -0.00009 -0.00051 -0.00185
N5 -0.00179 0.00035 0.00068
N6 0.00014 0.00065 -0.00003
N7 -0.00042 -0.00065 -0.00002
N8 -0.83399 -1.92105 0.01017
N9 0.00014 0.00060 0.00009
N10 -0.00008 -0.00059 0.00025
N11 -0.00176 0.00004 -0.00052
N12 0.83394 1.91878 -0.01023
N13 0.00129 0.00016 0.00011
N14 0.00223 0.00051 -0.00017
N15 0.00118 0.00007 -0.00106
N16 -0.00043 -0.00022 0.00120
N17 -0.00125 -0.00017 0.00041
N18 0.00030 0.00053 -0.00027
N19 -0.00042 -0.00077 -0.00028
N20 0.00102 0.00070 -0.00013
N21 0.00066 0.00009 -0.00064
N22 -0.00030 -0.00028 0.00023
N23 -0.00211 -0.00032 0.00005
N24 -0.00129 -0.00062 -0.00001
Se1 -0.00031 -0.00054 -0.00044
Se2 0.00083 -0.00029 -0.00006
Se3 0.00063 0.00056 -0.00007
Se4 -0.00010 0.00016 -0.00010
Se5 0.00030 -0.00053 0.00009
Se6 0.00031 0.00010 0.00068
Yb1 0.00012 -0.00092 -0.00001
Yb2 -0.00090 0.00081 0.00037
Yb3 0.00018 0.00121 0.00035
Yb4 -0.00069 0.00026 0.00081
Yb5 -0.00069 0.00022 -0.00068
Yb6 -0.00196 -0.00015 0.00038
Yb7 0.00103 0.00111 0.00081
Yb8 0.00006 -0.00021 0.00044
Pb1 0.00006 -0.00053 0.00020
Pb2 -0.00083 -0.00058 0.00029
Pb3 0.00064 0.00070 -0.00039
Pb4 0.00017 -0.00019 -0.00008
Pb5 -0.00033 -0.00006 0.00005
Pb6 0.00037 0.00005 0.00009

N8 moved by -0.00334 -0.01462 -0.00003; energy -224045.885865
N1 0.00034 -0.00030 -0.00019
N2 0.00055 -0.00027 0.00010
N3 0.00046 0.00043 -0.00083
N4 -0.00008 -0.00052 -0.00187
N5 -0.00064 -0.00069 -0.00041
N6 0.00023 0.00074 0.00011
N7 -0.00033 -0.00060 -0.00001
N8 0.93767 2.12978 -0.01212
N9 0.00015 0.00060 0.00008
N10 -0.00007 -0.00059 0.00025
N11 -0.00039 -0.00091 0.00071
N12 -0.93793 -2.12746 0.01214
N13 -0.00001 -0.00003 -0.00026
N14 0.00098 0.00025 0.00021
N15 0.00118 0.00007 -0.00107
N16 -0.00044 -0.00021 0.00118
N17 -0.00010 -0.00008 0.00005
N18 0.00021 0.00049 -0.00027
N19 -0.00050 -0.00087 -0.00018
N20 -0.00056 -0.00007 -0.00014
N21 0.00066 0.00009 -0.00066
N22 -0.00030 -0.00028 0.00027
N23 -0.00098 -0.00018 0.00037
N24 0.00098 -0.00052 0.00000
Se1 -0.00033 -0.00052 -0.00050
Se2 0.00083 -0.00029 -0.00007
Se3 0.00062 0.00056 -0.00007
Se4 -0.00007 0.00014 -0.00018
Se5 0.00030 -0.00053 0.00008
Se6 0.00031 0.00009 0.00069
Yb1 0.00012 -0.00093 0.00000
Yb2 -0.00090 0.00082 0.00038
Yb3 0.00018 0.00120 0.00035
Yb4 -0.00069 0.00026 0.00082
Yb5 -0.00069 0.00023 -0.00067
Yb6 -0.00196 -0.00015 0.00039
Yb7 0.00103 0.00111 0.00082
Yb8 0.00006 -0.00021 0.00045
Pb1 0.00006 -0.00053 0.00021
Pb2 -0.00082 -0.00057 0.00031
Pb3 0.00066 0.00081 -0.00047
Pb4 0.00017 -0.00019 -0.00007
Pb5 -0.00034 -0.00007 0.00008
Pb6 0.00035 -0.00007 -0.00003

N8 moved by 0.00038 0.00169 0.01490; energy -224045.902462
N1 0.00085 0.00051 0.00009
N2 0.00153 -0.00007 -0.00003
N3 0.00046 0.00043 -0.00083
N4 -0.00009 -0.00052 -0.00186
N5 -0.00105 0.00083 0.00111
N6 0.00022 0.00076 -0.00001
N7 -0.00037 -0.00063 -0.00002
N8 -0.10238 -0.23400 -0.00686
N9 0.00015 0.00060 0.00009
N10 -0.00008 -0.00059 0.00026
N11 -0.00127 -0.00135 0.00108
N12 0.10213 0.23379 0.00296
N13 0.00056 0.00014 0.00002
N14 0.00180 0.00033 0.00004
N15 0.00118 0.00007 -0.00106
N16 -0.00043 -0.00022 0.00119
N17 -0.00020 -0.00046 0.00115
N18 0.00025 0.00052 -0.00028
N19 -0.00049 -0.00086 -0.00027
N20 0.00032 0.00034 0.00005
N21 0.00066 0.00009 -0.00065
N22 -0.00030 -0.00028 0.00024
N23 -0.00210 0.00006 0.00106
N24 -0.00028 -0.00056 -0.00004
Se1 -0.00031 -0.00054 -0.00048
Se2 0.00083 -0.00029 -0.00007
Se3 0.00063 0.00056 -0.00008
Se4 -0.00009 0.00015 -0.00014
Se5 0.00030 -0.00053 0.00008
Se6 0.00031 0.00010 0.00068
Yb1 0.00012 -0.00092 -0.00001
Yb2 -0.00090 0.00081 0.00038
Yb3 0.00018 0.00121 0.00035
Yb4 -0.00069 0.00026 0.00081
Yb5 -0.00069 0.00022 -0.00068
Yb6 -0.00196 -0.00015 0.00039
Yb7 0.00103 0.00111 0.00082
Yb8 0.00006 -0.00021 0.00044
Pb1 0.00006 -0.00053 0.00021
Pb2 -0.00082 -0.00057 0.00029
Pb3 0.00064 0.00074 -0.00047
Pb4 0.00017 -0.00019 -0.00008
Pb5 -0.00034 -0.00007 0.00006
Pb6 0.00036 0.00000 0.00003

N8 moved by -0.00038 -0.00169 -0.01490; energy -224045.902511
N1 0.00111 -0.00030 -0.00015
N2 0.00101 0.00042 0.00005
N3 0.00045 0.00043 -0.00083
N4 -0.00008 -0.00052 -0.00186
N5 -0.00136 -0.00112 -0.00081
N6 0.00016 0.00063 0.00009
N7 -0.00037 -0.00061 -0.00001
N8 0.09215 0.21070 0.00003
N9 0.00014 0.00060 0.00008
N10 -0.00007 -0.00059 0.00025
N11 -0.00088 0.00053 -0.00090
N12 -0.09226 -0.21042 0.00384
N13 0.00070 -0.00001 -0.00014
N14 0.00140 0.00045 -0.00003
N15 0.00118 0.00007 -0.00107
N16 -0.00044 -0.00021 0.00119
N17 -0.00112 0.00019 -0.00066
N18 0.00025 0.00050 -0.00026
N19 -0.00044 -0.00078 -0.00019
N20 0.00016 0.00026 -0.00033
N21 0.00066 0.00009 -0.00065
N22 -0.00030 -0.00028 0.00026
N23 -0.00096 -0.00057 -0.00067
N24 -0.00003 -0.00056 0.00004
Se1 -0.00032 -0.00053 -0.00047
Se2 0.00083 -0.00029 -0.00007
Se3 0.00063 0.00056 -0.00007
Se4 -0.00008 0.00015 -0.00014
Se5 0.00030 -0.00053 0.00008
Se6 0.00031 0.00010 0.00069
Yb1 0.00012 -0.00093 0.00000
Yb2 -0.00090 0.00082 0.00038
Yb3 0.00018 0.00120 0.00035
Yb4 -0.00069 0.00026 0.00082
Yb5 -0.00069 0.00023 -0.00067
Yb6 -0.00196 -0.00015 0.00039
Yb7 0.00103 0.00111 0.00082
Yb8 0.00006 -0.00021 0.00044
Pb1 0.00006 -0.00053 0.00021
Pb2 -0.00082 -0.00058 0.00031
Pb3 0.00066 0.00077 -0.00039
Pb4 0.00017 -0.00019 -0.00007
Pb5 -0.00033 -0.00007 0.00007
Pb6 0.00036 -0.00003 0.00003

N9 moved by 0.01500 -0.00003 -0.00002; energy -224045.901874
N1 0.00098 0.00010 -0.00003
N2 0.00126 0.00017 0.00002
N3 -0.01117 0.01074 -0.00061
N4 0.00131 0.00050 -0.00250
N5 -0.00121 -0.00017 0.00013
N6 0.00018 0.00064 0.00002
N7 -0.00036 -0.00068 0.00002
N8 0.00039 0.00107 -0.00019
N9 -0.11275 0.03295 0.00239
N10 0.00006 -0.00046 0.00009
N11 -0.00107 -0.00044 0.00011
N12 -0.00054 -0.00099 0.00017
N13 0.00064 0.00007 -0.00007
N14 0.00159 0.00038 0.00001
N15 0.03955 -0.00319 -0.00141
N16 0.00233 0.00117 0.00235
N17 -0.00067 -0.00012 0.00022
N18 0.00028 0.00052 -0.00026
N19 -0.00044 -0.00079 -0.00027
N20 0.00023 0.00030 -0.00014
N21 0.03915 0.00636 0.00001
N22 0.00007 -0.00044 0.00017
N23 -0.00153 -0.00024 0.00022
N24 -0.00015 -0.00056 0.00000
Se1 -0.00036 -0.00058 -0.00051
Se2 0.00066 -0.00185 -0.00242
Se3 -0.00007 0.00057 -0.00140
Se4 -0.00010 0.00015 -0.00005
Se5 -0.00162 -0.00209 0.00082
Se6 0.00540 -0.00521 0.00139
Yb1 0.00023 -0.00139 -0.00020
Yb2 -0.00693 -0.01476 -0.00260
Yb3 -0.00107 0.00117 0.00087
Yb4 0.02064 -0.00752 -0.01385
Yb5 -0.00104 0.00049 -0.00070
Yb6 -0.00069 -0.00947 0.00395
Yb7 0.00104 0.00079 0.00051
Yb8 0.01871 -0.00789 0.01350
Pb1 -0.00136 -0.00063 -0.00047
Pb2 -0.00105 -0.00063 0.00031
Pb3 0.00060 0.00077 -0.00039
Pb4 0.00848 0.00116 0.00094
Pb5 0.00004 0.00017 -0.00025
Pb6 0.00036 -0.00007 0.00009

N9 moved by -0.01500 0.00003 0.00002; energy -224045.901870
N1 0.00098 0.00010 -0.00004
N2 0.00126 0.00017 0.00001
N3 0.01210 -0.00988 -0.00105
N4 -0.00147 -0.00155 -0.00107
N5 -0.00121 -0.00018 0.00012
N6 0.00020 0.00075 0.00007
N7 -0.00038 -0.00056 -0.00005
N8 0.00038 0.00107 -0.00019
N9 0.11292 -0.03207 0.00002
N10 -0.00020 -0.00071 0.00045
N11 -0.00106 -0.00044 0.00011
N12 -0.00054 -0.00099 0.00017
N13 0.00063 0.00006 -0.00007
N14 0.00160 0.00038 0.00001
N15 -0.03719 0.00332 -0.00113
N16 -0.00317 -0.00162 -0.00026
N17 -0.00067 -0.00012 0.00022
N18 0.00022 0.00050 -0.00028
N19 -0.00049 -0.00086 -0.00019
N20 0.00023 0.00030 -0.00014
N21 -0.03787 -0.00624 -0.00125
N22 -0.00067 -0.00013 0.00036
N23 -0.00154 -0.00024 0.00021
N24 -0.00015 -0.00056 0.00000
Se1 -0.00028 -0.00048 -0.00045
Se2 0.00094 0.00128 0.00251
Se3 0.00129 0.00052 0.00140
Se4 -0.00007 0.00014 -0.00025
Se5 0.00228 0.00101 -0.00056
Se6 -0.00478 0.00543 -0.00005
Yb1 -0.00007 -0.00038 0.00019
Yb2 0.00371 0.01551 0.00338
Yb3 0.00153 0.00130 -0.00029
Yb4 -0.02136 0.00707 0.01458
Yb5 -0.00027 -0.00013 -0.00064
Yb6 -0.00161 0.01032 -0.00316
Yb7 0.00092 0.00138 0.00101
Yb8 -0.01928 0.00856 -0.01353
Pb1 0.00147 -0.00042 0.00068
Pb2 -0.00059 -0.00051 0.00033
Pb3 0.00070 0.00074 -0.00047
Pb4 -0.00816 -0.00151 -0.00118
Pb5 -0.00070 -0.00031 0.00044
Pb6 0.00036 0.00004 -0.00003

N9 moved by 0.00334 0.01462 0.00003; energy -224045.901886
N1 0.00098 0.00010 -0.00004
N2 0.00127 0.00017 0.00001
N3 0.00585 0.03846 0.00005
N4 0.00124 0.00061 -0.00122
N5 -0.00121 -0.00018 0.00012
N6 0.00019 0.00073 0.00007
N7 -0.00037 -0.00061 -0.00005
N8 0.00039 0.00107 -0.00019
N9 0.00653 -0.11625 -0.00079
N10 -0.00017 -0.00019 0.00039
N11 -0.00107 -0.00044 0.00011
N12 -0.00054 -0.00099 0.00017
N13 0.00063 0.00006 -0.00007
N14 0.00159 0.00038 0.00001
N15 0.00849 -0.01406 -0.00192
N16 0.00164 0.00214 -0.00060
N17 -0.00067 -0.00012 0.00022
N18 0.00023 0.00052 -0.00029
N19 -0.00050 -0.00081 -0.00022
N20 0.00023 0.00030 -0.00014
N21 0.01564 0.03676 0.00006
N22 -0.00016 -0.00020 0.00052
N23 -0.00153 -0.00024 0.00021
N24 -0.00015 -0.00056 0.00000
Se1 -0.00036 -0.00056 -0.00051
Se2 -0.00108 -0.00199 -0.00025
Se3 0.00042 -0.00033 -0.00153
Se4 -0.00015 0.00008 -0.00020
Se5 -0.00121 -0.00078 0.00327
Se6 -0.00376 0.00633 0.00164
Yb1 -0.00048 -0.00056 0.00020
Yb2 -0.01739 -0.00066 -0.00209
Yb3 -0.00004 0.00139 0.00039
Yb4 -0.00368 0.02091 0.01426
Yb5 -0.00040 -0.00038 -0.00062
Yb6 -0.01095 0.00249 0.00423
Yb7 0.00057 -0.00019 0.00006
Yb8 -0.00321 0.02127 -0.01398
Pb1 -0.00035 -0.00186 0.00041
Pb2 -0.00041 -0.00014 -0.00017
Pb3 0.00064 0.00077 -0.00047
Pb4 0.00335 0.00792 -0.00139
Pb5 -0.00044 -0.00030 0.00028
Pb6 0.00037 -0.00002 0.00001

N9 moved by -0.00334 -0.01462 -0.00003; energy -224045.901869
N1 0.00098 0.00010 -0.00003
N2 0.00126 0.00017 0.00002
N3 -0.00474 -0.03740 -0.00239
N4 -0.00144 -0.00170 -0.00225
N5 -0.00121 -0.00017 0.00013
N6 0.00018 0.00065 0.00001
N7 -0.00037 -0.00063 0.00001
N8 0.00039 0.00107 -0.00019
N9 -0.00695 0.11698 0.00324
N10 0.00003 -0.00098 0.00013
N11 -0.00106 -0.00044 0.00011
N12 -0.00054 -0.00099 0.00017
N13 0.00064 0.00006 -0.00007
N14 0.00160 0.00038 0.00001
N15 -0.00599 0.01450 0.00017
N16 -0.00250 -0.00261 0.00260
N17 -0.00067 -0.00012 0.00022
N18 0.00026 0.00050 -0.00025
N19 -0.00042 -0.00083 -0.00023
N20 0.00023 0.00031 -0.00014
N21 -0.01490 -0.03710 -0.00135
N22 -0.00045 -0.00035 0.00001
N23 -0.00154 -0.00024 0.00021
N24 -0.00015 -0.00057 0.00000
Se1 -0.00028 -0.00050 -0.00044
Se2 0.00273 0.00133 0.00020
Se3 0.00078 0.00153 0.00195
Se4 -0.00002 0.00022 -0.00012
Se5 0.00181 -0.00024 -0.00286
Se6 0.00440 -0.00608 -0.00072
Yb1 0.00060 -0.00116 -0.00020
Yb2 0.01464 0.00118 0.00282
Yb3 0.00050 0.00114 0.00020
Yb4 0.00314 -0.02159 -0.01346
Yb5 -0.00088 0.00069 -0.00072
Yb6 0.00859 -0.00134 -0.00351
Yb7 0.00139 0.00227 0.00148
Yb8 0.00294 -0.02052 0.01392
Pb1 0.00046 0.00082 -0.00022
Pb2 -0.00129 -0.00103 0.00086
Pb3 0.00067 0.00074 -0.00039
Pb4 -0.00305 -0.00823 0.00111
Pb5 -0.00019 0.00016 -0.00016
Pb6 0.00035 0.00000 0.00006

N9 moved by 0.00038 0.00169 0.01490; energy -224045.901446
N1 0.00097 0.00010 -0.00003
N2 0.00151 0.00017 0.00007
N3 0.00191 0.00582 -0.01257
N4 -0.00097 0.00039 -0.01174
N5 -0.00120 -0.00017 0.00013
N6 0.00026 0.00066 0.00012
N7 -0.00037 -0.00049 0.00003
N8 0.00039 0.00108 -0.00019
N9 0.00166 -0.01432 -0.16974
N10 -0.00037 -0.00038 0.00103
N11 -0.00133 -0.00042 0.00016
N12 -0.00055 -0.00100 0.00017
N13 0.00063 0.00006 -0.00007
N14 0.00181 0.00033 0.00006
N15 0.00280 -0.00072 -0.01293
N16 -0.00184 0.00187 0.02263
N17 -0.00066 -0.00012 0.00023
N18 0.00020 0.00044 -0.00015
N19 -0.00048 -0.00083 -0.00011
N20 0.00023 0.00031 -0.00014
N21 0.00220 0.00424 -0.03051
N22 -0.00046 -0.00013 0.00109
N23 -0.00174 -0.00021 0.00028
N24 -0.00015 -0.00057 0.00000
Se1 -0.00033 -0.00058 0.00009
Se2 -0.00154 0.00060 -0.00578
Se3 -0.00053 -0.00061 0.00942
Se4 0.00018 0.00033 0.00136
Se5 -0.00038 0.00291 -0.00501
Se6 0.00107 0.00193 0.00372
Yb1 0.00476 -0.00638 -0.00089
Yb2 -0.00697 -0.00305 0.03499
Yb3 -0.00489 -0.00342 0.00023
Yb4 -0.00953 0.01219 0.04723
Yb5 -0.00506 0.00600 -0.00159
Yb6 0.00014 0.00216 0.03365
Yb7 0.00711 0.00503 0.00040
Yb8 0.00606 -0.00684 0.04189
Pb1 0.00020 -0.00095 0.01560
Pb2 -0.00106 0.00048 0.00060
Pb3 0.00047 0.00074 -0.00181
Pb4 0.00507 -0.00573 0.03890
Pb5 0.00051 -0.00061 0.00046
Pb6 0.00028 -0.00023 -0.00134

N9 moved by -0.00038 -0.00169 -0.01490; energy -224045.901455
N1 0.00099 0.00010 -0.00004
N2 0.00101 0.00017 -0.00004
N3 -0.00105 -0.00504 0.01106
N4 0.00077 -0.00143 0.00799
N5 -0.00122 -0.00018 0.00012
N6 0.00011 0.00072 -0.00003
N7 -0.00037 -0.00075 -0.00006
N8 0.00038 0.00106 -0.00019
N9 -0.00199 0.01642 0.16718
N10 0.00023 -0.00080 -0.00050
N11 -0.00080 -0.00046 0.00006
N12 -0.00054 -0.00098 0.00017
N13 0.00064 0.00006 -0.00007
N14 0.00138 0.00044 -0.00004
N15 -0.00042 0.00089 0.01095
N16 0.00097 -0.00226 -0.02001
N17 -0.00068 -0.00012 0.00022
N18 0.00030 0.00057 -0.00039
N19 -0.00044 -0.00081 -0.00034
N20 0.00023 0.00030 -0.00014
N21 -0.00086 -0.00412 0.02934
N22 -0.00015 -0.00042 -0.00057
N23 -0.00133 -0.00027 0.00015
N24 -0.00015 -0.00056 0.00000
Se1 -0.00030 -0.00049 -0.00105
Se2 0.00318 -0.00119 0.00560
Se3 0.00181 0.00175 -0.00970
Se4 -0.00035 -0.00004 -0.00166
Se5 0.00098 -0.00388 0.00516
Se6 -0.00044 -0.00176 -0.00234
Yb1 -0.00453 0.00453 0.00091
Yb2 0.00512 0.00462 -0.03410
Yb3 0.00523 0.00580 0.00035
Yb4 0.00955 -0.01338 -0.04685
Yb5 0.00367 -0.00554 0.00027
Yb6 -0.00403 -0.00244 -0.03274
Yb7 -0.00500 -0.00279 0.00112
Yb8 -0.00679 0.00752 -0.04163
Pb1 -0.00009 -0.00009 -0.01519
Pb2 -0.00058 -0.00164 -0.00005
Pb3 0.00083 0.00077 0.00094
Pb4 -0.00460 0.00508 -0.03493
Pb5 -0.00119 0.00048 -0.00038
Pb6 0.00044 0.00020 0.00139

N10 moved by 0.01500 -0.00003 -0.00002; energy -224045.901587
N1 0.00098 0.00010 -0.00004
N2 0.00136 0.00018 -0.00003
N3 0.00041 0.00048 -0.00089
N4 -0.01185 0.00736 -0.00104
N5 -0.00121 -0.00018 0.00013
N6 0.00019 0.00070 0.00004
N7 -0.00037 -0.00062 -0.00002
N8 0.00038 0.00106 -0.00019
N9 0.00027 0.00047 -0.00021
N10 -0.15075 0.00742 0.00986
N11 -0.00110 -0.00046 0.00008
N12 -0.00054 -0.00099 0.00017
N13 0.00063 0.00006 -0.00007
N14 0.00159 0.00035 0.00008
N15 0.00143 -0.00026 -0.00110
N16 0.04474 -0.00076 0.00005
N17 -0.00067 -0.00012 0.00022
N18 0.00025 0.00051 -0.00027
N19 -0.00046 -0.00082 -0.00023
N20 0.00023 0.00031 -0.00014
N21 0.00102 0.00021 -0.00044
N22 0.03068 0.00319 0.00075
N23 -0.00152 -0.00023 0.00018
N24 -0.00016 -0.00057 0.00000
Se1 -0.00089 0.00248 0.00070
Se2 0.00051 -0.00004 0.00000
Se3 0.00063 0.00055 -0.00009
Se4 0.01065 -0.00032 -0.00529
Se5 0.00330 -0.00472 -0.00013
Se6 0.00031 0.00008 0.00068
Yb1 0.01082 -0.00181 0.00368
Yb2 -0.00094 0.00110 0.00009
Yb3 0.01824 -0.00499 0.01284
Yb4 -0.00080 0.00040 0.00083
Yb5 0.00791 -0.00280 -0.00584
Yb6 -0.00237 0.00000 0.00079
Yb7 0.02498 -0.00852 -0.01544
Yb8 0.00013 -0.00031 0.00045
Pb1 0.00032 -0.00038 -0.00027
Pb2 -0.00083 -0.00057 0.00033
Pb3 0.01277 0.00191 0.00085
Pb4 -0.00004 -0.00027 0.00004
Pb5 -0.00034 -0.00007 0.00010
Pb6 0.00005 0.00094 -0.00125

N10 moved by -0.01500 0.00003 0.00002; energy -224045.901589
N1 0.00098 0.00010 -0.00004
N2 0.00116 0.00016 0.00007
N3 0.00049 0.00040 -0.00079
N4 0.01167 -0.00840 -0.00262
N5 -0.00121 -0.00018 0.00012
N6 0.00018 0.00069 0.00004
N7 -0.00037 -0.00061 -0.00002
N8 0.00039 0.00107 -0.00019
N9 0.00002 0.00073 0.00036
N10 0.15080 -0.00852 -0.00713
N11 -0.00103 -0.00041 0.00013
N12 -0.00054 -0.00099 0.00017
N13 0.00063 0.00006 -0.00007
N14 0.00159 0.00042 -0.00006
N15 0.00094 0.00039 -0.00105
N16 -0.04554 0.00034 0.00196
N17 -0.00067 -0.00012 0.00022
N18 0.00025 0.00050 -0.00027
N19 -0.00046 -0.00081 -0.00023
N20 0.00023 0.00030 -0.00014
N21 0.00030 -0.00003 -0.00087
N22 -0.03136 -0.00369 -0.00016
N23 -0.00155 -0.00025 0.00026
N24 -0.00015 -0.00056 0.00000
Se1 0.00027 -0.00363 -0.00160
Se2 0.00117 -0.00055 -0.00015
Se3 0.00062 0.00057 -0.00005
Se4 -0.01079 0.00062 0.00515
Se5 -0.00270 0.00367 0.00029
Se6 0.00032 0.00011 0.00069
Yb1 -0.00875 0.00150 -0.00372
Yb2 -0.00087 0.00052 0.00070
Yb3 -0.01871 0.00847 -0.01310
Yb4 -0.00058 0.00014 0.00079
Yb5 -0.01132 0.00170 0.00449
Yb6 -0.00156 -0.00030 0.00003
Yb7 -0.02210 0.00957 0.01598
Yb8 0.00000 -0.00011 0.00043
Pb1 -0.00019 -0.00069 0.00070
Pb2 -0.00082 -0.00059 0.00027
Pb3 -0.01149 -0.00037 -0.00178
Pb4 0.00038 -0.00011 -0.00012
Pb5 -0.00033 -0.00006 0.00004
Pb6 0.00065 -0.00095 0.00121

N10 moved by 0.00334 0.01462 0.00003; energy -224045.901604
N1 0.00098 0.00010 -0.00004
N2 0.00130 0.00015 0.00004
N3 0.00047 0.00044 -0.00080
N4 0.00750 0.03765 -0.00098
N5 -0.00121 -0.00018 0.00013
N6 0.00019 0.00069 0.00004
N7 -0.00037 -0.00061 -0.00002
N8 0.00038 0.00106 -0.00019
N9 0.00030 0.00096 0.00018
N10 -0.02615 -0.14588 -0.00619
N11 -0.00109 -0.00042 0.00001
N12 -0.00054 -0.00099 0.00017
N13 0.00063 0.00006 -0.00007
N14 0.00143 0.00044 0.00007
N15 0.00100 0.00037 -0.00108
N16 0.00538 -0.01785 0.00026
N17 -0.00067 -0.00012 0.00022
N18 0.00025 0.00050 -0.00027
N19 -0.00046 -0.00082 -0.00023
N20 0.00024 0.00031 -0.00013
N21 0.00066 0.00023 -0.00071
N22 0.01250 0.02859 0.00029
N23 -0.00138 -0.00024 0.00031
N24 -0.00016 -0.00057 0.00000
Se1 0.00226 0.01113 0.00437
Se2 0.00077 -0.00050 -0.00004
Se3 0.00061 0.00056 -0.00005
Se4 0.00266 -0.00108 -0.00136
Se5 -0.00230 0.00347 -0.00016
Se6 0.00031 0.00010 0.00070
Yb1 0.00055 0.01120 0.00523
Yb2 -0.00081 0.00049 0.00057
Yb3 -0.00255 0.02358 -0.01321
Yb4 -0.00065 0.00019 0.00077
Yb5 -0.00189 0.01099 -0.00457
Yb6 -0.00171 -0.00035 0.00012
Yb7 -0.00285 0.02696 0.01605
Yb8 0.00000 -0.00021 0.00036
Pb1 -0.00020 -0.00039 -0.00014
Pb2 -0.00082 -0.00058 0.00028
Pb3 0.00438 0.01141 -0.00128
Pb4 0.00014 -0.00026 0.00004
Pb5 -0.00033 -0.00007 0.00006
Pb6 0.00120 -0.00048 0.00123

N10 moved by -0.00334 -0.01462 -0.00003; energy -224045.901622
N1 0.00098 0.00010 -0.00004
N2 0.00122 0.00019 0.00000
N3 0.00043 0.00043 -0.00087
N4 -0.00771 -0.03872 -0.00309
N5 -0.00121 -0.00018 0.00012
N6 0.00018 0.00069 0.00004
N7 -0.00037 -0.00062 -0.00002
N8 0.00039 0.00107 -0.00019
N9 0.00000 0.00025 -0.00001
N10 0.02591 0.14460 0.00863
N11 -0.00104 -0.00046 0.00020
N12 -0.00055 -0.00099 0.00017
N13 0.00063 0.00006 -0.00007
N14 0.00175 0.00032 -0.00005
N15 0.00138 -0.00025 -0.00107
N16 -0.00623 0.01739 0.00211
N17 -0.00067 -0.00012 0.00022
N18 0.00025 0.00051 -0.00027
N19 -0.00046 -0.00082 -0.00023
N20 0.00023 0.00030 -0.00014
N21 0.00066 -0.00006 -0.00061
N22 -0.01310 -0.02913 0.00028
N23 -0.00169 -0.00025 0.00013
N24 -0.00015 -0.00056 0.00000
Se1 -0.00290 -0.01222 -0.00518
Se2 0.00090 -0.00009 -0.00008
Se3 0.00064 0.00056 -0.00008
Se4 -0.00277 0.00133 0.00109
Se5 0.00290 -0.00453 0.00033
Se6 0.00032 0.00009 0.00067
Yb1 0.00166 -0.01135 -0.00517
Yb2 -0.00101 0.00111 0.00021
Yb3 0.00210 -0.02028 0.01301
Yb4 -0.00073 0.00035 0.00084
Yb5 -0.00146 -0.01209 0.00331
Yb6 -0.00223 0.00005 0.00070
Yb7 0.00580 -0.02562 -0.01540
Yb8 0.00013 -0.00020 0.00051
Pb1 0.00033 -0.00069 0.00061
Pb2 -0.00083 -0.00057 0.00033
Pb3 -0.00311 -0.00988 0.00036
Pb4 0.00020 -0.00012 -0.00015
Pb5 -0.00034 -0.00007 0.00008
Pb6 -0.00048 0.00048 -0.00126

N10 moved by 0.00038 0.00169 0.01490; energy -224045.901550
N1 0.00097 0.00010 -0.00003
N2 0.00144 0.00009 -0.00070
N3 0.00040 0.00046 0.00094
N4 0.00072 0.00533 -0.01332
N5 -0.00120 -0.00017 0.00013
N6 0.00017 0.00051 0.00008
N7 -0.00033 -0.00040 0.00001
N8 0.00038 0.00107 -0.00019
N9 -0.00002 0.00081 0.00081
N10 0.00475 -0.02602 -0.15476
N11 -0.00127 -0.00014 0.00079
N12 -0.00054 -0.00098 0.00017
N13 0.00063 0.00006 -0.00007
N14 0.00184 0.00021 0.00076
N15 0.00121 0.00008 0.00102
N16 -0.00045 -0.00169 -0.01273
N17 -0.00067 -0.00012 0.00023
N18 0.00021 0.00029 -0.00023
N19 -0.00045 -0.00063 -0.00019
N20 0.00023 0.00030 -0.00014
N21 0.00082 -0.00013 0.00009
N22 0.00112 0.00313 -0.03020
N23 -0.00180 -0.00017 -0.00054
N24 -0.00015 -0.00057 0.00001
Se1 0.00034 0.00938 -0.00501
Se2 0.00033 -0.00047 0.00595
Se3 0.00064 0.00056 0.00064
Se4 -0.00851 0.00179 -0.00472
Se5 0.00029 0.00044 0.00255
Se6 0.00030 0.00007 0.00137
Yb1 0.00203 0.00136 0.03425
Yb2 -0.00048 -0.00007 -0.00136
Yb3 0.00690 -0.00617 0.04136
Yb4 -0.00067 0.00020 -0.00038
Yb5 -0.00171 -0.00134 0.03338
Yb6 -0.00245 0.00062 -0.00153
Yb7 -0.01101 0.01849 0.05113
Yb8 0.00004 -0.00014 -0.00084
Pb1 -0.00048 0.00010 0.00057
Pb2 -0.00083 -0.00057 -0.00103
Pb3 0.00571 -0.00331 0.04311
Pb4 0.00061 -0.00088 0.00017
Pb5 -0.00034 -0.00005 -0.00130
Pb6 0.00124 -0.00136 0.00975

N10 moved by -0.00038 -0.00169 -0.01490; energy -224045.901559
N1 0.00098 0.00010 -0.00004
N2 0.00111 0.00026 0.00072
N3 0.00050 0.00043 -0.00259
N4 -0.00104 -0.00677 0.00981
N5 -0.00121 -0.00018 0.00012
N6 0.00020 0.00087 0.00001
N7 -0.00041 -0.00083 -0.00004
N8 0.00039 0.00107 -0.00019
N9 0.00029 0.00039 -0.00053
N10 -0.00575 0.02586 0.15213
N11 -0.00088 -0.00074 -0.00056
N12 -0.00054 -0.00100 0.00018
N13 0.00063 0.00006 -0.00007
N14 0.00137 0.00056 -0.00072
N15 0.00117 0.00006 -0.00312
N16 -0.00056 0.00093 0.01520
N17 -0.00067 -0.00012 0.00022
N18 0.00029 0.00072 -0.00031
N19 -0.00047 -0.00100 -0.00026
N20 0.00023 0.00031 -0.00014
N21 0.00049 0.00031 -0.00145
N22 -0.00164 -0.00357 0.03133
N23 -0.00130 -0.00031 0.00096
N24 -0.00015 -0.00056 -0.00001
Se1 -0.00102 -0.01016 0.00412
Se2 0.00137 -0.00010 -0.00612
Se3 0.00061 0.00056 -0.00075
Se4 0.00818 -0.00139 0.00412
Se5 0.00035 -0.00155 -0.00244
Se6 0.00033 0.00012 0.00000
Yb1 -0.00132 -0.00280 -0.03419
Yb2 -0.00135 0.00162 0.00210
Yb3 -0.00725 0.00959 -0.04118
Yb4 -0.00068 0.00028 0.00199
Yb5 0.00009 0.00148 -0.03454
Yb6 -0.00144 -0.00089 0.00233
Yb7 0.01469 -0.01801 -0.05076
Yb8 0.00005 -0.00024 0.00169
Pb1 0.00060 -0.00116 -0.00027
Pb2 -0.00082 -0.00058 0.00162
Pb3 -0.00434 0.00467 -0.03988
Pb4 -0.00026 0.00050 -0.00033
Pb5 -0.00033 -0.00008 0.00141
Pb6 -0.00054 0.00135 -0.00961

N11 moved by 0.01500 -0.00003 -0.00002; energy -224045.886711
N1 0.00103 0.00012 0.00001
N2 2.16870 0.62705 0.02540
N3 0.00046 0.00043 -0.00103
N4 -0.00009 -0.00050 -0.00193
N5 -0.00125 -0.00019 0.00020
N6 0.00018 0.00071 0.00004
N7 -0.00038 -0.00064 -0.00002
N8 0.00023 0.00041 -0.00031
N9 0.00014 0.00060 -0.00016
N10 -0.00011 -0.00061 0.00005
N11 -2.17013 -0.62669 -0.02284
N12 -0.00032 -0.00028 0.00004
N13 0.00060 0.00004 -0.00006
N14 0.00165 -0.00060 -0.00001
N15 0.00118 0.00007 -0.00127
N16 -0.00041 -0.00025 0.00113
N17 -0.00063 -0.00009 0.00023
N18 0.00026 0.00053 -0.00027
N19 -0.00046 -0.00084 -0.00023
N20 0.00066 -0.00034 -0.00063
N21 0.00067 0.00010 -0.00084
N22 -0.00021 -0.00027 0.00017
N23 -0.00131 0.00041 0.00019
N24 0.00029 -0.00005 -0.00018
Se1 0.00027 -0.00081 0.00019
Se2 0.00083 -0.00029 -0.00020
Se3 0.00063 0.00056 -0.00017
Se4 -0.00049 -0.00003 -0.00044
Se5 0.00031 -0.00054 -0.00005
Se6 0.00031 0.00009 0.00059
Yb1 0.00014 -0.00104 -0.00019
Yb2 -0.00089 0.00082 0.00054
Yb3 0.00018 0.00117 0.00044
Yb4 -0.00070 0.00028 0.00096
Yb5 -0.00076 0.00038 -0.00087
Yb6 -0.00197 -0.00016 0.00057
Yb7 0.00101 0.00114 0.00095
Yb8 0.00007 -0.00022 0.00059
Pb1 0.00006 -0.00054 0.00040
Pb2 -0.00082 -0.00058 0.00047
Pb3 0.00050 0.00057 -0.00092
Pb4 0.00017 -0.00019 0.00013
Pb5 -0.00034 -0.00007 0.00024
Pb6 0.00075 0.00039 -0.00095

N11 moved by -0.01500 0.00003 0.00002; energy -224045.887774
N1 0.00092 0.00008 -0.00008
N2 -1.95981 -0.55125 -0.02243
N3 0.00045 0.00044 -0.00060
N4 -0.00008 -0.00054 -0.00177
N5 -0.00115 -0.00016 0.00006
N6 0.00019 0.00067 0.00005
N7 -0.00037 -0.00060 -0.00001
N8 0.00055 0.00174 -0.00006
N9 0.00015 0.00060 0.00036
N10 -0.00004 -0.00057 0.00045
N11 1.96167 0.55032 0.01982
N12 -0.00077 -0.00171 0.00029
N13 0.00066 0.00009 -0.00007
N14 0.00156 0.00137 0.00003
N15 0.00119 0.00006 -0.00083
N16 -0.00045 -0.00018 0.00127
N17 -0.00070 -0.00015 0.00022
N18 0.00025 0.00048 -0.00027
N19 -0.00047 -0.00080 -0.00022
N20 -0.00021 0.00095 0.00038
N21 0.00066 0.00009 -0.00044
N22 -0.00039 -0.00030 0.00032
N23 -0.00179 -0.00090 0.00024
N24 -0.00060 -0.00107 0.00019
Se1 -0.00092 -0.00026 -0.00113
Se2 0.00083 -0.00030 0.00008
Se3 0.00062 0.00055 0.00004
Se4 0.00030 0.00035 0.00020
Se5 0.00029 -0.00051 0.00023
Se6 0.00032 0.00010 0.00079
Yb1 0.00009 -0.00080 0.00018
Yb2 -0.00090 0.00081 0.00020
Yb3 0.00018 0.00124 0.00024
Yb4 -0.00068 0.00025 0.00065
Yb5 -0.00061 0.00006 -0.00049
Yb6 -0.00195 -0.00014 0.00019
Yb7 0.00105 0.00107 0.00067
Yb8 0.00005 -0.00020 0.00028
Pb1 0.00006 -0.00053 -0.00001
Pb2 -0.00083 -0.00057 0.00011
Pb3 0.00084 0.00096 0.00020
Pb4 0.00017 -0.00020 -0.00030
Pb5 -0.00033 -0.00007 -0.00013
Pb6 -0.00005 -0.00043 0.00111

N11 moved by 0.00334 0.01462 0.00003; energy -224045.898831
N1 0.00102 0.00013 0.00000
N2 1.05229 0.28667 0.01217
N3 0.00046 0.00043 -0.00086
N4 -0.00011 -0.00049 -0.00190
N5 -0.00125 -0.00020 0.00016
N6 0.00019 0.00070 0.00005
N7 -0.00037 -0.00062 -0.00002
N8 0.00008 0.00146 -0.00118
N9 0.00014 0.00060 0.00005
N10 -0.00010 -0.00057 0.00051
N11 -1.05187 -0.28923 -0.01063
N12 -0.00019 -0.00047 0.00040
N13 0.00058 0.00003 -0.00007
N14 0.00070 0.00072 0.00002
N15 0.00118 0.00007 -0.00110
N16 -0.00043 -0.00020 0.00120
N17 -0.00062 -0.00009 0.00022
N18 0.00025 0.00051 -0.00027
N19 -0.00046 -0.00083 -0.00023
N20 -0.00010 -0.00001 0.00005
N21 0.00066 0.00009 -0.00069
N22 -0.00026 -0.00030 0.00031
N23 -0.00090 0.00025 0.00019
N24 0.00024 -0.00020 0.00005
Se1 -0.00024 -0.00027 -0.00104
Se2 0.00083 -0.00029 -0.00009
Se3 0.00063 0.00056 -0.00009
Se4 -0.00054 0.00020 0.00007
Se5 0.00030 -0.00053 0.00006
Se6 0.00031 0.00010 0.00067
Yb1 0.00011 -0.00091 -0.00008
Yb2 -0.00090 0.00081 0.00041
Yb3 0.00015 0.00125 0.00035
Yb4 -0.00069 0.00026 0.00084
Yb5 -0.00066 0.00013 -0.00072
Yb6 -0.00196 -0.00015 0.00042
Yb7 0.00105 0.00105 0.00083
Yb8 0.00006 -0.00021 0.00047
Pb1 0.00006 -0.00053 0.00025
Pb2 -0.00082 -0.00058 0.00033
Pb3 0.00048 0.00095 -0.00067
Pb4 0.00018 -0.00019 -0.00005
Pb5 -0.00034 -0.00007 0.00010
Pb6 0.00081 0.00003 -0.00049

N11 moved by -0.00334 -0.01462 -0.00003; energy -224045.898814
N1 0.00093 0.00007 -0.00007
N2 -1.01208 -0.30240 -0.01175
N3 0.00045 0.00043 -0.00079
N4 -0.00007 -0.00055 -0.00182
N5 -0.00115 -0.00015 0.00009
N6 0.00019 0.00069 0.00004
N7 -0.00037 -0.00062 -0.00001
N8 0.00069 0.00067 0.00083
N9 0.00015 0.00060 0.00013
N10 -0.00004 -0.00061 0.00001
N11 1.01205 0.30443 0.01044
N12 -0.00089 -0.00152 -0.00006
N13 0.00067 0.00009 -0.00006
N14 0.00244 0.00007 0.00000
N15 0.00119 0.00006 -0.00102
N16 -0.00044 -0.00023 0.00118
N17 -0.00071 -0.00015 0.00023
N18 0.00025 0.00051 -0.00027
N19 -0.00046 -0.00082 -0.00023
N20 0.00056 0.00063 -0.00033
N21 0.00066 0.00009 -0.00061
N22 -0.00034 -0.00027 0.00019
N23 -0.00215 -0.00075 0.00024
N24 -0.00054 -0.00094 -0.00006
Se1 -0.00041 -0.00078 0.00006
Se2 0.00084 -0.00030 -0.00004
Se3 0.00063 0.00056 -0.00005
Se4 0.00039 0.00010 -0.00037
Se5 0.00030 -0.00052 0.00011
Se6 0.00031 0.00010 0.00070
Yb1 0.00013 -0.00093 0.00008
Yb2 -0.00090 0.00082 0.00035
Yb3 0.00020 0.00116 0.00035
Yb4 -0.00069 0.00026 0.00079
Yb5 -0.00072 0.00031 -0.00061
Yb6 -0.00196 -0.00015 0.00035
Yb7 0.00101 0.00116 0.00080
Yb8 0.00006 -0.00021 0.00041
Pb1 0.00006 -0.00053 0.00016
Pb2 -0.00083 -0.00058 0.00027
Pb3 0.00082 0.00058 -0.00018
Pb4 0.00017 -0.00020 -0.00011
Pb5 -0.00033 -0.00007 0.00003
Pb6 -0.00009 -0.00007 0.00057

N11 moved by 0.00038 0.00169 0.01490; energy -224045.902624
N1 0.00103 0.00012 -0.00007
N2 0.12758 0.03615 -0.00005
N3 0.00045 0.00043 -0.00080
N4 -0.00011 -0.00049 -0.00173
N5 -0.00128 -0.00019 0.00009
N6 0.00019 0.00069 0.00004
N7 -0.00037 -0.00062 -0.00002
N8 0.00059 0.00042 0.00077
N9 0.00014 0.00060 0.00013
N10 -0.00010 -0.00068 0.00096
N11 -0.12620 -0.03613 -0.00446
N12 -0.00054 -0.00082 0.00015
N13 0.00063 0.00005 -0.00007
N14 0.00151 0.00043 0.00002
N15 0.00118 0.00006 -0.00103
N16 -0.00039 -0.00024 0.00126
N17 -0.00066 -0.00011 0.00022
N18 0.00025 0.00051 -0.00027
N19 -0.00046 -0.00082 -0.00023
N20 -0.00069 0.00022 0.00070
N21 0.00066 0.00009 -0.00060
N22 -0.00025 -0.00032 -0.00045
N23 -0.00150 -0.00018 0.00034
N24 -0.00039 -0.00023 0.00014
Se1 0.00025 -0.00103 0.00071
Se2 0.00083 -0.00030 -0.00005
Se3 0.00062 0.00056 -0.00006
Se4 -0.00059 0.00059 0.00048
Se5 0.00030 -0.00053 0.00007
Se6 0.00031 0.00010 0.00070
Yb1 0.00036 -0.00082 0.00001
Yb2 -0.00089 0.00081 0.00035
Yb3 -0.00010 0.00151 0.00032
Yb4 -0.00069 0.00026 0.00079
Yb5 -0.00093 0.00010 -0.00068
Yb6 -0.00197 -0.00014 0.00036
Yb7 0.00128 0.00081 0.00079
Yb8 0.00006 -0.00021 0.00042
Pb1 0.00006 -0.00053 0.00016
Pb2 -0.00082 -0.00058 0.00027
Pb3 0.00077 0.00094 -0.00045
Pb4 0.00017 -0.00019 -0.00011
Pb5 -0.00034 -0.00007 0.00004
Pb6 -0.00002 -0.00016 0.00079

N11 moved by -0.00038 -0.00169 -0.01490; energy -224045.902593
N1 0.00092 0.00008 -0.00001
N2 -0.15308 -0.04419 -0.00419
N3 0.00046 0.00043 -0.00085
N4 -0.00006 -0.00055 -0.00199
N5 -0.00113 -0.00016 0.00016
N6 0.00019 0.00070 0.00005
N7 -0.00037 -0.00062 -0.00001
N8 0.00019 0.00169 -0.00112
N9 0.00015 0.00060 0.00004
N10 -0.00005 -0.00050 -0.00047
N11 0.15215 0.04368 0.00896
N12 -0.00054 -0.00115 0.00020
N13 0.00063 0.00007 -0.00006
N14 0.00169 0.00036 0.00000
N15 0.00118 0.00007 -0.00110
N16 -0.00048 -0.00019 0.00111
N17 -0.00067 -0.00013 0.00023
N18 0.00025 0.00051 -0.00027
N19 -0.00046 -0.00082 -0.00023
N20 0.00109 0.00039 -0.00094
N21 0.00067 0.00009 -0.00070
N22 -0.00035 -0.00024 0.00096
N23 -0.00158 -0.00032 0.00009
N24 0.00008 -0.00088 -0.00014
Se1 -0.00090 -0.00002 -0.00169
Se2 0.00084 -0.00029 -0.00009
Se3 0.00063 0.00056 -0.00009
Se4 0.00044 -0.00031 -0.00079
Se5 0.00030 -0.00052 0.00010
Se6 0.00031 0.00010 0.00067
Yb1 -0.00013 -0.00104 -0.00002
Yb2 -0.00091 0.00082 0.00040
Yb3 0.00046 0.00089 0.00038
Yb4 -0.00069 0.00026 0.00084
Yb5 -0.00046 0.00036 -0.00067
Yb6 -0.00195 -0.00015 0.00041
Yb7 0.00077 0.00142 0.00084
Yb8 0.00006 -0.00021 0.00046
Pb1 0.00006 -0.00054 0.00025
Pb2 -0.00082 -0.00058 0.00033
Pb3 0.00053 0.00055 -0.00045
Pb4 0.00017 -0.00020 -0.00004
Pb5 -0.00034 -0.00007 0.00009
Pb6 0.00072 0.00012 -0.00074

N12 moved by 0.01500 -0.00003 -0.00002; energy -224045.900044
N1 0.00081 -0.00015 0.00016
N2 0.00113 -0.00009 -0.00024
N3 0.00046 0.00043 -0.00083
N4 -0.00008 -0.00052 -0.00187
N5 -0.00097 0.00013 0.00015
N6 0.00023 0.00072 0.00007
N7 -0.00033 -0.00060 -0.00002
N8 0.35178 0.83220 -0.00476
N9 0.00014 0.00060 0.00008
N10 -0.00007 -0.00059 0.00025
N11 -0.00086 -0.00013 0.00007
N12 -0.35455 -0.83139 0.00484
N13 0.00098 -0.00031 -0.00099
N14 0.00196 0.00001 0.00089
N15 0.00118 0.00007 -0.00107
N16 -0.00044 -0.00021 0.00119
N17 -0.00014 0.00012 0.00050
N18 0.00021 0.00049 -0.00027
N19 -0.00050 -0.00086 -0.00019
N20 0.00059 -0.00095 -0.00015
N21 0.00066 0.00009 -0.00065
N22 -0.00031 -0.00028 0.00026
N23 -0.00106 0.00000 -0.00005
N24 0.00025 0.00014 0.00001
Se1 -0.00033 -0.00052 -0.00049
Se2 0.00083 -0.00029 -0.00007
Se3 0.00063 0.00056 -0.00007
Se4 -0.00008 0.00013 -0.00015
Se5 0.00030 -0.00053 0.00008
Se6 0.00031 0.00010 0.00069
Yb1 0.00012 -0.00093 0.00000
Yb2 -0.00090 0.00082 0.00038
Yb3 0.00018 0.00120 0.00035
Yb4 -0.00069 0.00026 0.00082
Yb5 -0.00069 0.00023 -0.00067
Yb6 -0.00196 -0.00015 0.00039
Yb7 0.00103 0.00111 0.00082
Yb8 0.00006 -0.00021 0.00044
Pb1 0.00006 -0.00053 0.00021
Pb2 -0.00082 -0.00057 0.00031
Pb3 0.00067 0.00080 -0.00045
Pb4 0.00017 -0.00019 -0.00007
Pb5 -0.00033 -0.00007 0.00007
Pb6 0.00033 -0.00006 0.00001

N12 moved by -0.01500 0.00003 0.00002; energy -224045.899982
N1 0.00118 0.00036 -0.00024
N2 0.00144 0.00045 0.00028
N3 0.00045 0.00043 -0.00082
N4 -0.00009 -0.00051 -0.00185
N5 -0.00148 -0.00048 0.00010
N6 0.00014 0.00066 0.00002
N7 -0.00041 -0.00064 -0.00001
N8 -0.36662 -0.80964 0.00431
N9 0.00014 0.00060 0.00009
N10 -0.00008 -0.00059 0.00026
N11 -0.00131 -0.00074 0.00015
N12 0.36910 0.80901 -0.00443
N13 0.00028 0.00043 0.00089
N14 0.00123 0.00076 -0.00090
N15 0.00118 0.00007 -0.00106
N16 -0.00043 -0.00022 0.00120
N17 -0.00120 -0.00035 -0.00005
N18 0.00029 0.00053 -0.00026
N19 -0.00043 -0.00079 -0.00026
N20 -0.00010 0.00149 -0.00013
N21 0.00066 0.00009 -0.00065
N22 -0.00029 -0.00028 0.00024
N23 -0.00203 -0.00048 0.00047
N24 -0.00057 -0.00124 -0.00001
Se1 -0.00031 -0.00054 -0.00046
Se2 0.00083 -0.00029 -0.00007
Se3 0.00063 0.00056 -0.00007
Se4 -0.00009 0.00016 -0.00013
Se5 0.00030 -0.00053 0.00008
Se6 0.00031 0.00010 0.00069
Yb1 0.00012 -0.00093 -0.00001
Yb2 -0.00090 0.00082 0.00038
Yb3 0.00018 0.00121 0.00035
Yb4 -0.00069 0.00026 0.00081
Yb5 -0.00069 0.00022 -0.00067
Yb6 -0.00196 -0.00015 0.00039
Yb7 0.00103 0.00111 0.00081
Yb8 0.00006 -0.00021 0.00044
Pb1 0.00006 -0.00053 0.00020
Pb2 -0.00082 -0.00058 0.00030
Pb3 0.00062 0.00071 -0.00042
Pb4 0.00017 -0.00019 -0.00008
Pb5 -0.00034 -0.00007 0.00006
Pb6 0.00038 0.00003 0.00005

N12 moved by 0.00334 0.01462 0.00003; energy -224045.885866
N1 0.00041 0.00062 -0.00056
N2 0.00057 0.00067 0.00063
N3 0.00046 0.00043 -0.00083
N4 -0.00008 -0.00052 -0.00187
N5 -0.00057 0.00022 -0.00004
N6 0.00023 0.00074 0.00009
N7 -0.00033 -0.00060 -0.00001
N8 0.93777 2.12754 -0.01213
N9 0.00015 0.00060 0.00008
N10 -0.00007 -0.00059 0.00027
N11 -0.00033 -0.00001 0.00020
N12 -0.93781 -2.12971 0.01211
N13 0.00004 0.00002 -0.00024
N14 0.00104 0.00031 0.00020
N15 0.00118 0.00007 -0.00107
N16 -0.00044 -0.00021 0.00118
N17 -0.00004 -0.00002 0.00003
N18 0.00021 0.00049 -0.00026
N19 -0.00050 -0.00087 -0.00015
N20 -0.00090 0.00026 -0.00014
N21 0.00066 0.00009 -0.00066
N22 -0.00031 -0.00028 0.00025
N23 -0.00092 -0.00011 0.00039
N24 0.00065 -0.00019 0.00000
Se1 -0.00033 -0.00053 -0.00051
Se2 0.00083 -0.00029 -0.00007
Se3 0.00062 0.00056 -0.00007
Se4 -0.00007 0.00014 -0.00017
Se5 0.00030 -0.00053 0.00008
Se6 0.00031 0.00009 0.00069
Yb1 0.00012 -0.00092 0.00000
Yb2 -0.00090 0.00082 0.00038
Yb3 0.00018 0.00121 0.00035
Yb4 -0.00069 0.00026 0.00082
Yb5 -0.00069 0.00023 -0.00067
Yb6 -0.00196 -0.00015 0.00039
Yb7 0.00103 0.00111 0.00082
Yb8 0.00006 -0.00021 0.00045
Pb1 0.00006 -0.00053 0.00022
Pb2 -0.00082 -0.00057 0.00031
Pb3 0.00066 0.00081 -0.00049
Pb4 0.00017 -0.00019 -0.00007
Pb5 -0.00034 -0.00007 0.00008
Pb6 0.00035 -0.00007 -0.00001

N12 moved by -0.00334 -0.01462 -0.00003; energy -224045.887019
N1 0.00155 -0.00044 0.00051
N2 0.00198 -0.00033 -0.00062
N3 0.00045 0.00043 -0.00082
N4 -0.00009 -0.00051 -0.00185
N5 -0.00185 -0.00059 0.00030
N6 0.00015 0.00065 0.00000
N7 -0.00042 -0.00065 -0.00002
N8 -0.83410 -1.91870 0.01018
N9 0.00014 0.00060 0.00009
N10 -0.00008 -0.00059 0.00024
N11 -0.00183 -0.00088 0.00001
N12 0.83384 1.92111 -0.01020
N13 0.00123 0.00011 0.00012
N14 0.00216 0.00046 -0.00019
N15 0.00118 0.00007 -0.00106
N16 -0.00043 -0.00022 0.00120
N17 -0.00131 -0.00022 0.00040
N18 0.00030 0.00053 -0.00027
N19 -0.00042 -0.00077 -0.00030
N20 0.00137 0.00036 -0.00014
N21 0.00066 0.00009 -0.00064
N22 -0.00030 -0.00028 0.00025
N23 -0.00218 -0.00037 0.00005
N24 -0.00095 -0.00096 -0.00001
Se1 -0.00031 -0.00054 -0.00044
Se2 0.00083 -0.00029 -0.00006
Se3 0.00063 0.00056 -0.00007
Se4 -0.00010 0.00016 -0.00011
Se5 0.00030 -0.00053 0.00009
Se6 0.00031 0.00010 0.00069
Yb1 0.00012 -0.00093 -0.00001
Yb2 -0.00090 0.00082 0.00037
Yb3 0.00018 0.00120 0.00035
Yb4 -0.00069 0.00026 0.00081
Yb5 -0.00069 0.00023 -0.00068
Yb6 -0.00196 -0.00015 0.00038
Yb7 0.00103 0.00111 0.00081
Yb8 0.00006 -0.00021 0.00044
Pb1 0.00006 -0.00053 0.00020
Pb2 -0.00083 -0.00058 0.00029
Pb3 0.00064 0.00070 -0.00037
Pb4 0.00017 -0.00019 -0.00008
Pb5 -0.00033 -0.00006 0.00005
Pb6 0.00037 0.00004 0.00007

N12 moved by 0.00038 0.00169 0.01490; energy -224045.902511
N1 0.00071 -0.00078 0.00080
N2 0.00126 0.00123 0.00118
N3 0.00046 0.00043 -0.00083
N4 -0.00009 -0.00052 -0.00186
N5 -0.00094 -0.00048 0.00020
N6 0.00022 0.00074 0.00001
N7 -0.00036 -0.00062 -0.00002
N8 0.09209 0.21048 -0.00386
N9 0.00015 0.00060 0.00009
N10 -0.00007 -0.00059 0.00025
N11 -0.00111 -0.00013 0.00006
N12 -0.09213 -0.21066 -0.00006
N13 0.00002 0.00040 0.00085
N14 0.00204 0.00008 0.00090
N15 0.00118 0.00007 -0.00106
N16 -0.00044 -0.00021 0.00119
N17 -0.00045 -0.00018 0.00027
N18 0.00024 0.00051 -0.00027
N19 -0.00050 -0.00089 -0.00026
N20 0.00011 0.00030 -0.00018
N21 0.00066 0.00009 -0.00065
N22 -0.00030 -0.00028 0.00025
N23 -0.00161 -0.00017 0.00027
N24 -0.00007 -0.00052 0.00019
Se1 -0.00032 -0.00053 -0.00048
Se2 0.00083 -0.00029 -0.00007
Se3 0.00062 0.00056 -0.00007
Se4 -0.00009 0.00015 -0.00015
Se5 0.00030 -0.00053 0.00008
Se6 0.00031 0.00010 0.00068
Yb1 0.00012 -0.00093 -0.00001
Yb2 -0.00090 0.00082 0.00038
Yb3 0.00018 0.00120 0.00035
Yb4 -0.00069 0.00026 0.00082
Yb5 -0.00069 0.00023 -0.00068
Yb6 -0.00196 -0.00015 0.00039
Yb7 0.00103 0.00111 0.00082
Yb8 0.00006 -0.00021 0.00044
Pb1 0.00006 -0.00053 0.00021
Pb2 -0.00082 -0.00057 0.00030
Pb3 0.00065 0.00075 -0.00045
Pb4 0.00017 -0.00019 -0.00008
Pb5 -0.00034 -0.00007 0.00006
Pb6 0.00037 -0.00001 -0.00001

N12 moved by -0.00038 -0.00169 -0.01490; energy -224045.902462
N1 0.00124 0.00093 -0.00084
N2 0.00128 -0.00095 -0.00120
N3 0.00045 0.00043 -0.00083
N4 -0.00009 -0.00052 -0.00186
N5 -0.00147 0.00012 0.00006
N6 0.00015 0.00065 0.00008
N7 -0.00038 -0.00062 -0.00001
N8 -0.10227 -0.23369 -0.00298
N9 0.00014 0.00060 0.00009
N10 -0.00007 -0.00059 0.00026
N11 -0.00104 -0.00075 0.00014
N12 0.10204 0.23412 0.00689
N13 0.00122 -0.00025 -0.00095
N14 0.00114 0.00071 -0.00091
N15 0.00118 0.00007 -0.00107
N16 -0.00044 -0.00021 0.00119
N17 -0.00088 -0.00007 0.00019
N18 0.00026 0.00051 -0.00027
N19 -0.00042 -0.00075 -0.00019
N20 0.00036 0.00030 -0.00010
N21 0.00066 0.00009 -0.00065
N22 -0.00030 -0.00028 0.00025
N23 -0.00148 -0.00033 0.00014
N24 -0.00024 -0.00060 -0.00019
Se1 -0.00032 -0.00053 -0.00046
Se2 0.00083 -0.00029 -0.00007
Se3 0.00063 0.00056 -0.00007
Se4 -0.00008 0.00015 -0.00013
Se5 0.00030 -0.00053 0.00008
Se6 0.00031 0.00010 0.00069
Yb1 0.00012 -0.00092 0.00000
Yb2 -0.00090 0.00081 0.00038
Yb3 0.00018 0.00121 0.00035
Yb4 -0.00069 0.00026 0.00082
Yb5 -0.00069 0.00022 -0.00067
Yb6 -0.00196 -0.00015 0.00039
Yb7 0.00103 0.00111 0.00082
Yb8 0.00006 -0.00021 0.00044
Pb1 0.00006 -0.00053 0.00021
Pb2 -0.00083 -0.00058 0.00030
Pb3 0.00065 0.00076 -0.00041
Pb4 0.00017 -0.00019 -0.00007
Pb5 -0.00033 -0.00007 0.00007
Pb6 0.00035 -0.00002 0.00008

N13 moved by 0.01500 -0.00003 -0.00002; energy -224045.887015
N1 0.00153 0.00078 -0.00003
N2 0.00130 0.00021 0.00002
N3 0.00046 0.00043 -0.00082
N4 -0.00009 -0.00052 -0.00186
N5 -0.00151 -0.00127 0.00013
N6 0.00077 0.00129 0.00019
N7 -0.00073 -0.00111 0.00015
N8 0.00092 0.00162 -0.00034
N9 0.00015 0.00060 0.00008
N10 -0.00007 -0.00059 0.00025
N11 -0.00110 -0.00048 0.00011
N12 -0.00018 -0.00168 -0.00038
N13 -2.05933 -0.38218 -0.01430
N14 0.00154 0.00035 0.00008
N15 0.00118 0.00006 -0.00107
N16 -0.00044 -0.00021 0.00119
N17 2.05710 0.38274 0.01442
N18 0.00069 0.00104 -0.00007
N19 -0.00009 -0.00158 0.00035
N20 0.00041 0.00092 -0.00028
N21 0.00066 0.00010 -0.00066
N22 -0.00030 -0.00028 0.00025
N23 -0.00148 -0.00021 0.00026
N24 -0.00028 -0.00112 -0.00020
Se1 -0.00032 -0.00053 -0.00047
Se2 0.00083 -0.00029 -0.00007
Se3 0.00061 0.00056 -0.00009
Se4 -0.00008 0.00015 -0.00014
Se5 0.00030 -0.00053 0.00008
Se6 0.00033 0.00009 0.00066
Yb1 0.00012 -0.00093 0.00000
Yb2 -0.00090 0.00081 0.00038
Yb3 0.00018 0.00120 0.00035
Yb4 -0.00069 0.00027 0.00082
Yb5 -0.00069 0.00023 -0.00067
Yb6 -0.00196 -0.00015 0.00039
Yb7 0.00103 0.00111 0.00082
Yb8 0.00006 -0.00021 0.00044
Pb1 0.00006 -0.00053 0.00021
Pb2 -0.00077 -0.00057 0.00024
Pb3 0.00064 0.00075 -0.00042
Pb4 0.00017 -0.00019 -0.00007
Pb5 -0.00039 -0.00008 0.00002
Pb6 0.00036 -0.00001 0.00004

N13 moved by -0.01500 0.00003 0.00002; energy -224045.885874
N1 0.00045 -0.00059 -0.00003
N2 0.00123 0.00013 0.00001
N3 0.00045 0.00043 -0.00083
N4 -0.00009 -0.00052 -0.00186
N5 -0.00092 0.00091 0.00012
N6 -0.00037 0.00011 -0.00009
N7 -0.00002 -0.00014 -0.00017
N8 -0.00014 0.00052 -0.00005
N9 0.00014 0.00060 0.00009
N10 -0.00007 -0.00059 0.00026
N11 -0.00104 -0.00040 0.00010
N12 -0.00089 -0.00031 0.00070
N13 2.28510 0.43625 0.01626
N14 0.00165 0.00041 -0.00006
N15 0.00119 0.00007 -0.00106
N16 -0.00044 -0.00021 0.00119
N17 -2.28290 -0.43692 -0.01607
N18 -0.00017 -0.00001 -0.00048
N19 -0.00083 -0.00009 -0.00078
N20 0.00005 -0.00030 0.00002
N21 0.00067 0.00009 -0.00065
N22 -0.00030 -0.00028 0.00025
N23 -0.00159 -0.00027 0.00017
N24 -0.00003 -0.00001 0.00019
Se1 -0.00032 -0.00053 -0.00048
Se2 0.00083 -0.00029 -0.00007
Se3 0.00064 0.00055 -0.00005
Se4 -0.00008 0.00015 -0.00014
Se5 0.00030 -0.00053 0.00008
Se6 0.00029 0.00011 0.00071
Yb1 0.00012 -0.00093 -0.00001
Yb2 -0.00090 0.00082 0.00038
Yb3 0.00018 0.00120 0.00035
Yb4 -0.00069 0.00026 0.00081
Yb5 -0.00069 0.00023 -0.00067
Yb6 -0.00196 -0.00015 0.00039
Yb7 0.00103 0.00111 0.00081
Yb8 0.00006 -0.00021 0.00044
Pb1 0.00006 -0.00053 0.00021
Pb2 -0.00087 -0.00058 0.00037
Pb3 0.00065 0.00076 -0.00044
Pb4 0.00017 -0.00019 -0.00008
Pb5 -0.00028 -0.00006 0.00011
Pb6 0.00035 -0.00001 0.00002

N13 moved by 0.00334 0.01462 0.00003; energy -224045.899976
N1 0.00174 0.00036 -0.00004
N2 0.00130 0.00021 0.00001
N3 0.00046 0.00044 -0.00083
N4 -0.00009 -0.00052 -0.00186
N5 -0.00229 0.00042 0.00013
N6 0.00055 0.00091 0.00000
N7 -0.00072 -0.00011 0.00085
N8 0.00073 0.00125 -0.00016
N9 0.00015 0.00060 0.00008
N10 -0.00007 -0.00059 0.00025
N11 -0.00110 -0.00047 0.00010
N12 -0.00083 -0.00111 0.00038
N13 -0.87182 -0.17860 -0.00617
N14 0.00156 0.00036 0.00004
N15 0.00118 0.00006 -0.00106
N16 -0.00044 -0.00021 0.00119
N17 0.87189 0.17586 0.00639
N18 0.00064 0.00089 -0.00053
N19 -0.00076 -0.00099 -0.00043
N20 0.00054 0.00076 0.00011
N21 0.00066 0.00010 -0.00065
N22 -0.00030 -0.00028 0.00025
N23 -0.00150 -0.00021 0.00024
N24 -0.00040 -0.00018 -0.00090
Se1 -0.00032 -0.00053 -0.00047
Se2 0.00083 -0.00029 -0.00007
Se3 0.00061 0.00056 -0.00007
Se4 -0.00008 0.00015 -0.00014
Se5 0.00030 -0.00053 0.00008
Se6 0.00033 0.00008 0.00068
Yb1 0.00012 -0.00093 0.00000
Yb2 -0.00090 0.00082 0.00038
Yb3 0.00018 0.00120 0.00035
Yb4 -0.00069 0.00027 0.00082
Yb5 -0.00069 0.00023 -0.00067
Yb6 -0.00196 -0.00015 0.00039
Yb7 0.00103 0.00111 0.00082
Yb8 0.00006 -0.00021 0.00044
Pb1 0.00006 -0.00053 0.00021
Pb2 -0.00078 -0.00056 0.00028
Pb3 0.00065 0.00076 -0.00043
Pb4 0.00017 -0.00019 -0.00007
Pb5 -0.00039 -0.00009 0.00005
Pb6 0.00036 -0.00002 0.00003

N13 moved by -0.00334 -0.01462 -0.00003; energy -224045.900048
N1 0.00020 -0.00013 -0.00003
N2 0.00123 0.00014 0.00002
N3 0.00045 0.00043 -0.00082
N4 -0.00009 -0.00052 -0.00186
N5 -0.00008 -0.00082 0.00012
N6 -0.00017 0.00051 0.00009
N7 -0.00003 -0.00113 -0.00085
N8 0.00004 0.00091 -0.00022
N9 0.00014 0.00060 0.00009
N10 -0.00007 -0.00059 0.00026
N11 -0.00104 -0.00040 0.00011
N12 -0.00026 -0.00089 -0.00003
N13 0.88952 0.15892 0.00615
N14 0.00164 0.00041 -0.00002
N15 0.00119 0.00007 -0.00107
N16 -0.00044 -0.00021 0.00119
N17 -0.88966 -0.15630 -0.00605
N18 -0.00014 0.00015 0.00000
N19 -0.00017 -0.00069 -0.00002
N20 -0.00009 -0.00015 -0.00039
N21 0.00067 0.00009 -0.00065
N22 -0.00030 -0.00028 0.00025
N23 -0.00158 -0.00027 0.00019
N24 0.00011 -0.00094 0.00087
Se1 -0.00032 -0.00053 -0.00047
Se2 0.00083 -0.00029 -0.00007
Se3 0.00064 0.00055 -0.00007
Se4 -0.00008 0.00015 -0.00014
Se5 0.00030 -0.00053 0.00008
Se6 0.00030 0.00011 0.00069
Yb1 0.00012 -0.00093 0.00000
Yb2 -0.00090 0.00081 0.00038
Yb3 0.00018 0.00120 0.00035
Yb4 -0.00069 0.00026 0.00082
Yb5 -0.00069 0.00023 -0.00067
Yb6 -0.00196 -0.00015 0.00039
Yb7 0.00103 0.00111 0.00082
Yb8 0.00006 -0.00021 0.00044
Pb1 0.00006 -0.00053 0.00021
Pb2 -0.00087 -0.00059 0.00032
Pb3 0.00065 0.00075 -0.00044
Pb4 0.00017 -0.00019 -0.00008
Pb5 -0.00029 -0.00005 0.00008
Pb6 0.00036 -0.00001 0.00003

N13 moved by 0.00038 0.00169 0.01490; energy -224045.902625
N1 0.00107 0.00015 0.00016
N2 0.00127 0.00018 0.00001
N3 0.00045 0.00043 -0.00083
N4 -0.00009 -0.00052 -0.00186
N5 -0.00134 -0.00012 0.00009
N6 0.00054 0.00044 0.00012
N7 -0.00065 0.00000 0.00091
N8 0.00016 0.00133 -0.00013
N9 0.00014 0.00060 0.00009
N10 -0.00007 -0.00059 0.00026
N11 -0.00107 -0.00045 0.00010
N12 -0.00147 -0.00098 0.00109
N13 -0.12984 -0.02503 -0.00712
N14 0.00152 0.00036 -0.00002
N15 0.00118 0.00007 -0.00106
N16 -0.00044 -0.00021 0.00119
N17 0.12971 0.02472 0.00350
N18 0.00037 0.00038 -0.00020
N19 0.00049 -0.00086 0.00069
N20 0.00025 0.00049 -0.00009
N21 0.00066 0.00009 -0.00065
N22 -0.00030 -0.00028 0.00025
N23 -0.00148 -0.00022 0.00019
N24 -0.00001 -0.00108 0.00076
Se1 -0.00032 -0.00053 -0.00048
Se2 0.00083 -0.00029 -0.00007
Se3 0.00063 0.00056 -0.00009
Se4 -0.00008 0.00015 -0.00014
Se5 0.00030 -0.00053 0.00008
Se6 0.00031 0.00009 0.00067
Yb1 0.00012 -0.00093 0.00000
Yb2 -0.00090 0.00082 0.00038
Yb3 0.00018 0.00120 0.00035
Yb4 -0.00069 0.00026 0.00081
Yb5 -0.00069 0.00023 -0.00067
Yb6 -0.00196 -0.00015 0.00039
Yb7 0.00103 0.00111 0.00082
Yb8 0.00006 -0.00021 0.00044
Pb1 0.00006 -0.00053 0.00021
Pb2 -0.00083 -0.00057 0.00029
Pb3 0.00065 0.00075 -0.00044
Pb4 0.00017 -0.00019 -0.00008
Pb5 -0.00033 -0.00006 0.00002
Pb6 0.00036 -0.00001 0.00003

N13 moved by -0.00038 -0.00169 -0.01490; energy -224045.902651
N1 0.00088 0.00007 -0.00023
N2 0.00126 0.00016 0.00002
N3 0.00046 0.00043 -0.00082
N4 -0.00009 -0.00052 -0.00186
N5 -0.00107 -0.00025 0.00016
N6 -0.00015 0.00095 -0.00001
N7 -0.00012 -0.00122 -0.00090
N8 0.00062 0.00080 -0.00026
N9 0.00015 0.00060 0.00009
N10 -0.00007 -0.00059 0.00025
N11 -0.00107 -0.00043 0.00011
N12 0.00045 -0.00101 -0.00079
N13 0.10162 0.01923 0.00355
N14 0.00167 0.00040 0.00005
N15 0.00118 0.00007 -0.00107
N16 -0.00044 -0.00021 0.00119
N17 -0.10167 -0.01906 0.00036
N18 0.00015 0.00064 -0.00033
N19 -0.00137 -0.00080 -0.00111
N20 0.00021 0.00011 -0.00021
N21 0.00066 0.00009 -0.00065
N22 -0.00030 -0.00028 0.00025
N23 -0.00159 -0.00026 0.00025
N24 -0.00030 -0.00003 -0.00079
Se1 -0.00032 -0.00053 -0.00047
Se2 0.00083 -0.00029 -0.00007
Se3 0.00062 0.00056 -0.00006
Se4 -0.00008 0.00015 -0.00014
Se5 0.00030 -0.00053 0.00008
Se6 0.00032 0.00010 0.00070
Yb1 0.00012 -0.00093 0.00000
Yb2 -0.00090 0.00081 0.00038
Yb3 0.00018 0.00120 0.00035
Yb4 -0.00069 0.00027 0.00082
Yb5 -0.00069 0.00023 -0.00067
Yb6 -0.00196 -0.00015 0.00039
Yb7 0.00103 0.00111 0.00082
Yb8 0.00006 -0.00021 0.00045
Pb1 0.00006 -0.00053 0.00021
Pb2 -0.00082 -0.00058 0.00031
Pb3 0.00065 0.00075 -0.00043
Pb4 0.00017 -0.00019 -0.00007
Pb5 -0.00035 -0.00007 0.00010
Pb6 0.00036 -0.00001 0.00003

N14 moved by 0.01500 -0.00003 -0.00002; energy -224045.887174
N1 0.00102 0.00013 -0.00003
N2 0.00152 0.00072 0.00005
N3 0.00045 0.00044 -0.00063
N4 -0.00007 -0.00048 -0.00186
N5 -0.00125 -0.00021 0.00012
N6 0.00019 0.00068 0.00005
N7 -0.00037 -0.00060 -0.00001
N8 0.00088 0.00160 -0.00006
N9 0.00014 0.00060 0.00031
N10 -0.00007 -0.00076 0.00050
N11 -0.00103 -0.00134 0.00012
N12 -0.00017 -0.00165 0.00070
N13 0.00057 0.00003 -0.00014
N14 -2.03935 -0.39631 0.01155
N15 0.00119 0.00006 -0.00087
N16 -0.00042 -0.00029 0.00114
N17 -0.00061 -0.00009 0.00018
N18 0.00025 0.00049 -0.00027
N19 -0.00046 -0.00081 -0.00022
N20 0.00045 0.00099 0.00003
N21 0.00066 0.00009 -0.00047
N22 -0.00027 -0.00010 0.00048
N23 2.03784 0.39697 -0.01378
N24 -0.00031 -0.00119 0.00019
Se1 0.00019 -0.00097 -0.00117
Se2 0.00082 -0.00029 0.00007
Se3 0.00062 0.00056 0.00002
Se4 -0.00050 0.00022 -0.00015
Se5 0.00031 -0.00053 0.00022
Se6 0.00032 0.00010 0.00077
Yb1 0.00006 -0.00086 0.00028
Yb2 -0.00090 0.00081 0.00022
Yb3 0.00017 0.00120 0.00030
Yb4 -0.00068 0.00025 0.00068
Yb5 -0.00069 0.00018 -0.00046
Yb6 -0.00195 -0.00014 0.00022
Yb7 0.00103 0.00112 0.00066
Yb8 0.00005 -0.00020 0.00030
Pb1 0.00005 -0.00052 0.00003
Pb2 -0.00083 -0.00057 0.00014
Pb3 0.00016 0.00100 0.00002
Pb4 0.00018 -0.00021 -0.00025
Pb5 -0.00033 -0.00007 -0.00010
Pb6 0.00108 0.00002 0.00108

N14 moved by -0.01500 0.00003 0.00002; energy -224045.886013
N1 0.00093 0.00007 -0.00003
N2 0.00103 -0.00039 -0.00002
N3 0.00046 0.00043 -0.00100
N4 -0.00009 -0.00056 -0.00185
N5 -0.00116 -0.00014 0.00013
N6 0.00019 0.00071 0.00004
N7 -0.00037 -0.00064 -0.00002
N8 -0.00010 0.00054 -0.00032
N9 0.00015 0.00060 -0.00012
N10 -0.00007 -0.00043 0.00000
N11 -0.00112 0.00046 0.00010
N12 -0.00090 -0.00033 -0.00034
N13 0.00068 0.00009 0.00000
N14 2.26535 0.45288 -0.01341
N15 0.00118 0.00007 -0.00124
N16 -0.00045 -0.00014 0.00125
N17 -0.00072 -0.00015 0.00027
N18 0.00025 0.00053 -0.00027
N19 -0.00046 -0.00084 -0.00023
N20 0.00002 -0.00037 -0.00033
N21 0.00066 0.00010 -0.00081
N22 -0.00033 -0.00045 0.00001
N23 -2.26381 -0.45318 0.01585
N24 0.00000 0.00005 -0.00019
Se1 -0.00081 -0.00010 0.00022
Se2 0.00084 -0.00030 -0.00020
Se3 0.00063 0.00056 -0.00015
Se4 0.00032 0.00005 -0.00011
Se5 0.00030 -0.00053 -0.00005
Se6 0.00031 0.00010 0.00061
Yb1 0.00018 -0.00098 -0.00029
Yb2 -0.00089 0.00082 0.00052
Yb3 0.00018 0.00121 0.00039
Yb4 -0.00070 0.00027 0.00094
Yb5 -0.00070 0.00026 -0.00089
Yb6 -0.00197 -0.00015 0.00054
Yb7 0.00103 0.00110 0.00096
Yb8 0.00007 -0.00022 0.00057
Pb1 0.00007 -0.00055 0.00036
Pb2 -0.00082 -0.00058 0.00045
Pb3 0.00110 0.00050 -0.00076
Pb4 0.00016 -0.00018 0.00008
Pb5 -0.00034 -0.00007 0.00021
Pb6 -0.00034 -0.00004 -0.00093

N14 moved by 0.00334 0.01462 0.00003; energy -224045.899897
N1 0.00102 0.00013 -0.00003
N2 0.00196 0.00067 0.00004
N3 0.00045 0.00043 -0.00082
N4 -0.00012 -0.00048 -0.00187
N5 -0.00125 -0.00020 0.00013
N6 0.00019 0.00070 0.00004
N7 -0.00037 -0.00062 -0.00002
N8 0.00074 0.00127 -0.00024
N9 0.00014 0.00060 0.00008
N10 -0.00011 -0.00056 0.00014
N11 -0.00199 -0.00011 0.00011
N12 -0.00083 -0.00114 -0.00001
N13 0.00059 0.00004 -0.00010
N14 -0.88049 -0.18790 0.00504
N15 0.00118 0.00007 -0.00105
N16 -0.00044 -0.00022 0.00109
N17 -0.00063 -0.00009 0.00020
N18 0.00025 0.00051 -0.00027
N19 -0.00046 -0.00083 -0.00023
N20 0.00057 0.00081 -0.00042
N21 0.00066 0.00009 -0.00064
N22 -0.00028 -0.00023 0.00025
N23 0.88072 0.18556 -0.00577
N24 -0.00042 -0.00014 0.00099
Se1 -0.00028 -0.00031 -0.00003
Se2 0.00083 -0.00029 -0.00005
Se3 0.00063 0.00056 -0.00007
Se4 -0.00047 0.00046 -0.00067
Se5 0.00030 -0.00053 0.00010
Se6 0.00031 0.00010 0.00069
Yb1 0.00023 -0.00105 0.00008
Yb2 -0.00090 0.00082 0.00037
Yb3 0.00017 0.00115 0.00034
Yb4 -0.00069 0.00027 0.00081
Yb5 -0.00073 0.00029 -0.00060
Yb6 -0.00196 -0.00015 0.00038
Yb7 0.00103 0.00114 0.00080
Yb8 0.00006 -0.00021 0.00043
Pb1 0.00006 -0.00053 0.00020
Pb2 -0.00082 -0.00058 0.00029
Pb3 0.00046 0.00093 -0.00023
Pb4 0.00018 -0.00020 -0.00006
Pb5 -0.00034 -0.00007 0.00006
Pb6 0.00083 -0.00007 0.00049

N14 moved by -0.00334 -0.01462 -0.00003; energy -224045.899950
N1 0.00093 0.00007 -0.00004
N2 0.00054 -0.00031 -0.00001
N3 0.00046 0.00043 -0.00083
N4 -0.00005 -0.00056 -0.00185
N5 -0.00116 -0.00015 0.00012
N6 0.00019 0.00069 0.00004
N7 -0.00037 -0.00062 -0.00001
N8 0.00004 0.00089 -0.00015
N9 0.00015 0.00060 0.00009
N10 -0.00004 -0.00062 0.00038
N11 -0.00009 -0.00079 0.00011
N12 -0.00026 -0.00086 0.00035
N13 0.00067 0.00009 -0.00003
N14 0.90188 0.16913 -0.00520
N15 0.00118 0.00007 -0.00107
N16 -0.00043 -0.00021 0.00129
N17 -0.00070 -0.00015 0.00025
N18 0.00025 0.00051 -0.00027
N19 -0.00046 -0.00082 -0.00023
N20 -0.00011 -0.00019 0.00014
N21 0.00066 0.00009 -0.00066
N22 -0.00032 -0.00033 0.00025
N23 -0.90198 -0.16647 0.00636
N24 0.00012 -0.00098 -0.00096
Se1 -0.00035 -0.00077 -0.00095
Se2 0.00083 -0.00029 -0.00008
Se3 0.00063 0.00056 -0.00007
Se4 0.00030 -0.00016 0.00037
Se5 0.00030 -0.00053 0.00007
Se6 0.00031 0.00010 0.00068
Yb1 0.00001 -0.00080 -0.00008
Yb2 -0.00090 0.00081 0.00039
Yb3 0.00018 0.00126 0.00036
Yb4 -0.00069 0.00026 0.00082
Yb5 -0.00065 0.00016 -0.00074
Yb6 -0.00196 -0.00014 0.00040
Yb7 0.00103 0.00108 0.00083
Yb8 0.00006 -0.00020 0.00045
Pb1 0.00006 -0.00054 0.00021
Pb2 -0.00082 -0.00058 0.00031
Pb3 0.00083 0.00059 -0.00063
Pb4 0.00017 -0.00019 -0.00009
Pb5 -0.00033 -0.00007 0.00007
Pb6 -0.00010 0.00004 -0.00042

N14 moved by 0.00038 0.00169 0.01490; energy -224045.902646
N1 0.00098 0.00010 -0.00004
N2 0.00137 0.00025 0.00014
N3 0.00045 0.00043 -0.00079
N4 -0.00008 -0.00055 -0.00175
N5 -0.00121 -0.00017 0.00012
N6 0.00019 0.00069 0.00004
N7 -0.00037 -0.00062 -0.00002
N8 0.00069 0.00083 -0.00013
N9 0.00014 0.00060 0.00014
N10 -0.00001 -0.00054 0.00096
N11 -0.00120 -0.00040 0.00012
N12 0.00034 -0.00101 0.00104
N13 0.00069 0.00008 -0.00011
N14 -0.10262 -0.02069 -0.00543
N15 0.00118 0.00007 -0.00102
N16 -0.00044 -0.00018 0.00127
N17 -0.00071 -0.00013 0.00019
N18 0.00025 0.00051 -0.00027
N19 -0.00046 -0.00082 -0.00023
N20 0.00030 0.00022 -0.00012
N21 0.00066 0.00009 -0.00060
N22 -0.00026 -0.00038 -0.00049
N23 0.10169 0.02029 0.00078
N24 -0.00039 0.00012 0.00109
Se1 -0.00068 -0.00018 0.00065
Se2 0.00083 -0.00029 -0.00004
Se3 0.00063 0.00056 -0.00005
Se4 0.00025 -0.00063 0.00052
Se5 0.00030 -0.00053 0.00008
Se6 0.00031 0.00010 0.00070
Yb1 0.00033 -0.00078 -0.00002
Yb2 -0.00089 0.00081 0.00035
Yb3 -0.00009 0.00149 0.00030
Yb4 -0.00069 0.00026 0.00079
Yb5 -0.00093 0.00009 -0.00065
Yb6 -0.00197 -0.00014 0.00036
Yb7 0.00130 0.00079 0.00078
Yb8 0.00006 -0.00021 0.00041
Pb1 0.00006 -0.00054 0.00016
Pb2 -0.00083 -0.00058 0.00027
Pb3 0.00028 0.00087 -0.00032
Pb4 0.00017 -0.00019 -0.00012
Pb5 -0.00033 -0.00007 0.00003
Pb6 0.00067 0.00044 0.00088

N14 moved by -0.00038 -0.00169 -0.01490; energy -224045.902662
N1 0.00097 0.00010 -0.00003
N2 0.00117 0.00012 -0.00011
N3 0.00046 0.00043 -0.00086
N4 -0.00009 -0.00049 -0.00197
N5 -0.00120 -0.00018 0.00013
N6 0.00018 0.00070 0.00005
N7 -0.00037 -0.00062 -0.00001
N8 0.00009 0.00130 -0.00024
N9 0.00015 0.00060 0.00004
N10 -0.00014 -0.00064 -0.00047
N11 -0.00094 -0.00050 0.00010
N12 -0.00138 -0.00097 -0.00067
N13 0.00056 0.00005 -0.00003
N14 0.07632 0.01538 0.00319
N15 0.00118 0.00007 -0.00110
N16 -0.00043 -0.00025 0.00111
N17 -0.00062 -0.00011 0.00026
N18 0.00025 0.00051 -0.00027
N19 -0.00046 -0.00082 -0.00023
N20 0.00017 0.00039 -0.00014
N21 0.00067 0.00009 -0.00070
N22 -0.00034 -0.00018 0.00101
N23 -0.07532 -0.01473 0.00190
N24 0.00007 -0.00121 -0.00104
Se1 0.00004 -0.00091 -0.00164
Se2 0.00084 -0.00030 -0.00009
Se3 0.00063 0.00056 -0.00009
Se4 -0.00042 0.00095 -0.00081
Se5 0.00030 -0.00053 0.00009
Se6 0.00031 0.00010 0.00067
Yb1 -0.00010 -0.00108 0.00000
Yb2 -0.00091 0.00082 0.00041
Yb3 0.00045 0.00091 0.00040
Yb4 -0.00069 0.00026 0.00084
Yb5 -0.00044 0.00037 -0.00069
Yb6 -0.00195 -0.00015 0.00042
Yb7 0.00075 0.00144 0.00085
Yb8 0.00006 -0.00021 0.00047
Pb1 0.00006 -0.00052 0.00025
Pb2 -0.00082 -0.00058 0.00033
Pb3 0.00102 0.00064 -0.00058
Pb4 0.00018 -0.00020 -0.00003
Pb5 -0.00034 -0.00007 0.00010
Pb6 0.00005 -0.00048 -0.00083

N15 moved by 0.01500 -0.00003 -0.00002; energy -224045.901639
N1 0.00099 0.00011 -0.00004
N2 0.00127 0.00017 0.00002
N3 0.03143 0.00606 -0.00108
N4 0.00029 -0.00046 -0.00200
N5 -0.00122 -0.00018 0.00012
N6 0.00022 0.00083 0.00012
N7 -0.00038 -0.00056 0.00000
N8 0.00039 0.00107 -0.00019
N9 0.03866 -0.00046 0.00105
N10 0.00018 -0.00085 0.00030
N11 -0.00107 -0.00044 0.00011
N12 -0.00054 -0.00099 0.00017
N13 0.00063 0.00006 -0.00007
N14 0.00160 0.00038 0.00001
N15 -0.14511 0.00698 -0.00719
N16 -0.00028 -0.00025 0.00133
N17 -0.00067 -0.00012 0.00023
N18 0.00027 0.00047 -0.00036
N19 -0.00044 -0.00097 -0.00016
N20 0.00023 0.00030 -0.00014
N21 -0.01550 0.00907 -0.00092
N22 -0.00030 -0.00025 0.00032
N23 -0.00154 -0.00024 0.00022
N24 -0.00015 -0.00057 0.00000
Se1 -0.00032 -0.00054 -0.00047
Se2 0.00060 -0.00026 -0.00018
Se3 0.01273 0.00045 0.00444
Se4 -0.00008 0.00014 -0.00013
Se5 0.00346 -0.00392 0.00080
Se6 -0.00033 0.00300 -0.00064
Yb1 0.00013 -0.00100 0.00001
Yb2 0.02355 -0.00795 0.01512
Yb3 -0.00019 0.00143 0.00004
Yb4 0.00688 -0.00568 0.00557
Yb5 -0.00078 0.00030 -0.00068
Yb6 0.01884 -0.00722 -0.01360
Yb7 0.00100 0.00133 0.00096
Yb8 0.01447 -0.00043 -0.00378
Pb1 0.00003 -0.00054 0.00039
Pb2 -0.00114 0.00032 0.00167
Pb3 0.00065 0.00075 -0.00047
Pb4 0.00020 -0.00051 -0.00027
Pb5 0.01097 0.00121 -0.00065
Pb6 0.00035 -0.00001 0.00000

N15 moved by -0.01500 0.00003 0.00002; energy -224045.901603
N1 0.00098 0.00010 -0.00004
N2 0.00126 0.00017 0.00002
N3 -0.03054 -0.00519 -0.00064
N4 -0.00048 -0.00059 -0.00170
N5 -0.00120 -0.00017 0.00013
N6 0.00015 0.00055 -0.00004
N7 -0.00036 -0.00067 -0.00004
N8 0.00038 0.00107 -0.00019
N9 -0.03835 0.00166 -0.00051
N10 -0.00032 -0.00034 0.00023
N11 -0.00106 -0.00044 0.00011
N12 -0.00054 -0.00099 0.00017
N13 0.00064 0.00007 -0.00007
N14 0.00159 0.00038 0.00001
N15 0.14749 -0.00705 0.00316
N16 -0.00058 -0.00016 0.00106
N17 -0.00068 -0.00013 0.00022
N18 0.00024 0.00054 -0.00018
N19 -0.00049 -0.00066 -0.00029
N20 0.00023 0.00030 -0.00014
N21 0.01684 -0.00888 -0.00041
N22 -0.00031 -0.00030 0.00021
N23 -0.00153 -0.00024 0.00021
N24 -0.00015 -0.00056 0.00000
Se1 -0.00032 -0.00052 -0.00048
Se2 0.00107 -0.00033 0.00004
Se3 -0.01146 0.00066 -0.00472
Se4 -0.00009 0.00016 -0.00015
Se5 -0.00286 0.00287 -0.00063
Se6 0.00097 -0.00289 0.00200
Yb1 0.00011 -0.00085 0.00000
Yb2 -0.02476 0.00855 -0.01347
Yb3 0.00056 0.00099 0.00062
Yb4 -0.01024 0.00477 -0.00402
Yb5 -0.00060 0.00014 -0.00065
Yb6 -0.02349 0.00793 0.01533
Yb7 0.00105 0.00087 0.00064
Yb8 -0.01228 0.00168 0.00462
Pb1 0.00010 -0.00053 -0.00001
Pb2 -0.00053 -0.00147 -0.00097
Pb3 0.00065 0.00076 -0.00041
Pb4 0.00015 0.00012 0.00007
Pb5 -0.01164 -0.00132 0.00084
Pb6 0.00037 -0.00002 0.00005

N15 moved by 0.00334 0.01462 0.00003; energy -224045.901587
N1 0.00099 0.00010 -0.00004
N2 0.00126 0.00017 0.00001
N3 0.01150 0.02992 -0.00063
N4 -0.00015 -0.00039 -0.00162
N5 -0.00121 -0.00018 0.00012
N6 0.00020 0.00069 -0.00001
N7 -0.00034 -0.00052 -0.00008
N8 0.00038 0.00107 -0.00019
N9 0.00543 -0.01297 0.00097
N10 -0.00033 -0.00027 0.00026
N11 -0.00106 -0.00044 0.00011
N12 -0.00054 -0.00099 0.00017
N13 0.00063 0.00006 -0.00007
N14 0.00159 0.00038 0.00001
N15 -0.02499 -0.14960 0.00503
N16 -0.00024 0.00014 0.00110
N17 -0.00067 -0.00012 0.00022
N18 0.00023 0.00048 -0.00028
N19 -0.00049 -0.00080 -0.00015
N20 0.00023 0.00030 -0.00014
N21 0.00989 0.04450 -0.00122
N22 -0.00029 -0.00030 0.00020
N23 -0.00153 -0.00024 0.00021
N24 -0.00015 -0.00056 0.00000
Se1 -0.00033 -0.00053 -0.00048
Se2 0.00082 -0.00054 0.00009
Se3 0.00355 -0.00064 0.00115
Se4 -0.00010 0.00015 -0.00015
Se5 -0.00294 0.00351 -0.00065
Se6 0.00224 0.01043 -0.00492
Yb1 0.00003 -0.00087 0.00004
Yb2 -0.00502 0.02469 -0.01436
Yb3 0.00059 0.00089 0.00069
Yb4 -0.00345 0.00752 0.00465
Yb5 -0.00060 0.00010 -0.00065
Yb6 -0.00487 0.02138 0.01495
Yb7 0.00099 0.00085 0.00052
Yb8 0.00398 0.01228 -0.00489
Pb1 -0.00015 -0.00069 0.00029
Pb2 -0.00005 -0.00106 -0.00071
Pb3 0.00065 0.00076 -0.00041
Pb4 0.00036 -0.00001 -0.00063
Pb5 0.00355 0.01144 0.00140
Pb6 0.00037 -0.00002 0.00005

N15 moved by -0.00334 -0.01462 -0.00003; energy -224045.901579
N1 0.00098 0.00010 -0.00003
N2 0.00127 0.00017 0.00002
N3 -0.01060 -0.02900 -0.00113
N4 -0.00002 -0.00065 -0.00206
N5 -0.00120 -0.00017 0.00013
N6 0.00017 0.00069 0.00009
N7 -0.00040 -0.00072 0.00004
N8 0.00038 0.00107 -0.00019
N9 -0.00514 0.01415 -0.00081
N10 0.00018 -0.00091 0.00026
N11 -0.00107 -0.00044 0.00011
N12 -0.00054 -0.00099 0.00017
N13 0.00064 0.00007 -0.00007
N14 0.00160 0.00038 0.00001
N15 0.02697 0.14951 -0.00942
N16 -0.00063 -0.00056 0.00127
N17 -0.00067 -0.00012 0.00022
N18 0.00028 0.00054 -0.00025
N19 -0.00043 -0.00083 -0.00030
N20 0.00023 0.00030 -0.00014
N21 -0.00858 -0.04438 0.00027
N22 -0.00032 -0.00026 0.00033
N23 -0.00154 -0.00024 0.00022
N24 -0.00015 -0.00057 0.00000
Se1 -0.00031 -0.00054 -0.00047
Se2 0.00085 -0.00005 -0.00025
Se3 -0.00226 0.00171 -0.00134
Se4 -0.00007 0.00015 -0.00013
Se5 0.00354 -0.00457 0.00083
Se6 -0.00161 -0.01027 0.00616
Yb1 0.00020 -0.00097 -0.00003
Yb2 0.00418 -0.02418 0.01626
Yb3 -0.00022 0.00154 -0.00003
Yb4 0.00028 -0.00837 -0.00305
Yb5 -0.00077 0.00034 -0.00068
Yb6 0.00009 -0.02062 -0.01318
Yb7 0.00105 0.00135 0.00108
Yb8 -0.00179 -0.01099 0.00577
Pb1 0.00028 -0.00038 0.00006
Pb2 -0.00160 -0.00007 0.00142
Pb3 0.00065 0.00076 -0.00046
Pb4 -0.00001 -0.00037 0.00046
Pb5 -0.00426 -0.01154 -0.00119
Pb6 0.00035 -0.00001 0.00000

N15 moved by 0.00038 0.00169 0.01490; energy -224045.901572
N1 0.00099 0.00010 -0.00004
N2 0.00147 0.00016 0.00004
N3 0.00212 0.00444 -0.03158
N4 -0.00027 -0.00022 -0.00077
N5 -0.00121 -0.00018 0.00013
N6 0.00019 0.00043 -0.00072
N7 -0.00042 -0.00043 -0.00074
N8 0.00039 0.00107 -0.00019
N9 0.00044 -0.00222 -0.01194
N10 -0.00012 -0.00056 0.00233
N11 -0.00128 -0.00043 0.00014
N12 -0.00054 -0.00099 0.00017
N13 0.00063 0.00006 -0.00006
N14 0.00177 0.00035 0.00005
N15 -0.00676 -0.00802 -0.15127
N16 -0.00024 -0.00031 0.00163
N17 -0.00068 -0.00012 0.00022
N18 0.00050 0.00026 0.00042
N19 -0.00058 -0.00054 0.00050
N20 0.00023 0.00031 -0.00014
N21 0.00129 0.00318 -0.01454
N22 -0.00026 -0.00031 0.00202
N23 -0.00172 -0.00021 0.00025
N24 -0.00015 -0.00057 0.00000
Se1 -0.00031 -0.00052 0.00023
Se2 0.00097 0.00017 0.00599
Se3 0.00877 -0.00093 -0.00457
Se4 -0.00011 0.00015 0.00052
Se5 -0.00019 -0.00065 0.00265
Se6 0.00013 -0.00781 -0.00468
Yb1 -0.00008 -0.00077 -0.00129
Yb2 0.01105 -0.01201 0.04632
Yb3 0.00104 0.00073 -0.00155
Yb4 0.00051 0.00265 0.03591
Yb5 -0.00053 0.00004 -0.00183
Yb6 -0.01135 0.01379 0.04666
Yb7 0.00024 0.00165 -0.00097
Yb8 -0.00200 0.00118 0.03336
Pb1 0.00059 -0.00139 0.00051
Pb2 -0.00183 0.00043 0.00962
Pb3 0.00065 0.00075 -0.00177
Pb4 -0.00027 0.00047 0.00027
Pb5 -0.00351 0.00688 0.03996
Pb6 0.00037 -0.00001 -0.00127

N15 moved by -0.00038 -0.00169 -0.01490; energy -224045.901589
N1 0.00097 0.00011 -0.00003
N2 0.00105 0.00018 -0.00001
N3 -0.00136 -0.00364 0.02978
N4 0.00010 -0.00081 -0.00295
N5 -0.00121 -0.00018 0.00012
N6 0.00018 0.00097 0.00082
N7 -0.00033 -0.00082 0.00073
N8 0.00038 0.00107 -0.00019
N9 -0.00021 0.00345 0.01201
N10 -0.00002 -0.00062 -0.00180
N11 -0.00085 -0.00045 0.00007
N12 -0.00054 -0.00099 0.00017
N13 0.00064 0.00006 -0.00007
N14 0.00141 0.00042 -0.00002
N15 0.00971 0.00758 0.15187
N16 -0.00060 -0.00010 0.00072
N17 -0.00066 -0.00012 0.00023
N18 0.00000 0.00077 -0.00097
N19 -0.00034 -0.00111 -0.00097
N20 0.00023 0.00030 -0.00014
N21 0.00018 -0.00289 0.01301
N22 -0.00035 -0.00024 -0.00150
N23 -0.00136 -0.00027 0.00018
N24 -0.00015 -0.00056 0.00000
Se1 -0.00033 -0.00055 -0.00119
Se2 0.00074 -0.00075 -0.00602
Se3 -0.00761 0.00202 0.00456
Se4 -0.00006 0.00015 -0.00080
Se5 0.00076 -0.00039 -0.00252
Se6 0.00047 0.00807 0.00616
Yb1 0.00030 -0.00108 0.00129
Yb2 -0.01199 0.01253 -0.04491
Yb3 -0.00065 0.00168 0.00223
Yb4 -0.00189 -0.00207 -0.03439
Yb5 -0.00085 0.00040 0.00050
Yb6 0.00609 -0.01252 -0.04480
Yb7 0.00180 0.00057 0.00258
Yb8 0.00211 -0.00164 -0.03254
Pb1 -0.00048 0.00032 -0.00004
Pb2 0.00020 -0.00156 -0.00915
Pb3 0.00065 0.00076 0.00092
Pb4 0.00062 -0.00087 -0.00036
Pb5 0.00288 -0.00710 -0.04392
Pb6 0.00035 -0.00002 0.00134

N16 moved by 0.01500 -0.00003 -0.00002; energy -224045.901590
N1 0.00098 0.00010 -0.00004
N2 0.00126 0.00015 0.00003
N3 0.00078 0.00032 -0.00073
N4 0.03858 0.00593 -0.00237
N5 -0.00121 -0.00018 0.00013
N6 0.00018 0.00069 0.00004
N7 -0.00037 -0.00062 -0.00002
N8 0.00039 0.00107 -0.00019
N9 0.00291 0.00208 -0.00155
N10 0.04488 -0.00514 -0.00014
N11 -0.00105 -0.00043 0.00015
N12 -0.00054 -0.00099 0.00017
N13 0.00063 0.00006 -0.00007
N14 0.00161 0.00037 0.00000
N15 0.00134 0.00022 -0.00088
N16 -0.15011 0.02315 -0.00221
N17 -0.00067 -0.00012 0.00022
N18 0.00025 0.00051 -0.00027
N19 -0.00046 -0.00082 -0.00023
N20 0.00023 0.00030 -0.00014
N21 0.00208 0.00110 -0.00008
N22 -0.01637 0.01315 0.00008
N23 -0.00152 -0.00029 0.00023
N24 -0.00015 -0.00056 0.00000
Se1 0.00552 -0.00654 -0.00152
Se2 0.00179 -0.00273 0.00238
Se3 0.00060 0.00053 -0.00018
Se4 -0.00140 -0.00004 0.00208
Se5 -0.00175 -0.00084 -0.00064
Se6 0.00028 0.00006 0.00070
Yb1 0.02380 -0.01299 -0.01588
Yb2 -0.00089 0.00043 0.00028
Yb3 0.01511 -0.00056 -0.00448
Yb4 -0.00112 0.00061 0.00072
Yb5 0.02593 -0.01215 0.01678
Yb6 -0.00324 -0.00030 -0.00002
Yb7 0.01191 -0.00443 0.00508
Yb8 0.00021 -0.00073 0.00064
Pb1 -0.00153 -0.00016 0.00088
Pb2 -0.00083 -0.00060 0.00026
Pb3 0.00072 0.00102 0.00013
Pb4 0.00143 -0.00042 0.00022
Pb5 -0.00037 -0.00006 0.00003
Pb6 0.00013 -0.00009 0.00035

N16 moved by -0.01500 0.00003 0.00002; energy -224045.901604
N1 0.00098 0.00010 -0.00004
N2 0.00127 0.00019 0.00000
N3 0.00015 0.00060 -0.00093
N4 -0.03918 -0.00744 -0.00126
N5 -0.00121 -0.00018 0.00013
N6 0.00019 0.00070 0.00005
N7 -0.00037 -0.00062 -0.00002
N8 0.00038 0.00107 -0.00019
N9 -0.00259 -0.00091 0.00203
N10 -0.04477 0.00400 0.00091
N11 -0.00108 -0.00044 0.00006
N12 -0.00054 -0.00099 0.00017
N13 0.00063 0.00006 -0.00007
N14 0.00158 0.00040 0.00002
N15 0.00103 -0.00004 -0.00125
N16 0.14889 -0.02420 0.00251
N17 -0.00067 -0.00012 0.00022
N18 0.00025 0.00051 -0.00027
N19 -0.00046 -0.00083 -0.00023
N20 0.00023 0.00031 -0.00014
N21 -0.00079 -0.00095 -0.00134
N22 0.01589 -0.01344 0.00080
N23 -0.00157 -0.00019 0.00020
N24 -0.00015 -0.00057 0.00000
Se1 -0.00617 0.00561 0.00105
Se2 -0.00018 0.00217 -0.00271
Se3 0.00064 0.00059 0.00007
Se4 0.00118 0.00033 -0.00303
Se5 0.00236 -0.00022 0.00078
Se6 0.00035 0.00014 0.00068
Yb1 -0.02416 0.01292 0.01673
Yb2 -0.00099 0.00109 0.00055
Yb3 -0.01230 0.00487 0.00497
Yb4 -0.00020 -0.00018 0.00091
Yb5 -0.02644 0.01110 -0.01709
Yb6 -0.00059 0.00004 0.00090
Yb7 -0.01200 0.00508 -0.00362
Yb8 -0.00017 0.00039 0.00021
Pb1 0.00160 -0.00092 -0.00034
Pb2 -0.00083 -0.00055 0.00034
Pb3 0.00056 0.00045 -0.00107
Pb4 -0.00111 0.00007 -0.00043
Pb5 -0.00028 -0.00007 0.00009
Pb6 0.00058 0.00009 -0.00040

N16 moved by 0.00334 0.01462 0.00003; energy -224045.901598
N1 0.00098 0.00010 -0.00004
N2 0.00126 0.00020 0.00000
N3 0.00057 0.00043 -0.00108
N4 0.01527 0.03667 -0.00245
N5 -0.00121 -0.00018 0.00013
N6 0.00019 0.00069 0.00004
N7 -0.00037 -0.00062 -0.00002
N8 0.00038 0.00107 -0.00019
N9 0.00215 0.00299 0.00146
N10 0.00904 -0.01945 0.00120
N11 -0.00110 -0.00041 0.00011
N12 -0.00054 -0.00099 0.00017
N13 0.00063 0.00006 -0.00007
N14 0.00153 0.00037 0.00004
N15 0.00119 0.00038 -0.00116
N16 -0.01071 -0.15040 0.00182
N17 -0.00067 -0.00012 0.00022
N18 0.00025 0.00051 -0.00027
N19 -0.00046 -0.00082 -0.00023
N20 0.00023 0.00031 -0.00014
N21 0.00202 0.00131 -0.00084
N22 0.00513 0.04411 -0.00129
N23 -0.00148 -0.00024 0.00026
N24 -0.00015 -0.00057 0.00000
Se1 -0.00482 0.00640 -0.00196
Se2 0.00007 -0.00252 0.00069
Se3 0.00056 0.00048 -0.00005
Se4 -0.00060 -0.00131 0.00263
Se5 -0.00161 0.00081 -0.00257
Se6 0.00028 0.00008 0.00073
Yb1 -0.00689 0.02591 0.01721
Yb2 -0.00118 -0.00016 0.00088
Yb3 0.00162 0.01529 -0.00482
Yb4 -0.00062 -0.00008 0.00073
Yb5 -0.00675 0.02754 -0.01684
Yb6 -0.00257 -0.00016 0.00059
Yb7 -0.00196 0.01357 0.00466
Yb8 -0.00027 -0.00008 0.00024
Pb1 0.00012 -0.00215 -0.00044
Pb2 -0.00080 -0.00056 0.00032
Pb3 0.00061 0.00059 -0.00030
Pb4 0.00032 0.00108 -0.00021
Pb5 -0.00037 -0.00007 0.00009
Pb6 0.00071 0.00002 0.00068

N16 moved by -0.00334 -0.01462 -0.00003; energy -224045.901606
N1 0.00098 0.00010 -0.00004
N2 0.00127 0.00014 0.00003
N3 0.00032 0.00043 -0.00060
N4 -0.01546 -0.03762 -0.00132
N5 -0.00121 -0.00018 0.00012
N6 0.00018 0.00069 0.00004
N7 -0.00037 -0.00062 -0.00002
N8 0.00039 0.00107 -0.00019
N9 -0.00185 -0.00181 -0.00104
N10 -0.00915 0.01825 -0.00044
N11 -0.00103 -0.00047 0.00011
N12 -0.00054 -0.00099 0.00017
N13 0.00063 0.00006 -0.00007
N14 0.00166 0.00039 -0.00002
N15 0.00119 -0.00026 -0.00099
N16 0.00969 0.15022 -0.00143
N17 -0.00067 -0.00012 0.00022
N18 0.00025 0.00051 -0.00027
N19 -0.00046 -0.00082 -0.00023
N20 0.00023 0.00030 -0.00014
N21 -0.00068 -0.00113 -0.00053
N22 -0.00579 -0.04477 0.00217
N23 -0.00159 -0.00025 0.00017
N24 -0.00015 -0.00056 0.00000
Se1 0.00423 -0.00743 0.00091
Se2 0.00160 0.00190 -0.00089
Se3 0.00069 0.00063 -0.00007
Se4 0.00040 0.00153 -0.00304
Se5 0.00220 -0.00187 0.00262
Se6 0.00035 0.00012 0.00064
Yb1 0.00598 -0.02677 -0.01611
Yb2 -0.00066 0.00176 -0.00003
Yb3 0.00109 -0.01090 0.00529
Yb4 -0.00072 0.00057 0.00086
Yb5 0.00666 -0.02829 0.01641
Yb6 -0.00134 -0.00010 0.00029
Yb7 0.00171 -0.01326 -0.00325
Yb8 0.00036 -0.00027 0.00063
Pb1 -0.00002 0.00109 0.00102
Pb2 -0.00085 -0.00059 0.00028
Pb3 0.00070 0.00090 -0.00064
Pb4 0.00002 -0.00145 -0.00002
Pb5 -0.00030 -0.00007 0.00004
Pb6 0.00001 -0.00001 -0.00070

N16 moved by 0.00038 0.00169 0.01490; energy -224045.901768
N1 0.00098 0.00010 -0.00003
N2 0.00127 0.00021 0.00017
N3 0.00070 0.00039 -0.00019
N4 0.00172 0.00388 -0.03187
N5 -0.00120 -0.00017 0.00013
N6 0.00019 0.00052 0.00008
N7 -0.00034 -0.00040 0.00001
N8 0.00039 0.00108 -0.00019
N9 0.00166 -0.00121 0.02158
N10 0.00009 -0.00344 -0.01365
N11 -0.00114 -0.00040 0.00018
N12 -0.00055 -0.00100 0.00017
N13 0.00063 0.00006 -0.00007
N14 0.00153 0.00029 0.00011
N15 0.00132 0.00002 -0.00049
N16 -0.00422 -0.01584 -0.12686
N17 -0.00067 -0.00012 0.00023
N18 0.00021 0.00031 -0.00022
N19 -0.00045 -0.00065 -0.00018
N20 0.00023 0.00031 -0.00014
N21 0.00150 -0.00014 -0.00735
N22 0.00000 0.00414 -0.01387
N23 -0.00144 -0.00024 0.00035
N24 -0.00015 -0.00057 0.00000
Se1 -0.00225 -0.00085 0.00263
Se2 0.00258 -0.00121 -0.00358
Se3 0.00043 0.00041 0.00138
Se4 0.00180 0.00161 0.01165
Se5 0.00020 -0.00288 -0.00373
Se6 0.00031 0.00010 0.00120
Yb1 -0.01213 0.01807 0.04798
Yb2 -0.00527 -0.00230 0.00167
Yb3 -0.00468 -0.00094 0.02876
Yb4 0.00301 -0.00474 -0.00041
Yb5 0.01234 -0.01266 0.04423
Yb6 0.00178 0.00329 0.00181
Yb7 0.00693 0.00768 0.03293
Yb8 -0.00396 0.00441 -0.00039
Pb1 -0.00038 -0.00020 0.01523
Pb2 -0.00076 -0.00040 -0.00086
Pb3 -0.00049 0.00135 0.00113
Pb4 -0.00231 0.00355 -0.01011
Pb5 -0.00019 -0.00004 -0.00109
Pb6 0.00073 -0.00132 0.00163

N16 moved by -0.00038 -0.00169 -0.01490; energy -224045.901738
N1 0.00099 0.00010 -0.00004
N2 0.00125 0.00013 -0.00014
N3 0.00019 0.00048 -0.00148
N4 -0.00194 -0.00493 0.02817
N5 -0.00122 -0.00018 0.00012
N6 0.00018 0.00087 0.00000
N7 -0.00040 -0.00083 -0.00004
N8 0.00038 0.00106 -0.00019
N9 -0.00139 0.00244 -0.02176
N10 -0.00023 0.00223 0.01400
N11 -0.00099 -0.00047 0.00004
N12 -0.00054 -0.00098 0.00017
N13 0.00064 0.00006 -0.00007
N14 0.00166 0.00047 -0.00008
N15 0.00105 0.00010 -0.00166
N16 0.00401 0.01481 0.12845
N17 -0.00068 -0.00012 0.00022
N18 0.00029 0.00071 -0.00032
N19 -0.00047 -0.00099 -0.00028
N20 0.00023 0.00030 -0.00014
N21 -0.00019 0.00032 0.00613
N22 -0.00058 -0.00459 0.01422
N23 -0.00163 -0.00024 0.00009
N24 -0.00015 -0.00056 0.00000
Se1 0.00159 -0.00020 -0.00359
Se2 -0.00094 0.00062 0.00345
Se3 0.00083 0.00071 -0.00152
Se4 -0.00192 -0.00128 -0.01171
Se5 0.00041 0.00186 0.00393
Se6 0.00032 0.00010 0.00018
Yb1 0.01087 -0.01807 -0.04700
Yb2 0.00351 0.00394 -0.00088
Yb3 0.00500 0.00332 -0.02816
Yb4 -0.00442 0.00532 0.00202
Yb5 -0.01277 0.01187 -0.04509
Yb6 -0.00576 -0.00363 -0.00099
Yb7 -0.00496 -0.00553 -0.03132
Yb8 0.00412 -0.00486 0.00125
Pb1 0.00049 -0.00086 -0.01499
Pb2 -0.00089 -0.00075 0.00146
Pb3 0.00178 0.00017 -0.00194
Pb4 0.00273 -0.00403 0.00973
Pb5 -0.00048 -0.00010 0.00122
Pb6 -0.00001 0.00127 -0.00152

N17 moved by 0.01500 -0.00003 -0.00002; energy -224045.885873
N1 0.00069 -0.00099 -0.00004
N2 0.00123 0.00013 0.00001
N3 0.00045 0.00043 -0.00082
N4 -0.00009 -0.00052 -0.00186
N5 -0.00067 0.00052 0.00012
N6 0.00057 -0.00006 -0.00052
N7 0.00006 -0.00010 -0.00019
N8 0.00073 0.00040 0.00033
N9 0.00014 0.00060 0.00010
N10 -0.00007 -0.00059 0.00026
N11 -0.00103 -0.00040 0.00011
N12 -0.00001 -0.00046 0.00031
N13 2.28286 0.43686 0.01622
N14 0.00165 0.00041 -0.00003
N15 0.00119 0.00006 -0.00108
N16 -0.00044 -0.00021 0.00119
N17 -2.28514 -0.43630 -0.01599
N18 -0.00011 0.00003 -0.00047
N19 0.00009 -0.00021 -0.00037
N20 0.00012 -0.00026 0.00000
N21 0.00067 0.00009 -0.00064
N22 -0.00030 -0.00028 0.00026
N23 -0.00159 -0.00027 0.00015
N24 0.00004 0.00003 0.00020
Se1 -0.00032 -0.00053 -0.00048
Se2 0.00083 -0.00029 -0.00007
Se3 0.00064 0.00055 -0.00004
Se4 -0.00008 0.00015 -0.00014
Se5 0.00030 -0.00053 0.00009
Se6 0.00029 0.00010 0.00070
Yb1 0.00012 -0.00092 0.00000
Yb2 -0.00090 0.00081 0.00038
Yb3 0.00018 0.00120 0.00034
Yb4 -0.00069 0.00027 0.00081
Yb5 -0.00069 0.00022 -0.00067
Yb6 -0.00196 -0.00015 0.00039
Yb7 0.00103 0.00111 0.00081
Yb8 0.00007 -0.00021 0.00044
Pb1 0.00006 -0.00053 0.00020
Pb2 -0.00088 -0.00058 0.00035
Pb3 0.00065 0.00076 -0.00044
Pb4 0.00017 -0.00019 -0.00008
Pb5 -0.00028 -0.00006 0.00013
Pb6 0.00036 -0.00002 0.00002

N17 moved by -0.01500 0.00003 0.00002; energy -224045.887015
N1 0.00129 0.00120 -0.00003
N2 0.00130 0.00021 0.00002
N3 0.00046 0.00043 -0.00083
N4 -0.00009 -0.00052 -0.00187
N5 -0.00176 -0.00086 0.00013
N6 -0.00020 0.00146 0.00063
N7 -0.00080 -0.00115 0.00014
N8 0.00003 0.00174 -0.00073
N9 0.00015 0.00060 0.00008
N10 -0.00007 -0.00059 0.00025
N11 -0.00110 -0.00047 0.00011
N12 -0.00108 -0.00152 0.00002
N13 -2.05713 -0.38280 -0.01425
N14 0.00154 0.00035 0.00006
N15 0.00118 0.00007 -0.00106
N16 -0.00044 -0.00021 0.00119
N17 2.05930 0.38212 0.01433
N18 0.00062 0.00100 -0.00006
N19 -0.00103 -0.00144 -0.00007
N20 0.00034 0.00087 -0.00029
N21 0.00066 0.00010 -0.00066
N22 -0.00030 -0.00028 0.00025
N23 -0.00148 -0.00021 0.00028
N24 -0.00034 -0.00117 -0.00019
Se1 -0.00032 -0.00053 -0.00047
Se2 0.00083 -0.00029 -0.00007
Se3 0.00061 0.00057 -0.00010
Se4 -0.00009 0.00015 -0.00014
Se5 0.00030 -0.00053 0.00008
Se6 0.00033 0.00009 0.00067
Yb1 0.00012 -0.00093 0.00000
Yb2 -0.00090 0.00082 0.00038
Yb3 0.00018 0.00120 0.00035
Yb4 -0.00069 0.00026 0.00082
Yb5 -0.00069 0.00023 -0.00067
Yb6 -0.00196 -0.00015 0.00039
Yb7 0.00103 0.00111 0.00082
Yb8 0.00006 -0.00021 0.00044
Pb1 0.00006 -0.00053 0.00021
Pb2 -0.00077 -0.00057 0.00026
Pb3 0.00064 0.00075 -0.00042
Pb4 0.00017 -0.00019 -0.00007
Pb5 -0.00039 -0.00007 0.00000
Pb6 0.00036 -0.00001 0.00004

N17 moved by 0.00334 0.01462 0.00003; energy -224045.900047
N1 -0.00015 0.00073 -0.00003
N2 0.00123 0.00013 0.00002
N3 0.00045 0.00043 -0.00083
N4 -0.00009 -0.00052 -0.00186
N5 -0.00043 0.00005 0.00012
N6 -0.00010 0.00057 0.00027
N7 0.00001 -0.00026 0.00024
N8 0.00010 0.00097 -0.00038
N9 0.00014 0.00061 0.00009
N10 -0.00007 -0.00059 0.00026
N11 -0.00103 -0.00040 0.00011
N12 -0.00019 -0.00083 0.00014
N13 0.88962 0.15624 0.00620
N14 0.00163 0.00041 -0.00001
N15 0.00119 0.00007 -0.00107
N16 -0.00044 -0.00021 0.00119
N17 -0.88955 -0.15897 -0.00611
N18 -0.00008 0.00100 -0.00109
N19 -0.00010 -0.00064 -0.00021
N20 -0.00003 0.00069 0.00075
N21 0.00067 0.00009 -0.00065
N22 -0.00030 -0.00028 0.00025
N23 -0.00157 -0.00027 0.00018
N24 0.00017 -0.00010 -0.00027
Se1 -0.00032 -0.00053 -0.00047
Se2 0.00083 -0.00029 -0.00007
Se3 0.00064 0.00055 -0.00006
Se4 -0.00008 0.00015 -0.00014
Se5 0.00030 -0.00053 0.00008
Se6 0.00030 0.00011 0.00069
Yb1 0.00012 -0.00092 0.00000
Yb2 -0.00090 0.00081 0.00038
Yb3 0.00018 0.00120 0.00034
Yb4 -0.00069 0.00027 0.00081
Yb5 -0.00069 0.00022 -0.00067
Yb6 -0.00196 -0.00015 0.00039
Yb7 0.00103 0.00111 0.00081
Yb8 0.00006 -0.00021 0.00044
Pb1 0.00006 -0.00053 0.00021
Pb2 -0.00087 -0.00059 0.00032
Pb3 0.00065 0.00075 -0.00043
Pb4 0.00017 -0.00019 -0.00008
Pb5 -0.00029 -0.00005 0.00008
Pb6 0.00036 -0.00001 0.00003

N17 moved by -0.00334 -0.01462 -0.00003; energy -224045.899977
N1 0.00206 -0.00048 -0.00004
N2 0.00130 0.00021 0.00001
N3 0.00046 0.00044 -0.00083
N4 -0.00009 -0.00052 -0.00186
N5 -0.00196 -0.00044 0.00013
N6 0.00048 0.00085 -0.00018
N7 -0.00076 -0.00099 -0.00027
N8 0.00068 0.00119 0.00001
N9 0.00015 0.00060 0.00008
N10 -0.00007 -0.00059 0.00025
N11 -0.00110 -0.00047 0.00010
N12 -0.00089 -0.00117 0.00021
N13 -0.87192 -0.17592 -0.00622
N14 0.00156 0.00035 0.00004
N15 0.00118 0.00006 -0.00107
N16 -0.00044 -0.00021 0.00119
N17 0.87179 0.17854 0.00644
N18 0.00059 0.00002 0.00059
N19 -0.00083 -0.00103 -0.00025
N20 0.00048 -0.00009 -0.00106
N21 0.00066 0.00010 -0.00065
N22 -0.00030 -0.00028 0.00025
N23 -0.00150 -0.00022 0.00025
N24 -0.00047 -0.00103 0.00027
Se1 -0.00032 -0.00053 -0.00047
Se2 0.00083 -0.00029 -0.00007
Se3 0.00061 0.00057 -0.00008
Se4 -0.00008 0.00015 -0.00014
Se5 0.00030 -0.00053 0.00008
Se6 0.00033 0.00009 0.00069
Yb1 0.00012 -0.00093 0.00000
Yb2 -0.00090 0.00081 0.00038
Yb3 0.00018 0.00120 0.00035
Yb4 -0.00069 0.00026 0.00082
Yb5 -0.00069 0.00023 -0.00067
Yb6 -0.00196 -0.00015 0.00039
Yb7 0.00103 0.00111 0.00082
Yb8 0.00006 -0.00020 0.00044
Pb1 0.00006 -0.00053 0.00021
Pb2 -0.00077 -0.00056 0.00028
Pb3 0.00065 0.00076 -0.00043
Pb4 0.00017 -0.00019 -0.00007
Pb5 -0.00038 -0.00008 0.00005
Pb6 0.00036 -0.00002 0.00003

N17 moved by 0.00038 0.00169 0.01490; energy -224045.902652
N1 0.00085 0.00017 -0.00007
N2 0.00126 0.00017 0.00001
N3 0.00045 0.00043 -0.00082
N4 -0.00009 -0.00052 -0.00186
N5 -0.00111 -0.00015 0.00032
N6 -0.00087 0.00073 0.00108
N7 -0.00038 -0.00039 0.00010
N8 0.00124 0.00103 0.00066
N9 0.00014 0.00060 0.00009
N10 -0.00007 -0.00059 0.00026
N11 -0.00106 -0.00044 0.00010
N12 -0.00023 -0.00122 0.00022
N13 0.10164 0.01900 -0.00020
N14 0.00155 0.00037 -0.00002
N15 0.00119 0.00007 -0.00107
N16 -0.00044 -0.00021 0.00119
N17 -0.10153 -0.01943 -0.00345
N18 0.00041 0.00001 0.00044
N19 -0.00071 -0.00056 -0.00016
N20 0.00001 0.00089 0.00085
N21 0.00066 0.00009 -0.00065
N22 -0.00030 -0.00028 0.00025
N23 -0.00147 -0.00023 0.00017
N24 -0.00008 -0.00064 0.00002
Se1 -0.00032 -0.00053 -0.00048
Se2 0.00083 -0.00029 -0.00007
Se3 0.00063 0.00056 -0.00008
Se4 -0.00008 0.00015 -0.00014
Se5 0.00030 -0.00053 0.00008
Se6 0.00031 0.00010 0.00067
Yb1 0.00012 -0.00093 -0.00001
Yb2 -0.00090 0.00081 0.00038
Yb3 0.00018 0.00120 0.00035
Yb4 -0.00070 0.00027 0.00081
Yb5 -0.00069 0.00023 -0.00067
Yb6 -0.00196 -0.00015 0.00039
Yb7 0.00103 0.00111 0.00081
Yb8 0.00007 -0.00021 0.00044
Pb1 0.00006 -0.00053 0.00021
Pb2 -0.00085 -0.00058 0.00026
Pb3 0.00065 0.00075 -0.00044
Pb4 0.00017 -0.00019 -0.00008
Pb5 -0.00032 -0.00007 0.00006
Pb6 0.00036 -0.00001 0.00002

N17 moved by -0.00038 -0.00169 -0.01490; energy -224045.902623
N1 0.00111 0.00005 0.00000
N2 0.00128 0.00017 0.00002
N3 0.00046 0.00043 -0.00083
N4 -0.00009 -0.00052 -0.00186
N5 -0.00130 -0.00022 -0.00006
N6 0.00119 0.00068 -0.00095
N7 -0.00038 -0.00085 -0.00012
N8 -0.00052 0.00111 -0.00107
N9 0.00015 0.00060 0.00008
N10 -0.00007 -0.00059 0.00025
N11 -0.00108 -0.00044 0.00012
N12 -0.00086 -0.00075 0.00010
N13 -0.12976 -0.02478 -0.00335
N14 0.00164 0.00039 0.00005
N15 0.00118 0.00007 -0.00106
N16 -0.00044 -0.00021 0.00119
N17 0.12967 0.02512 0.00730
N18 0.00011 0.00100 -0.00096
N19 -0.00023 -0.00110 -0.00028
N20 0.00046 -0.00032 -0.00117
N21 0.00066 0.00009 -0.00065
N22 -0.00030 -0.00028 0.00025
N23 -0.00161 -0.00026 0.00026
N24 -0.00023 -0.00049 -0.00003
Se1 -0.00032 -0.00053 -0.00047
Se2 0.00083 -0.00029 -0.00007
Se3 0.00062 0.00056 -0.00006
Se4 -0.00008 0.00015 -0.00014
Se5 0.00030 -0.00053 0.00008
Se6 0.00032 0.00009 0.00070
Yb1 0.00012 -0.00093 0.00000
Yb2 -0.00090 0.00082 0.00038
Yb3 0.00018 0.00120 0.00035
Yb4 -0.00068 0.00026 0.00082
Yb5 -0.00069 0.00023 -0.00067
Yb6 -0.00196 -0.00015 0.00039
Yb7 0.00103 0.00111 0.00082
Yb8 0.00005 -0.00020 0.00045
Pb1 0.00006 -0.00053 0.00021
Pb2 -0.00080 -0.00057 0.00033
Pb3 0.00065 0.00076 -0.00043
Pb4 0.00017 -0.00019 -0.00007
Pb5 -0.00035 -0.00007 0.00007
Pb6 0.00036 -0.00001 0.00004

N18 moved by 0.01500 -0.00003 -0.00002; energy -224045.898828
N1 0.00158 0.00029 0.00020
N2 0.00126 0.00017 0.00002
N3 0.00045 0.00047 -0.00077
N4 -0.00009 -0.00052 -0.00190
N5 -0.00090 -0.00053 -0.00091
N6 0.00082 0.00118 0.00001
N7 0.51922 0.91737 0.01133
N8 0.00042 0.00110 -0.00019
N9 0.00017 0.00057 0.00004
N10 -0.00007 -0.00059 0.00021
N11 -0.00106 -0.00044 0.00011
N12 -0.00058 -0.00102 0.00017
N13 0.00107 0.00036 0.00000
N14 0.00160 0.00038 0.00001
N15 0.00120 0.00004 -0.00081
N16 -0.00043 -0.00021 0.00115
N17 -0.00104 -0.00038 0.00042
N18 -0.52150 -0.91675 -0.01017
N19 -0.00035 -0.00172 -0.00022
N20 0.00019 0.00026 -0.00010
N21 0.00068 0.00009 -0.00064
N22 -0.00030 -0.00028 0.00021
N23 -0.00154 -0.00024 0.00021
N24 -0.00011 -0.00052 0.00003
Se1 -0.00032 -0.00053 -0.00049
Se2 0.00083 -0.00030 -0.00009
Se3 0.00089 0.00058 -0.00062
Se4 -0.00008 0.00015 -0.00016
Se5 0.00030 -0.00053 0.00006
Se6 0.00025 -0.00037 0.00089
Yb1 0.00012 -0.00093 0.00003
Yb2 -0.00095 0.00085 0.00039
Yb3 0.00018 0.00120 0.00038
Yb4 -0.00068 0.00026 0.00073
Yb5 -0.00069 0.00023 -0.00064
Yb6 -0.00192 -0.00018 0.00039
Yb7 0.00103 0.00111 0.00085
Yb8 -0.00002 -0.00016 0.00039
Pb1 0.00006 -0.00053 0.00024
Pb2 -0.00068 -0.00015 -0.00021
Pb3 0.00065 0.00076 -0.00040
Pb4 0.00017 -0.00020 -0.00003
Pb5 -0.00020 -0.00028 -0.00019
Pb6 0.00036 -0.00001 0.00006

N18 moved by -0.01500 0.00003 0.00002; energy -224045.898858
N1 0.00039 -0.00010 -0.00026
N2 0.00127 0.00017 0.00001
N3 0.00046 0.00039 -0.00088
N4 -0.00008 -0.00052 -0.00182
N5 -0.00150 0.00017 0.00112
N6 -0.00043 0.00018 0.00008
N7 -0.51259 -0.95862 -0.01183
N8 0.00034 0.00103 -0.00019
N9 0.00012 0.00063 0.00013
N10 -0.00007 -0.00059 0.00029
N11 -0.00107 -0.00044 0.00011
N12 -0.00050 -0.00095 0.00017
N13 0.00021 -0.00024 -0.00013
N14 0.00160 0.00038 0.00001
N15 0.00117 0.00009 -0.00133
N16 -0.00044 -0.00021 0.00123
N17 -0.00032 0.00014 0.00003
N18 0.51464 0.95776 0.01012
N19 -0.00059 0.00013 -0.00023
N20 0.00026 0.00034 -0.00018
N21 0.00065 0.00010 -0.00066
N22 -0.00030 -0.00028 0.00029
N23 -0.00154 -0.00024 0.00022
N24 -0.00019 -0.00060 -0.00003
Se1 -0.00032 -0.00053 -0.00046
Se2 0.00083 -0.00029 -0.00005
Se3 0.00035 0.00054 0.00050
Se4 -0.00008 0.00015 -0.00012
Se5 0.00030 -0.00053 0.00011
Se6 0.00038 0.00054 0.00049
Yb1 0.00012 -0.00093 -0.00003
Yb2 -0.00085 0.00078 0.00037
Yb3 0.00018 0.00120 0.00032
Yb4 -0.00070 0.00026 0.00090
Yb5 -0.00069 0.00023 -0.00070
Yb6 -0.00200 -0.00011 0.00039
Yb7 0.00103 0.00111 0.00079
Yb8 0.00014 -0.00026 0.00048
Pb1 0.00006 -0.00054 0.00018
Pb2 -0.00096 -0.00101 0.00081
Pb3 0.00065 0.00075 -0.00046
Pb4 0.00017 -0.00019 -0.00011
Pb5 -0.00048 0.00015 0.00030
Pb6 0.00036 -0.00001 0.00000

N18 moved by 0.00334 0.01462 0.00003; energy -224045.887755
N1 0.00173 0.00011 -0.00015
N2 0.00124 0.00018 0.00001
N3 0.00050 0.00052 -0.00090
N4 -0.00009 -0.00052 -0.00215
N5 -0.00189 -0.00014 0.00000
N6 0.00088 0.00080 0.00002
N7 0.97478 1.78864 0.02185
N8 0.00042 0.00109 -0.00019
N9 0.00016 0.00061 0.00000
N10 -0.00007 -0.00059 0.00002
N11 -0.00104 -0.00044 0.00010
N12 -0.00057 -0.00101 0.00018
N13 0.00124 0.00039 -0.00023
N14 0.00157 0.00039 0.00001
N15 0.00115 0.00004 -0.00126
N16 -0.00043 -0.00021 0.00097
N17 -0.00122 0.00043 -0.00029
N18 -0.97457 -1.79053 -0.01942
N19 -0.00141 -0.00057 -0.00024
N20 0.00020 0.00026 -0.00007
N21 0.00062 0.00012 -0.00074
N22 -0.00031 -0.00027 0.00002
N23 -0.00152 -0.00025 0.00021
N24 -0.00012 -0.00051 0.00005
Se1 -0.00032 -0.00053 -0.00058
Se2 0.00084 -0.00031 -0.00022
Se3 0.00049 0.00121 0.00060
Se4 -0.00009 0.00015 -0.00024
Se5 0.00030 -0.00052 -0.00006
Se6 0.00002 -0.00021 0.00032
Yb1 0.00013 -0.00094 0.00016
Yb2 -0.00088 0.00078 0.00054
Yb3 0.00017 0.00120 0.00055
Yb4 -0.00080 0.00033 0.00062
Yb5 -0.00070 0.00024 -0.00051
Yb6 -0.00200 -0.00015 0.00050
Yb7 0.00104 0.00111 0.00100
Yb8 0.00022 -0.00033 0.00027
Pb1 0.00006 -0.00052 0.00044
Pb2 -0.00036 -0.00028 -0.00075
Pb3 0.00065 0.00075 -0.00024
Pb4 0.00017 -0.00020 0.00014
Pb5 -0.00059 -0.00022 -0.00058
Pb6 0.00036 -0.00001 0.00022

N18 moved by -0.00334 -0.01462 -0.00003; energy -224045.886707
N1 0.00025 0.00009 0.00009
N2 0.00129 0.00017 0.00002
N3 0.00042 0.00034 -0.00074
N4 -0.00008 -0.00052 -0.00160
N5 -0.00053 -0.00022 0.00024
N6 -0.00051 0.00061 0.00007
N7 -1.09513 -1.97444 -0.02453
N8 0.00035 0.00104 -0.00019
N9 0.00013 0.00060 0.00015
N10 -0.00008 -0.00058 0.00046
N11 -0.00109 -0.00043 0.00011
N12 -0.00051 -0.00096 0.00016
N13 0.00003 -0.00025 0.00009
N14 0.00162 0.00038 0.00002
N15 0.00122 0.00010 -0.00086
N16 -0.00044 -0.00021 0.00138
N17 -0.00012 -0.00065 0.00071
N18 1.09471 1.97605 0.02183
N19 0.00048 -0.00109 -0.00021
N20 0.00026 0.00034 -0.00021
N21 0.00070 0.00006 -0.00059
N22 -0.00030 -0.00029 0.00046
N23 -0.00156 -0.00024 0.00022
N24 -0.00018 -0.00060 -0.00005
Se1 -0.00032 -0.00054 -0.00037
Se2 0.00082 -0.00028 0.00007
Se3 0.00077 -0.00009 -0.00075
Se4 -0.00008 0.00015 -0.00005
Se5 0.00030 -0.00054 0.00021
Se6 0.00058 0.00043 0.00101
Yb1 0.00011 -0.00091 -0.00015
Yb2 -0.00092 0.00084 0.00024
Yb3 0.00019 0.00121 0.00017
Yb4 -0.00059 0.00021 0.00101
Yb5 -0.00068 0.00021 -0.00082
Yb6 -0.00192 -0.00015 0.00029
Yb7 0.00102 0.00110 0.00065
Yb8 -0.00009 -0.00009 0.00062
Pb1 0.00007 -0.00055 0.00000
Pb2 -0.00128 -0.00086 0.00126
Pb3 0.00065 0.00076 -0.00060
Pb4 0.00017 -0.00019 -0.00027
Pb5 -0.00012 0.00005 0.00057
Pb6 0.00036 -0.00002 -0.00014

N18 moved by 0.00038 0.00169 0.01490; energy -224045.902408
N1 0.00115 0.00005 -0.00011
N2 0.00127 0.00017 0.00001
N3 0.00043 0.00050 -0.00155
N4 -0.00008 -0.00052 -0.00185
N5 -0.00188 0.00019 0.00118
N6 0.00028 0.00067 0.00017
N7 0.13553 0.24668 0.00716
N8 0.00039 0.00106 -0.00020
N9 0.00016 0.00058 0.00020
N10 -0.00007 -0.00059 0.00026
N11 -0.00107 -0.00044 0.00011
N12 -0.00055 -0.00098 0.00017
N13 0.00090 -0.00021 0.00001
N14 0.00160 0.00038 0.00001
N15 0.00109 0.00007 -0.00039
N16 -0.00044 -0.00021 0.00122
N17 -0.00094 -0.00085 0.00095
N18 -0.13488 -0.24606 -0.01196
N19 -0.00059 -0.00078 -0.00022
N20 0.00019 0.00023 -0.00017
N21 0.00064 0.00014 -0.00059
N22 -0.00030 -0.00028 0.00026
N23 -0.00154 -0.00024 0.00021
N24 -0.00012 -0.00051 -0.00003
Se1 -0.00032 -0.00053 -0.00047
Se2 0.00083 -0.00029 -0.00006
Se3 0.00021 0.00132 0.00131
Se4 -0.00008 0.00015 -0.00013
Se5 0.00030 -0.00053 0.00006
Se6 0.00062 -0.00049 0.00125
Yb1 0.00012 -0.00093 -0.00001
Yb2 -0.00113 0.00113 0.00038
Yb3 0.00018 0.00119 0.00034
Yb4 -0.00053 0.00049 0.00081
Yb5 -0.00069 0.00023 -0.00068
Yb6 -0.00173 -0.00049 0.00037
Yb7 0.00103 0.00112 0.00081
Yb8 -0.00009 -0.00043 0.00043
Pb1 0.00006 -0.00053 0.00020
Pb2 -0.00101 -0.00093 0.00100
Pb3 0.00065 0.00076 -0.00044
Pb4 0.00018 -0.00020 -0.00010
Pb5 -0.00016 0.00001 0.00006
Pb6 0.00036 -0.00002 0.00002

N18 moved by -0.00038 -0.00169 -0.01490; energy -224045.902466
N1 0.00081 0.00016 0.00004
N2 0.00126 0.00017 0.00002
N3 0.00048 0.00037 -0.00011
N4 -0.00009 -0.00052 -0.00188
N5 -0.00050 -0.00057 -0.00098
N6 0.00011 0.00072 -0.00008
N7 -0.12378 -0.22466 0.00039
N8 0.00038 0.00106 -0.00018
N9 0.00013 0.00062 -0.00003
N10 -0.00007 -0.00059 0.00024
N11 -0.00107 -0.00044 0.00011
N12 -0.00053 -0.00099 0.00017
N13 0.00036 0.00034 -0.00015
N14 0.00160 0.00038 0.00001
N15 0.00128 0.00006 -0.00173
N16 -0.00044 -0.00022 0.00116
N17 -0.00040 0.00065 -0.00053
N18 0.12284 0.22379 0.00382
N19 -0.00036 -0.00087 -0.00023
N20 0.00026 0.00037 -0.00010
N21 0.00069 0.00005 -0.00071
N22 -0.00030 -0.00028 0.00024
N23 -0.00154 -0.00024 0.00022
N24 -0.00017 -0.00061 0.00003
Se1 -0.00032 -0.00053 -0.00048
Se2 0.00083 -0.00029 -0.00007
Se3 0.00103 -0.00019 -0.00142
Se4 -0.00008 0.00015 -0.00015
Se5 0.00030 -0.00053 0.00011
Se6 0.00003 0.00066 0.00015
Yb1 0.00012 -0.00092 0.00000
Yb2 -0.00067 0.00050 0.00038
Yb3 0.00018 0.00122 0.00036
Yb4 -0.00084 0.00004 0.00083
Yb5 -0.00069 0.00022 -0.00066
Yb6 -0.00219 0.00019 0.00041
Yb7 0.00103 0.00110 0.00083
Yb8 0.00020 0.00002 0.00046
Pb1 0.00007 -0.00054 0.00022
Pb2 -0.00063 -0.00021 -0.00039
Pb3 0.00065 0.00075 -0.00042
Pb4 0.00016 -0.00018 -0.00005
Pb5 -0.00050 -0.00015 0.00011
Pb6 0.00036 -0.00001 0.00004

N19 moved by 0.01500 -0.00003 -0.00002; energy -224045.899938
N1 0.00077 -0.00014 -0.00021
N2 0.00126 0.00017 0.00001
N3 0.00050 0.00045 -0.00083
N4 -0.00009 -0.00052 -0.00187
N5 -0.00094 0.00012 0.00009
N6 0.36620 0.84289 -0.00751
N7 0.00026 -0.00002 0.00001
N8 0.00042 0.00109 -0.00022
N9 0.00017 0.00056 0.00007
N10 -0.00007 -0.00059 0.00026
N11 -0.00107 -0.00044 0.00011
N12 -0.00057 -0.00102 0.00014
N13 0.00100 -0.00033 0.00088
N14 0.00160 0.00038 0.00001
N15 0.00121 0.00003 -0.00118
N16 -0.00044 -0.00021 0.00120
N17 -0.00011 0.00012 -0.00006
N18 0.00038 -0.00052 -0.00027
N19 -0.36891 -0.84230 0.00639
N20 0.00019 0.00026 -0.00013
N21 0.00065 0.00010 -0.00075
N22 -0.00030 -0.00028 0.00026
N23 -0.00154 -0.00024 0.00021
N24 -0.00011 -0.00052 0.00000
Se1 -0.00032 -0.00053 -0.00047
Se2 0.00083 -0.00030 -0.00005
Se3 0.00087 0.00054 0.00040
Se4 -0.00008 0.00015 -0.00014
Se5 0.00030 -0.00053 0.00010
Se6 0.00053 -0.00034 0.00016
Yb1 0.00012 -0.00093 -0.00001
Yb2 -0.00087 0.00081 0.00037
Yb3 0.00017 0.00120 0.00034
Yb4 -0.00078 0.00040 0.00090
Yb5 -0.00069 0.00023 -0.00068
Yb6 -0.00202 -0.00014 0.00038
Yb7 0.00103 0.00111 0.00081
Yb8 0.00012 -0.00027 0.00051
Pb1 0.00007 -0.00053 0.00022
Pb2 -0.00076 -0.00011 0.00077
Pb3 0.00065 0.00076 -0.00044
Pb4 0.00017 -0.00020 -0.00008
Pb5 -0.00021 -0.00028 0.00026
Pb6 0.00036 -0.00002 0.00002

N19 moved by -0.01500 0.00003 0.00002; energy -224045.899877
N1 0.00121 0.00034 0.00015
N2 0.00127 0.00017 0.00001
N3 0.00040 0.00042 -0.00082
N4 -0.00008 -0.00052 -0.00186
N5 -0.00150 -0.00047 0.00016
N6 -0.38074 -0.81912 0.00748
N7 -0.00101 -0.00119 -0.00004
N8 0.00034 0.00103 -0.00016
N9 0.00012 0.00064 0.00010
N10 -0.00007 -0.00059 0.00024
N11 -0.00107 -0.00044 0.00011
N12 -0.00050 -0.00095 0.00020
N13 0.00025 0.00045 -0.00105
N14 0.00160 0.00038 0.00001
N15 0.00116 0.00010 -0.00096
N16 -0.00044 -0.00021 0.00118
N17 -0.00123 -0.00036 0.00051
N18 0.00014 0.00147 -0.00027
N19 0.38289 0.81828 -0.00672
N20 0.00027 0.00034 -0.00014
N21 0.00068 0.00009 -0.00054
N22 -0.00030 -0.00028 0.00024
N23 -0.00154 -0.00024 0.00022
N24 -0.00018 -0.00060 -0.00001
Se1 -0.00032 -0.00053 -0.00048
Se2 0.00083 -0.00029 -0.00008
Se3 0.00040 0.00057 -0.00052
Se4 -0.00008 0.00015 -0.00014
Se5 0.00030 -0.00053 0.00007
Se6 0.00009 0.00054 0.00124
Yb1 0.00012 -0.00092 0.00000
Yb2 -0.00093 0.00082 0.00040
Yb3 0.00018 0.00121 0.00036
Yb4 -0.00060 0.00013 0.00073
Yb5 -0.00069 0.00022 -0.00066
Yb6 -0.00190 -0.00015 0.00040
Yb7 0.00103 0.00111 0.00083
Yb8 0.00001 -0.00015 0.00037
Pb1 0.00006 -0.00053 0.00020
Pb2 -0.00088 -0.00105 -0.00018
Pb3 0.00065 0.00075 -0.00042
Pb4 0.00017 -0.00019 -0.00007
Pb5 -0.00047 0.00016 -0.00013
Pb6 0.00036 -0.00001 0.00004

N19 moved by 0.00334 0.01462 0.00003; energy -224045.886031
N1 0.00043 0.00061 0.00047
N2 0.00128 0.00017 0.00002
N3 0.00063 0.00043 -0.00060
N4 -0.00009 -0.00052 -0.00166
N5 -0.00059 0.00017 0.00027
N6 0.95126 2.10201 -0.01936
N7 0.00023 -0.00051 0.00002
N8 0.00042 0.00111 -0.00024
N9 0.00018 0.00059 0.00007
N10 -0.00008 -0.00059 0.00043
N11 -0.00109 -0.00044 0.00011
N12 -0.00058 -0.00103 0.00010
N13 0.00000 0.00000 0.00013
N14 0.00161 0.00038 0.00001
N15 0.00104 0.00011 -0.00081
N16 -0.00043 -0.00022 0.00135
N17 0.00005 -0.00001 0.00041
N18 -0.00062 0.00076 -0.00026
N19 -0.95151 -2.10377 0.01696
N20 0.00019 0.00026 -0.00014
N21 0.00059 0.00012 -0.00072
N22 -0.00029 -0.00029 0.00043
N23 -0.00155 -0.00024 0.00022
N24 -0.00011 -0.00052 0.00000
Se1 -0.00032 -0.00053 -0.00039
Se2 0.00084 -0.00029 0.00006
Se3 0.00032 0.00112 -0.00075
Se4 -0.00008 0.00015 -0.00006
Se5 0.00029 -0.00052 0.00021
Se6 0.00033 -0.00032 0.00062
Yb1 0.00011 -0.00092 -0.00013
Yb2 -0.00088 0.00082 0.00024
Yb3 0.00018 0.00121 0.00020
Yb4 -0.00065 0.00021 0.00111
Yb5 -0.00068 0.00022 -0.00080
Yb6 -0.00196 -0.00015 0.00036
Yb7 0.00102 0.00110 0.00067
Yb8 0.00002 -0.00021 0.00065
Pb1 0.00007 -0.00054 0.00005
Pb2 -0.00062 0.00012 0.00129
Pb3 0.00065 0.00076 -0.00058
Pb4 0.00017 -0.00019 -0.00023
Pb5 -0.00019 -0.00057 0.00037
Pb6 0.00036 -0.00002 -0.00011

N19 moved by -0.00334 -0.01462 -0.00003; energy -224045.887171
N1 0.00153 -0.00042 -0.00055
N2 0.00125 0.00017 0.00001
N3 0.00028 0.00044 -0.00105
N4 -0.00008 -0.00052 -0.00209
N5 -0.00183 -0.00053 -0.00003
N6 -0.84636 -1.89622 0.01716
N7 -0.00097 -0.00075 -0.00005
N8 0.00034 0.00101 -0.00014
N9 0.00011 0.00061 0.00009
N10 -0.00007 -0.00059 0.00006
N11 -0.00105 -0.00044 0.00010
N12 -0.00050 -0.00093 0.00024
N13 0.00128 0.00014 -0.00027
N14 0.00158 0.00039 0.00001
N15 0.00134 0.00002 -0.00132
N16 -0.00044 -0.00021 0.00102
N17 -0.00140 -0.00023 0.00005
N18 0.00113 0.00027 -0.00028
N19 0.84601 1.89767 -0.01486
N20 0.00027 0.00034 -0.00014
N21 0.00073 0.00007 -0.00060
N22 -0.00031 -0.00028 0.00006
N23 -0.00152 -0.00025 0.00021
N24 -0.00019 -0.00060 0.00000
Se1 -0.00032 -0.00053 -0.00056
Se2 0.00083 -0.00030 -0.00021
Se3 0.00093 -0.00002 0.00061
Se4 -0.00009 0.00015 -0.00023
Se5 0.00032 -0.00053 -0.00005
Se6 0.00033 0.00052 0.00072
Yb1 0.00013 -0.00094 0.00014
Yb2 -0.00092 0.00081 0.00054
Yb3 0.00017 0.00120 0.00052
Yb4 -0.00073 0.00033 0.00052
Yb5 -0.00070 0.00024 -0.00053
Yb6 -0.00196 -0.00014 0.00043
Yb7 0.00104 0.00111 0.00098
Yb8 0.00010 -0.00021 0.00024
Pb1 0.00005 -0.00053 0.00038
Pb2 -0.00104 -0.00128 -0.00078
Pb3 0.00065 0.00075 -0.00027
Pb4 0.00018 -0.00020 0.00010
Pb5 -0.00046 0.00046 -0.00036
Pb6 0.00036 -0.00001 0.00019

N19 moved by 0.00038 0.00169 0.01490; energy -224045.902514
N1 0.00113 0.00100 0.00087
N2 0.00127 0.00017 0.00001
N3 0.00037 0.00049 -0.00156
N4 -0.00008 -0.00052 -0.00179
N5 -0.00133 0.00018 0.00022
N6 0.09081 0.20214 -0.00500
N7 -0.00030 -0.00059 0.00012
N8 0.00036 0.00102 -0.00023
N9 0.00011 0.00061 0.00020
N10 -0.00007 -0.00059 0.00031
N11 -0.00107 -0.00043 0.00011
N12 -0.00051 -0.00092 0.00012
N13 0.00111 -0.00027 0.00087
N14 0.00160 0.00038 0.00001
N15 0.00123 0.00013 -0.00030
N16 -0.00044 -0.00021 0.00126
N17 -0.00073 -0.00005 0.00029
N18 0.00017 0.00052 -0.00026
N19 -0.09154 -0.20332 -0.00022
N20 0.00023 0.00029 -0.00014
N21 0.00068 0.00008 -0.00057
N22 -0.00030 -0.00028 0.00030
N23 -0.00154 -0.00024 0.00021
N24 -0.00015 -0.00055 -0.00001
Se1 -0.00032 -0.00053 -0.00045
Se2 0.00083 -0.00029 -0.00002
Se3 0.00085 0.00020 0.00095
Se4 -0.00008 0.00015 -0.00011
Se5 0.00031 -0.00053 0.00009
Se6 -0.00042 0.00060 0.00143
Yb1 0.00012 -0.00093 -0.00005
Yb2 -0.00115 0.00116 0.00033
Yb3 0.00018 0.00120 0.00030
Yb4 -0.00048 0.00041 0.00083
Yb5 -0.00069 0.00023 -0.00071
Yb6 -0.00172 -0.00048 0.00033
Yb7 0.00102 0.00112 0.00077
Yb8 -0.00014 -0.00041 0.00048
Pb1 0.00006 -0.00054 0.00015
Pb2 -0.00029 -0.00037 0.00125
Pb3 0.00065 0.00076 -0.00048
Pb4 0.00017 -0.00020 -0.00014
Pb5 -0.00030 -0.00049 0.00021
Pb6 0.00036 -0.00002 -0.00002

N19 moved by -0.00038 -0.00169 -0.01490; energy -224045.902478
N1 0.00082 -0.00085 -0.00098
N2 0.00126 0.00017 0.00002
N3 0.00053 0.00038 -0.00011
N4 -0.00009 -0.00052 -0.00194
N5 -0.00108 -0.00055 0.00001
N6 -0.10159 -0.22598 -0.00107
N7 -0.00046 -0.00065 -0.00015
N8 0.00041 0.00110 -0.00015
N9 0.00018 0.00059 -0.00003
N10 -0.00007 -0.00059 0.00019
N11 -0.00106 -0.00044 0.00011
N12 -0.00057 -0.00104 0.00022
N13 0.00014 0.00042 -0.00103
N14 0.00159 0.00038 0.00001
N15 0.00114 0.00000 -0.00181
N16 -0.00043 -0.00022 0.00112
N17 -0.00060 -0.00020 0.00014
N18 0.00036 0.00050 -0.00028
N19 0.10177 0.22698 0.00591
N20 0.00023 0.00031 -0.00013
N21 0.00064 0.00011 -0.00074
N22 -0.00030 -0.00028 0.00019
N23 -0.00153 -0.00024 0.00022
N24 -0.00015 -0.00057 0.00001
Se1 -0.00032 -0.00053 -0.00050
Se2 0.00083 -0.00030 -0.00011
Se3 0.00042 0.00091 -0.00105
Se4 -0.00008 0.00015 -0.00017
Se5 0.00030 -0.00053 0.00008
Se6 0.00102 -0.00040 -0.00004
Yb1 0.00012 -0.00093 0.00004
Yb2 -0.00065 0.00048 0.00043
Yb3 0.00017 0.00121 0.00040
Yb4 -0.00090 0.00012 0.00081
Yb5 -0.00069 0.00023 -0.00063
Yb6 -0.00219 0.00018 0.00045
Yb7 0.00103 0.00110 0.00086
Yb8 0.00026 -0.00002 0.00040
Pb1 0.00006 -0.00053 0.00027
Pb2 -0.00135 -0.00079 -0.00063
Pb3 0.00065 0.00075 -0.00038
Pb4 0.00018 -0.00019 -0.00001
Pb5 -0.00037 0.00035 -0.00006
Pb6 0.00036 -0.00001 0.00008

N20 moved by 0.01500 -0.00003 -0.00002; energy -224045.900276
N1 0.00151 0.00032 -0.00033
N2 0.00171 0.00046 0.00029
N3 0.00045 0.00043 -0.00083
N4 -0.00008 -0.00052 -0.00186
N5 -0.00084 -0.00053 0.00106
N6 0.00022 0.00073 0.00005
N7 -0.00033 -0.00060 -0.00004
N8 0.00080 0.00177 -0.00020
N9 0.00014 0.00060 0.00009
N10 -0.00007 -0.00059 0.00026
N11 -0.00064 -0.00087 -0.00077
N12 -0.00021 -0.00220 0.00018
N13 0.00083 0.00034 -0.00009
N14 0.00183 0.00068 0.00004
N15 0.00118 0.00007 -0.00106
N16 -0.00044 -0.00021 0.00119
N17 -0.00079 -0.00036 0.00003
N18 0.00022 0.00049 -0.00030
N19 -0.00050 -0.00086 -0.00022
N20 -0.32976 -0.77293 -0.00446
N21 0.00066 0.00009 -0.00065
N22 -0.00030 -0.00029 0.00025
N23 -0.00170 -0.00048 0.00043
N24 0.32717 0.77336 0.00427
Se1 -0.00033 -0.00052 -0.00046
Se2 0.00083 -0.00029 -0.00007
Se3 0.00063 0.00056 -0.00007
Se4 -0.00008 0.00013 -0.00014
Se5 0.00030 -0.00053 0.00008
Se6 0.00031 0.00010 0.00068
Yb1 0.00012 -0.00093 0.00000
Yb2 -0.00090 0.00082 0.00038
Yb3 0.00018 0.00120 0.00035
Yb4 -0.00069 0.00026 0.00081
Yb5 -0.00069 0.00023 -0.00067
Yb6 -0.00196 -0.00015 0.00039
Yb7 0.00103 0.00111 0.00082
Yb8 0.00006 -0.00021 0.00044
Pb1 0.00006 -0.00053 0.00021
Pb2 -0.00083 -0.00057 0.00030
Pb3 0.00067 0.00080 -0.00041
Pb4 0.00017 -0.00019 -0.00008
Pb5 -0.00033 -0.00007 0.00006
Pb6 0.00033 -0.00006 0.00005

N20 moved by -0.01500 0.00003 0.00002; energy -224045.900355
N1 0.00045 -0.00013 0.00026
N2 0.00083 -0.00012 -0.00027
N3 0.00045 0.00043 -0.00083
N4 -0.00009 -0.00051 -0.00186
N5 -0.00156 0.00018 -0.00078
N6 0.00015 0.00066 0.00004
N7 -0.00041 -0.00064 0.00001
N8 -0.00001 0.00033 -0.00018
N9 0.00014 0.00060 0.00009
N10 -0.00008 -0.00059 0.00025
N11 -0.00150 -0.00001 0.00095
N12 -0.00090 0.00029 0.00016
N13 0.00046 -0.00022 -0.00005
N14 0.00140 0.00009 -0.00001
N15 0.00118 0.00007 -0.00107
N16 -0.00043 -0.00022 0.00119
N17 -0.00057 0.00012 0.00042
N18 0.00029 0.00053 -0.00024
N19 -0.00043 -0.00079 -0.00023
N20 0.31322 0.78864 0.00431
N21 0.00066 0.00009 -0.00065
N22 -0.00030 -0.00028 0.00025
N23 -0.00141 -0.00001 0.00001
N24 -0.31051 -0.78960 -0.00439
Se1 -0.00031 -0.00054 -0.00048
Se2 0.00083 -0.00029 -0.00007
Se3 0.00063 0.00056 -0.00007
Se4 -0.00009 0.00017 -0.00014
Se5 0.00030 -0.00053 0.00008
Se6 0.00031 0.00010 0.00069
Yb1 0.00012 -0.00092 0.00000
Yb2 -0.00090 0.00082 0.00038
Yb3 0.00018 0.00120 0.00035
Yb4 -0.00069 0.00026 0.00082
Yb5 -0.00069 0.00022 -0.00067
Yb6 -0.00196 -0.00015 0.00039
Yb7 0.00103 0.00111 0.00082
Yb8 0.00006 -0.00021 0.00044
Pb1 0.00006 -0.00053 0.00021
Pb2 -0.00082 -0.00058 0.00030
Pb3 0.00063 0.00071 -0.00045
Pb4 0.00017 -0.00019 -0.00008
Pb5 -0.00034 -0.00007 0.00007
Pb6 0.00038 0.00003 0.00002

N20 moved by 0.00334 0.01462 0.00003; energy -224045.886873
N1 0.00162 0.00017 0.00015
N2 0.00187 0.00050 -0.00016
N3 0.00046 0.00043 -0.00082
N4 -0.00008 -0.00052 -0.00185
N5 -0.00178 -0.00019 0.00032
N6 0.00023 0.00073 0.00004
N7 -0.00032 -0.00058 -0.00006
N8 0.00115 0.00147 -0.00020
N9 0.00014 0.00060 0.00009
N10 -0.00007 -0.00058 0.00025
N11 -0.00161 -0.00071 -0.00013
N12 -0.00166 -0.00105 0.00018
N13 0.00127 0.00045 0.00007
N14 0.00232 0.00080 -0.00013
N15 0.00118 0.00006 -0.00106
N16 -0.00044 -0.00021 0.00119
N17 -0.00124 0.00035 0.00074
N18 0.00020 0.00047 -0.00034
N19 -0.00051 -0.00086 -0.00023
N20 -0.78961 -1.94987 -0.01073
N21 0.00066 0.00009 -0.00065
N22 -0.00030 -0.00029 0.00026
N23 -0.00219 0.00029 -0.00036
N24 0.78978 1.94732 0.01066
Se1 -0.00032 -0.00052 -0.00045
Se2 0.00083 -0.00029 -0.00007
Se3 0.00062 0.00056 -0.00007
Se4 -0.00008 0.00013 -0.00012
Se5 0.00030 -0.00053 0.00009
Se6 0.00031 0.00010 0.00068
Yb1 0.00012 -0.00093 -0.00001
Yb2 -0.00090 0.00082 0.00038
Yb3 0.00018 0.00120 0.00035
Yb4 -0.00069 0.00026 0.00081
Yb5 -0.00069 0.00023 -0.00067
Yb6 -0.00196 -0.00015 0.00039
Yb7 0.00103 0.00111 0.00081
Yb8 0.00006 -0.00021 0.00044
Pb1 0.00006 -0.00053 0.00020
Pb2 -0.00082 -0.00057 0.00029
Pb3 0.00067 0.00081 -0.00037
Pb4 0.00017 -0.00019 -0.00008
Pb5 -0.00034 -0.00007 0.00006
Pb6 0.00034 -0.00007 0.00008

N20 moved by -0.00334 -0.01462 -0.00003; energy -224045.885722
N1 0.00035 0.00003 -0.00024
N2 0.00068 -0.00015 0.00020
N3 0.00045 0.00043 -0.00083
N4 -0.00009 -0.00051 -0.00187
N5 -0.00064 -0.00017 -0.00007
N6 0.00014 0.00066 0.00005
N7 -0.00042 -0.00066 0.00003
N8 -0.00039 0.00069 -0.00018
N9 0.00014 0.00060 0.00008
N10 -0.00007 -0.00060 0.00026
N11 -0.00054 -0.00017 0.00034
N12 0.00057 -0.00094 0.00016
N13 0.00000 -0.00031 -0.00019
N14 0.00089 -0.00002 0.00014
N15 0.00118 0.00007 -0.00107
N16 -0.00043 -0.00022 0.00119
N17 -0.00010 -0.00058 -0.00027
N18 0.00030 0.00055 -0.00020
N19 -0.00042 -0.00079 -0.00022
N20 0.88729 2.16229 0.01187
N21 0.00066 0.00009 -0.00065
N22 -0.00030 -0.00027 0.00024
N23 -0.00090 -0.00077 0.00077
N24 -0.88730 -2.16040 -0.01207
Se1 -0.00031 -0.00055 -0.00050
Se2 0.00083 -0.00029 -0.00007
Se3 0.00063 0.00056 -0.00007
Se4 -0.00009 0.00017 -0.00016
Se5 0.00030 -0.00053 0.00008
Se6 0.00031 0.00010 0.00069
Yb1 0.00012 -0.00092 0.00000
Yb2 -0.00090 0.00081 0.00038
Yb3 0.00018 0.00121 0.00035
Yb4 -0.00069 0.00026 0.00082
Yb5 -0.00069 0.00022 -0.00067
Yb6 -0.00196 -0.00015 0.00039
Yb7 0.00103 0.00111 0.00082
Yb8 0.00006 -0.00021 0.00044
Pb1 0.00006 -0.00053 0.00021
Pb2 -0.00083 -0.00058 0.00031
Pb3 0.00063 0.00070 -0.00050
Pb4 0.00017 -0.00019 -0.00007
Pb5 -0.00033 -0.00006 0.00007
Pb6 0.00038 0.00004 -0.00002

N20 moved by 0.00038 0.00169 0.01490; energy -224045.902420
N1 0.00090 0.00017 0.00009
N2 0.00152 0.00013 0.00010
N3 0.00045 0.00043 -0.00082
N4 -0.00008 -0.00052 -0.00186
N5 -0.00075 -0.00050 0.00105
N6 0.00019 0.00070 0.00004
N7 -0.00040 -0.00066 -0.00006
N8 0.00049 0.00111 0.00000
N9 0.00014 0.00060 0.00009
N10 -0.00007 -0.00059 0.00025
N11 -0.00162 -0.00017 0.00086
N12 -0.00069 -0.00099 0.00013
N13 0.00055 0.00040 -0.00001
N14 0.00186 0.00011 0.00004
N15 0.00118 0.00007 -0.00106
N16 -0.00044 -0.00021 0.00119
N17 -0.00059 0.00085 0.00121
N18 0.00028 0.00057 -0.00032
N19 -0.00046 -0.00083 -0.00023
N20 -0.10546 -0.25888 -0.00968
N21 0.00066 0.00009 -0.00065
N22 -0.00030 -0.00028 0.00026
N23 -0.00179 -0.00113 0.00111
N24 0.10549 0.25844 0.00575
Se1 -0.00032 -0.00052 -0.00048
Se2 0.00083 -0.00029 -0.00007
Se3 0.00063 0.00056 -0.00007
Se4 -0.00008 0.00014 -0.00015
Se5 0.00030 -0.00053 0.00008
Se6 0.00031 0.00010 0.00068
Yb1 0.00012 -0.00093 -0.00001
Yb2 -0.00090 0.00082 0.00038
Yb3 0.00018 0.00120 0.00035
Yb4 -0.00069 0.00026 0.00081
Yb5 -0.00069 0.00023 -0.00068
Yb6 -0.00196 -0.00015 0.00039
Yb7 0.00103 0.00111 0.00081
Yb8 0.00006 -0.00021 0.00044
Pb1 0.00006 -0.00053 0.00020
Pb2 -0.00083 -0.00058 0.00029
Pb3 0.00065 0.00077 -0.00043
Pb4 0.00017 -0.00019 -0.00008
Pb5 -0.00033 -0.00007 0.00006
Pb6 0.00035 -0.00004 0.00000

N20 moved by -0.00038 -0.00169 -0.01490; energy -224045.902475
N1 0.00106 0.00004 -0.00014
N2 0.00102 0.00023 -0.00008
N3 0.00046 0.00043 -0.00083
N4 -0.00009 -0.00052 -0.00186
N5 -0.00165 0.00013 -0.00076
N6 0.00019 0.00069 0.00005
N7 -0.00034 -0.00059 0.00003
N8 0.00030 0.00102 -0.00038
N9 0.00014 0.00060 0.00008
N10 -0.00007 -0.00059 0.00026
N11 -0.00050 -0.00073 -0.00068
N12 -0.00041 -0.00098 0.00021
N13 0.00071 -0.00027 -0.00011
N14 0.00134 0.00066 -0.00002
N15 0.00118 0.00007 -0.00107
N16 -0.00043 -0.00022 0.00119
N17 -0.00075 -0.00103 -0.00072
N18 0.00022 0.00045 -0.00022
N19 -0.00046 -0.00081 -0.00022
N20 0.09584 0.23444 0.00200
N21 0.00066 0.00009 -0.00065
N22 -0.00030 -0.00028 0.00024
N23 -0.00129 0.00069 -0.00071
N24 -0.09575 -0.23463 0.00163
Se1 -0.00032 -0.00054 -0.00047
Se2 0.00083 -0.00029 -0.00007
Se3 0.00063 0.00056 -0.00007
Se4 -0.00008 0.00016 -0.00013
Se5 0.00030 -0.00053 0.00008
Se6 0.00031 0.00010 0.00069
Yb1 0.00012 -0.00092 0.00000
Yb2 -0.00090 0.00081 0.00038
Yb3 0.00018 0.00121 0.00035
Yb4 -0.00069 0.00026 0.00082
Yb5 -0.00069 0.00022 -0.00067
Yb6 -0.00196 -0.00015 0.00039
Yb7 0.00103 0.00111 0.00082
Yb8 0.00006 -0.00021 0.00044
Pb1 0.00006 -0.00053 0.00021
Pb2 -0.00082 -0.00058 0.00031
Pb3 0.00065 0.00074 -0.00043
Pb4 0.00017 -0.00019 -0.00007
Pb5 -0.00034 -0.00007 0.00007
Pb6 0.00037 0.00001 0.00006

N21 moved by 0.01500 -0.00003 -0.00002; energy -224045.901606
N1 0.00098 0.00010 -0.00004
N2 0.00126 0.00017 0.00001
N3 0.04496 -0.00545 -0.00234
N4 0.00251 0.00101 -0.00433
N5 -0.00121 -0.00018 0.00013
N6 0.00021 0.00074 0.00010
N7 -0.00034 -0.00063 -0.00001
N8 0.00038 0.00107 -0.00019
N9 0.03918 0.00765 0.00016
N10 0.00027 -0.00066 0.00045
N11 -0.00107 -0.00043 0.00011
N12 -0.00054 -0.00099 0.00017
N13 0.00063 0.00006 -0.00007
N14 0.00160 0.00038 0.00001
N15 -0.01529 0.01230 -0.00163
N16 0.00103 0.00085 0.00207
N17 -0.00067 -0.00012 0.00022
N18 0.00027 0.00045 -0.00028
N19 -0.00048 -0.00088 -0.00020
N20 0.00023 0.00030 -0.00014
N21 -0.14885 0.02261 -0.00287
N22 -0.00017 -0.00011 0.00053
N23 -0.00154 -0.00024 0.00022
N24 -0.00015 -0.00056 0.00000
Se1 -0.00032 -0.00054 -0.00063
Se2 -0.00127 -0.00043 -0.00058
Se3 0.00634 -0.00574 -0.00150
Se4 -0.00012 0.00010 -0.00011
Se5 0.00155 -0.00295 0.00298
Se6 -0.00095 -0.00011 0.00349
Yb1 0.00043 -0.00167 0.00014
Yb2 0.01308 -0.00084 0.00632
Yb3 -0.00132 0.00097 -0.00038
Yb4 0.02489 -0.00979 0.01655
Yb5 -0.00129 0.00080 -0.00075
Yb6 0.00999 -0.00415 -0.00385
Yb7 0.00133 0.00081 0.00031
Yb8 0.02464 -0.01336 -0.01584
Pb1 0.00151 -0.00085 0.00062
Pb2 -0.00062 -0.00026 0.00103
Pb3 0.00063 0.00072 -0.00048
Pb4 -0.00136 0.00009 0.00005
Pb5 -0.00074 -0.00021 0.00052
Pb6 0.00032 -0.00001 -0.00001

N21 moved by -0.01500 0.00003 0.00002; energy -224045.901583
N1 0.00098 0.00010 -0.00003
N2 0.00127 0.00017 0.00002
N3 -0.04471 0.00574 0.00018
N4 -0.00271 -0.00201 0.00030
N5 -0.00121 -0.00017 0.00013
N6 0.00017 0.00064 0.00000
N7 -0.00040 -0.00061 -0.00001
N8 0.00039 0.00107 -0.00019
N9 -0.03859 -0.00596 0.00023
N10 -0.00042 -0.00052 0.00012
N11 -0.00107 -0.00044 0.00011
N12 -0.00054 -0.00099 0.00017
N13 0.00064 0.00007 -0.00007
N14 0.00159 0.00038 0.00001
N15 0.01759 -0.01303 -0.00114
N16 -0.00186 -0.00122 0.00043
N17 -0.00068 -0.00012 0.00022
N18 0.00024 0.00056 -0.00025
N19 -0.00044 -0.00076 -0.00025
N20 0.00023 0.00031 -0.00014
N21 0.15075 -0.02187 0.00337
N22 -0.00044 -0.00045 0.00000
N23 -0.00154 -0.00024 0.00021
N24 -0.00015 -0.00057 0.00000
Se1 -0.00031 -0.00052 -0.00034
Se2 0.00305 -0.00013 0.00055
Se3 -0.00511 0.00664 0.00095
Se4 -0.00005 0.00020 -0.00016
Se5 -0.00097 0.00198 -0.00285
Se6 0.00157 0.00031 -0.00159
Yb1 -0.00013 -0.00028 -0.00013
Yb2 -0.01268 0.00470 -0.00500
Yb3 0.00163 0.00138 0.00101
Yb4 -0.02705 0.01197 -0.01622
Yb5 -0.00016 -0.00026 -0.00058
Yb6 -0.01654 0.00191 0.00500
Yb7 0.00080 0.00146 0.00122
Yb8 -0.02360 0.01142 0.01599
Pb1 -0.00137 -0.00023 0.00000
Pb2 -0.00091 -0.00081 -0.00036
Pb3 0.00066 0.00079 -0.00040
Pb4 0.00176 -0.00056 -0.00033
Pb5 -0.00010 0.00005 -0.00027
Pb6 0.00039 -0.00003 0.00006

N21 moved by 0.00334 0.01462 0.00003; energy -224045.901602
N1 0.00098 0.00010 -0.00003
N2 0.00126 0.00017 0.00002
N3 0.00882 -0.01885 -0.00034
N4 0.00189 0.00186 -0.00087
N5 -0.00121 -0.00017 0.00013
N6 0.00015 0.00073 0.00006
N7 -0.00039 -0.00062 0.00001
N8 0.00038 0.00107 -0.00019
N9 0.01545 0.03783 0.00001
N10 0.00012 -0.00049 0.00008
N11 -0.00106 -0.00044 0.00011
N12 -0.00054 -0.00099 0.00017
N13 0.00064 0.00007 -0.00007
N14 0.00160 0.00038 0.00001
N15 0.00607 0.04485 -0.00336
N16 0.00091 0.00102 0.00117
N17 -0.00067 -0.00012 0.00022
N18 0.00025 0.00052 -0.00023
N19 -0.00047 -0.00081 -0.00024
N20 0.00023 0.00030 -0.00014
N21 -0.01099 -0.15041 0.00153
N22 -0.00033 0.00011 0.00024
N23 -0.00154 -0.00024 0.00022
N24 -0.00015 -0.00056 0.00000
Se1 -0.00037 -0.00059 -0.00047
Se2 -0.00103 0.00123 -0.00272
Se3 -0.00396 0.00734 -0.00130
Se4 -0.00011 0.00013 -0.00008
Se5 -0.00036 -0.00285 0.00112
Se6 -0.00022 -0.00123 0.00349
Yb1 -0.00018 -0.00092 -0.00024
Yb2 0.00054 0.01597 0.00554
Yb3 -0.00053 0.00121 0.00035
Yb4 -0.00773 0.02883 -0.01629
Yb5 -0.00070 -0.00005 -0.00065
Yb6 -0.00338 0.01149 -0.00433
Yb7 0.00095 0.00004 0.00101
Yb8 -0.00486 0.02528 0.01610
Pb1 0.00024 0.00075 -0.00002
Pb2 -0.00084 -0.00069 0.00053
Pb3 0.00064 0.00076 -0.00043
Pb4 0.00025 -0.00189 -0.00107
Pb5 -0.00015 -0.00005 0.00087
Pb6 0.00035 -0.00001 0.00004

N21 moved by -0.00334 -0.01462 -0.00003; energy -224045.901596
N1 0.00098 0.00010 -0.00004
N2 0.00126 0.00017 0.00001
N3 -0.00805 0.01967 -0.00160
N4 -0.00211 -0.00288 -0.00306
N5 -0.00121 -0.00018 0.00012
N6 0.00022 0.00066 0.00002
N7 -0.00035 -0.00062 -0.00004
N8 0.00038 0.00107 -0.00019
N9 -0.01521 -0.03671 0.00029
N10 -0.00026 -0.00068 0.00046
N11 -0.00106 -0.00044 0.00011
N12 -0.00054 -0.00099 0.00017
N13 0.00063 0.00006 -0.00007
N14 0.00159 0.00038 0.00001
N15 -0.00366 -0.04470 0.00086
N16 -0.00178 -0.00144 0.00125
N17 -0.00067 -0.00012 0.00023
N18 0.00025 0.00050 -0.00031
N19 -0.00046 -0.00084 -0.00021
N20 0.00023 0.00030 -0.00014
N21 0.01237 0.15034 -0.00094
N22 -0.00028 -0.00067 0.00029
N23 -0.00153 -0.00024 0.00021
N24 -0.00015 -0.00056 0.00000
Se1 -0.00027 -0.00047 -0.00050
Se2 0.00273 -0.00182 0.00269
Se3 0.00514 -0.00626 0.00128
Se4 -0.00006 0.00017 -0.00020
Se5 0.00096 0.00184 -0.00091
Se6 0.00087 0.00149 -0.00203
Yb1 0.00045 -0.00097 0.00025
Yb2 0.00007 -0.01238 -0.00454
Yb3 0.00088 0.00118 0.00027
Yb4 0.00515 -0.02712 0.01695
Yb5 -0.00072 0.00054 -0.00068
Yb6 -0.00287 -0.01376 0.00534
Yb7 0.00115 0.00220 0.00054
Yb8 0.00618 -0.02663 -0.01628
Pb1 -0.00010 -0.00183 0.00055
Pb2 -0.00080 -0.00044 0.00014
Pb3 0.00066 0.00075 -0.00044
Pb4 0.00012 0.00147 0.00076
Pb5 -0.00054 -0.00011 -0.00067
Pb6 0.00036 -0.00002 0.00001

N21 moved by 0.00038 0.00169 0.01490; energy -224045.901748
N1 0.00097 0.00010 -0.00003
N2 0.00147 0.00015 0.00005
N3 0.00077 -0.00236 -0.01443
N4 0.00204 -0.00240 0.01982
N5 -0.00120 -0.00017 0.00013
N6 0.00020 0.00078 0.00017
N7 -0.00033 -0.00061 0.00014
N8 0.00039 0.00107 -0.00019
N9 0.00227 0.00524 -0.02994
N10 0.00017 -0.00068 0.00094
N11 -0.00127 -0.00043 0.00016
N12 -0.00055 -0.00100 0.00017
N13 0.00063 0.00006 -0.00007
N14 0.00176 0.00036 0.00006
N15 0.00151 0.00455 -0.01492
N16 0.00026 -0.00050 -0.00559
N17 -0.00067 -0.00012 0.00022
N18 0.00026 0.00043 -0.00020
N19 -0.00056 -0.00085 -0.00014
N20 0.00023 0.00031 -0.00014
N21 -0.00439 -0.01499 -0.12766
N22 -0.00020 -0.00031 0.00090
N23 -0.00171 -0.00020 0.00025
N24 -0.00015 -0.00057 0.00000
Se1 -0.00053 -0.00068 0.00095
Se2 0.00060 -0.00266 -0.00389
Se3 -0.00131 0.00025 0.00299
Se4 -0.00009 0.00016 0.00035
Se5 0.00229 -0.00146 -0.00334
Se6 0.00215 0.00151 0.01217
Yb1 -0.00390 0.00369 -0.00080
Yb2 0.00494 0.00724 0.03269
Yb3 0.00394 0.00468 0.00149
Yb4 0.01121 -0.01086 0.04520
Yb5 0.00305 -0.00480 -0.00191
Yb6 -0.00684 -0.00240 0.02900
Yb7 -0.00338 -0.00203 0.00213
Yb8 -0.01008 0.01619 0.04719
Pb1 -0.00309 0.00352 -0.00979
Pb2 -0.00196 0.00000 0.00180
Pb3 0.00071 0.00092 -0.00161
Pb4 -0.00026 0.00023 0.01517
Pb5 0.00007 -0.00133 0.00160
Pb6 0.00050 0.00001 -0.00114

N21 moved by -0.00038 -0.00169 -0.01490; energy -224045.901762
N1 0.00099 0.00010 -0.00004
N2 0.00105 0.00019 -0.00001
N3 0.00013 0.00326 0.01294
N4 -0.00219 0.00133 -0.02319
N5 -0.00122 -0.00018 0.00012
N6 0.00017 0.00060 -0.00009
N7 -0.00041 -0.00062 -0.00017
N8 0.00038 0.00106 -0.00019
N9 -0.00194 -0.00403 0.03010
N10 -0.00030 -0.00050 -0.00042
N11 -0.00087 -0.00044 0.00006
N12 -0.00054 -0.00098 0.00017
N13 0.00064 0.00006 -0.00007
N14 0.00143 0.00041 -0.00004
N15 0.00084 -0.00453 0.01295
N16 -0.00110 0.00008 0.00788
N17 -0.00068 -0.00012 0.00022
N18 0.00024 0.00058 -0.00034
N19 -0.00036 -0.00078 -0.00032
N20 0.00023 0.00030 -0.00014
N21 0.00508 0.01576 0.12714
N22 -0.00041 -0.00024 -0.00038
N23 -0.00136 -0.00029 0.00018
N24 -0.00015 -0.00056 0.00000
Se1 -0.00011 -0.00038 -0.00190
Se2 0.00106 0.00204 0.00373
Se3 0.00257 0.00085 -0.00312
Se4 -0.00008 0.00014 -0.00064
Se5 -0.00166 0.00041 0.00350
Se6 -0.00157 -0.00135 -0.01102
Yb1 0.00410 -0.00550 0.00081
Yb2 -0.00669 -0.00559 -0.03191
Yb3 -0.00353 -0.00223 -0.00084
Yb4 -0.01353 0.01262 -0.04407
Yb5 -0.00440 0.00520 0.00059
Yb6 0.00299 0.00214 -0.02812
Yb7 0.00538 0.00420 -0.00054
Yb8 0.01169 -0.01843 -0.04730
Pb1 0.00312 -0.00449 0.01044
Pb2 0.00033 -0.00116 -0.00126
Pb3 0.00059 0.00059 0.00074
Pb4 0.00061 -0.00064 -0.01514
Pb5 -0.00074 0.00121 -0.00153
Pb6 0.00022 -0.00004 0.00119

N22 moved by 0.01500 -0.00003 -0.00002; energy -224045.901610
N1 0.00098 0.00010 -0.00004
N2 0.00123 0.00015 0.00006
N3 0.00071 0.00017 -0.00080
N4 0.03887 -0.00180 -0.00144
N5 -0.00121 -0.00018 0.00012
N6 0.00018 0.00069 0.00004
N7 -0.00037 -0.00062 -0.00002
N8 0.00039 0.00107 -0.00019
N9 0.00052 0.00068 -0.00009
N10 0.03090 0.00541 0.00025
N11 -0.00098 -0.00042 0.00016
N12 -0.00055 -0.00099 0.00017
N13 0.00063 0.00006 -0.00007
N14 0.00163 0.00040 0.00005
N15 0.00119 0.00008 -0.00102
N16 -0.01625 0.00937 0.00081
N17 -0.00067 -0.00012 0.00022
N18 0.00025 0.00050 -0.00027
N19 -0.00046 -0.00082 -0.00023
N20 0.00023 0.00030 -0.00014
N21 0.00079 0.00003 -0.00055
N22 -0.14751 0.00704 -0.00502
N23 -0.00155 -0.00027 0.00015
N24 -0.00015 -0.00056 0.00000
Se1 0.01173 -0.00057 0.00411
Se2 0.00411 -0.00372 0.00067
Se3 0.00062 0.00055 -0.00006
Se4 -0.00072 0.00320 -0.00144
Se5 0.00007 -0.00053 0.00002
Se6 0.00031 0.00008 0.00070
Yb1 0.01098 -0.00374 -0.00424
Yb2 -0.00099 0.00104 0.00056
Yb3 0.02152 -0.00681 -0.01413
Yb4 -0.00077 0.00034 0.00079
Yb5 0.01039 -0.00312 0.00421
Yb6 -0.00231 0.00009 0.00010
Yb7 0.02524 -0.00802 0.01517
Yb8 0.00007 -0.00027 0.00044
Pb1 0.00013 -0.00080 0.00014
Pb2 -0.00082 -0.00058 0.00027
Pb3 0.00041 0.00168 0.00075
Pb4 0.00013 -0.00022 0.00024
Pb5 -0.00034 -0.00006 0.00004
Pb6 0.01143 0.00123 -0.00055

N22 moved by -0.01500 0.00003 0.00002; energy -224045.901619
N1 0.00098 0.00010 -0.00004
N2 0.00130 0.00020 -0.00003
N3 0.00019 0.00071 -0.00088
N4 -0.03907 0.00076 -0.00262
N5 -0.00121 -0.00018 0.00013
N6 0.00019 0.00070 0.00004
N7 -0.00037 -0.00062 -0.00002
N8 0.00038 0.00107 -0.00019
N9 -0.00022 0.00053 0.00026
N10 -0.03103 -0.00659 0.00031
N11 -0.00115 -0.00045 0.00007
N12 -0.00054 -0.00099 0.00017
N13 0.00063 0.00006 -0.00007
N14 0.00156 0.00036 -0.00002
N15 0.00118 0.00005 -0.00113
N16 0.01535 -0.00980 0.00156
N17 -0.00067 -0.00012 0.00022
N18 0.00025 0.00051 -0.00027
N19 -0.00046 -0.00082 -0.00023
N20 0.00024 0.00031 -0.00014
N21 0.00053 0.00014 -0.00077
N22 0.14683 -0.00758 0.00746
N23 -0.00152 -0.00021 0.00027
N24 -0.00016 -0.00057 0.00000
Se1 -0.01238 -0.00049 -0.00492
Se2 -0.00243 0.00313 -0.00081
Se3 0.00063 0.00057 -0.00007
Se4 0.00053 -0.00283 0.00118
Se5 0.00053 -0.00052 0.00017
Se6 0.00031 0.00011 0.00068
Yb1 -0.01272 0.00029 0.00429
Yb2 -0.00083 0.00057 0.00022
Yb3 -0.02045 0.00821 0.01391
Yb4 -0.00061 0.00020 0.00083
Yb5 -0.00971 0.00508 -0.00547
Yb6 -0.00161 -0.00040 0.00071
Yb7 -0.02382 0.01129 -0.01450
Yb8 0.00006 -0.00015 0.00043
Pb1 -0.00001 -0.00027 0.00032
Pb2 -0.00082 -0.00058 0.00034
Pb3 0.00091 -0.00018 -0.00171
Pb4 0.00021 -0.00016 -0.00035
Pb5 -0.00033 -0.00008 0.00010
Pb6 -0.01070 -0.00130 0.00055

N22 moved by 0.00334 0.01462 0.00003; energy -224045.901585
N1 0.00098 0.00010 -0.00004
N2 0.00124 0.00019 0.00011
N3 0.00018 0.00077 -0.00084
N4 0.00481 -0.01392 -0.00112
N5 -0.00121 -0.00018 0.00013
N6 0.00019 0.00069 0.00004
N7 -0.00037 -0.00062 -0.00002
N8 0.00039 0.00107 -0.00019
N9 0.00008 0.00074 0.00019
N10 0.01020 0.02900 0.00037
N11 -0.00103 -0.00045 0.00008
N12 -0.00054 -0.00099 0.00017
N13 0.00063 0.00006 -0.00007
N14 0.00177 0.00040 -0.00008
N15 0.00121 0.00004 -0.00110
N16 0.00916 0.04371 0.00013
N17 -0.00067 -0.00012 0.00022
N18 0.00025 0.00051 -0.00027
N19 -0.00046 -0.00082 -0.00023
N20 0.00022 0.00030 -0.00014
N21 0.00087 0.00045 -0.00073
N22 -0.02609 -0.14889 0.00816
N23 -0.00171 -0.00018 0.00017
N24 -0.00014 -0.00056 0.00000
Se1 0.00254 -0.00171 0.00074
Se2 -0.00256 0.00372 -0.00048
Se3 0.00062 0.00056 -0.00007
Se4 0.00177 0.01067 -0.00561
Se5 0.00042 -0.00092 0.00007
Se6 0.00030 0.00010 0.00068
Yb1 0.00050 0.00889 -0.00518
Yb2 -0.00083 0.00051 0.00015
Yb3 -0.00151 0.02106 0.01374
Yb4 -0.00063 0.00019 0.00083
Yb5 -0.00042 0.01014 0.00295
Yb6 -0.00168 -0.00043 0.00084
Yb7 -0.00336 0.02570 -0.01443
Yb8 0.00001 -0.00020 0.00049
Pb1 0.00030 -0.00042 -0.00012
Pb2 -0.00082 -0.00058 0.00032
Pb3 0.00151 0.00023 -0.00169
Pb4 -0.00003 -0.00031 0.00020
Pb5 -0.00032 -0.00008 0.00009
Pb6 0.00421 0.01164 0.00150

N22 moved by -0.00334 -0.01462 -0.00003; energy -224045.901593
N1 0.00098 0.00010 -0.00004
N2 0.00128 0.00016 -0.00009
N3 0.00072 0.00010 -0.00083
N4 -0.00501 0.01288 -0.00257
N5 -0.00121 -0.00018 0.00013
N6 0.00019 0.00069 0.00004
N7 -0.00037 -0.00062 -0.00002
N8 0.00038 0.00107 -0.00019
N9 0.00021 0.00046 -0.00004
N10 -0.01040 -0.03014 0.00023
N11 -0.00110 -0.00042 0.00014
N12 -0.00054 -0.00098 0.00017
N13 0.00063 0.00006 -0.00007
N14 0.00141 0.00037 0.00012
N15 0.00116 0.00009 -0.00104
N16 -0.01005 -0.04415 0.00187
N17 -0.00067 -0.00012 0.00022
N18 0.00025 0.00050 -0.00027
N19 -0.00046 -0.00082 -0.00023
N20 0.00024 0.00031 -0.00014
N21 0.00046 -0.00027 -0.00058
N22 0.02572 0.14850 -0.00540
N23 -0.00136 -0.00031 0.00025
N24 -0.00016 -0.00057 0.00000
Se1 -0.00323 0.00069 -0.00162
Se2 0.00423 -0.00431 0.00035
Se3 0.00064 0.00055 -0.00006
Se4 -0.00194 -0.01033 0.00542
Se5 0.00020 -0.00016 0.00009
Se6 0.00033 0.00010 0.00069
Yb1 -0.00224 -0.01235 0.00520
Yb2 -0.00098 0.00111 0.00063
Yb3 0.00273 -0.01972 -0.01403
Yb4 -0.00075 0.00035 0.00079
Yb5 0.00094 -0.00823 -0.00429
Yb6 -0.00225 0.00013 -0.00002
Yb7 0.00451 -0.02245 0.01496
Yb8 0.00012 -0.00022 0.00039
Pb1 -0.00018 -0.00066 0.00056
Pb2 -0.00082 -0.00058 0.00029
Pb3 -0.00020 0.00126 0.00071
Pb4 0.00037 -0.00007 -0.00029
Pb5 -0.00035 -0.00006 0.00005
Pb6 -0.00347 -0.01171 -0.00152

N22 moved by 0.00038 0.00169 0.01490; energy -224045.901578
N1 0.00097 0.00010 -0.00003
N2 0.00141 -0.00011 0.00066
N3 0.00038 0.00047 0.00126
N4 0.00040 -0.00337 -0.01332
N5 -0.00120 -0.00017 0.00013
N6 0.00017 0.00051 0.00008
N7 -0.00033 -0.00040 0.00001
N8 0.00038 0.00105 -0.00020
N9 0.00002 0.00090 0.00111
N10 0.00157 0.00292 -0.03081
N11 -0.00115 -0.00036 -0.00062
N12 -0.00054 -0.00099 0.00017
N13 0.00063 0.00006 -0.00007
N14 0.00185 0.00034 -0.00076
N15 0.00125 -0.00003 0.00071
N16 0.00017 0.00314 -0.01289
N17 -0.00067 -0.00012 0.00023
N18 0.00021 0.00029 -0.00024
N19 -0.00045 -0.00063 -0.00019
N20 0.00023 0.00031 -0.00013
N21 0.00094 0.00005 -0.00015
N22 -0.00976 -0.00833 -0.15248
N23 -0.00178 -0.00005 0.00098
N24 -0.00015 -0.00056 0.00000
Se1 0.00784 -0.00211 -0.00508
Se2 0.00028 -0.00034 0.00243
Se3 0.00064 0.00057 0.00065
Se4 -0.00031 -0.00788 -0.00566
Se5 0.00065 -0.00018 0.00612
Se6 0.00029 0.00008 0.00136
Yb1 -0.00159 0.00058 0.03304
Yb2 -0.00167 0.00141 -0.00146
Yb3 -0.00797 0.01320 0.04529
Yb4 -0.00053 0.00011 -0.00036
Yb5 0.00075 0.00288 0.03437
Yb6 -0.00114 -0.00063 -0.00145
Yb7 0.01243 -0.00983 0.04676
Yb8 -0.00012 -0.00007 -0.00087
Pb1 -0.00043 0.00007 0.00045
Pb2 -0.00083 -0.00059 -0.00105
Pb3 -0.00025 0.00179 0.00905
Pb4 0.00065 -0.00104 0.00029
Pb5 -0.00033 -0.00007 -0.00126
Pb6 -0.00294 0.00704 0.04392

N22 moved by -0.00038 -0.00169 -0.01490; energy -224045.901585
N1 0.00099 0.00010 -0.00004
N2 0.00114 0.00045 -0.00061
N3 0.00051 0.00039 -0.00292
N4 -0.00052 0.00235 0.00979
N5 -0.00122 -0.00018 0.00013
N6 0.00020 0.00088 0.00001
N7 -0.00041 -0.00083 -0.00005
N8 0.00039 0.00108 -0.00018
N9 0.00027 0.00030 -0.00091
N10 -0.00169 -0.00413 0.03136
N11 -0.00100 -0.00051 0.00083
N12 -0.00055 -0.00099 0.00017
N13 0.00064 0.00006 -0.00007
N14 0.00135 0.00043 0.00077
N15 0.00113 0.00015 -0.00284
N16 -0.00109 -0.00365 0.01542
N17 -0.00067 -0.00012 0.00022
N18 0.00029 0.00072 -0.00030
N19 -0.00047 -0.00101 -0.00026
N20 0.00023 0.00030 -0.00015
N21 0.00038 0.00013 -0.00113
N22 0.00865 0.00824 0.15025
N23 -0.00131 -0.00044 -0.00053
N24 -0.00015 -0.00057 0.00000
Se1 -0.00839 0.00105 0.00397
Se2 0.00141 -0.00025 -0.00255
Se3 0.00062 0.00054 -0.00077
Se4 0.00015 0.00811 0.00525
Se5 -0.00007 -0.00088 -0.00604
Se6 0.00034 0.00011 0.00002
Yb1 0.00190 -0.00237 -0.03293
Yb2 -0.00014 0.00020 0.00221
Yb3 0.00961 -0.01237 -0.04561
Yb4 -0.00084 0.00043 0.00196
Yb5 -0.00211 -0.00245 -0.03563
Yb6 -0.00280 0.00033 0.00224
Yb7 -0.01129 0.01324 -0.04571
Yb8 0.00026 -0.00034 0.00173
Pb1 0.00056 -0.00115 -0.00010
Pb2 -0.00082 -0.00057 0.00165
Pb3 0.00155 -0.00029 -0.00979
Pb4 -0.00030 0.00065 -0.00046
Pb5 -0.00035 -0.00007 0.00138
Pb6 0.00358 -0.00699 -0.03978

N23 moved by 0.01500 -0.00003 -0.00002; energy -224045.886014
N1 0.00093 0.00007 -0.00003
N2 0.00128 -0.00067 -0.00001
N3 0.00046 0.00043 -0.00100
N4 -0.00006 -0.00059 -0.00187
N5 -0.00116 -0.00015 0.00013
N6 0.00019 0.00071 0.00004
N7 -0.00037 -0.00064 -0.00002
N8 0.00075 0.00041 -0.00069
N9 0.00015 0.00060 -0.00011
N10 -0.00006 -0.00043 -0.00002
N11 -0.00084 0.00015 0.00008
N12 -0.00006 -0.00045 0.00004
N13 0.00068 0.00009 -0.00002
N14 2.26385 0.45336 -0.01438
N15 0.00118 0.00007 -0.00124
N16 -0.00042 -0.00017 0.00128
N17 -0.00072 -0.00015 0.00030
N18 0.00025 0.00053 -0.00027
N19 -0.00046 -0.00084 -0.00023
N20 0.00009 -0.00032 -0.00031
N21 0.00066 0.00009 -0.00082
N22 -0.00032 -0.00045 0.00003
N23 -2.26532 -0.45273 0.01675
N24 0.00007 0.00010 -0.00020
Se1 -0.00066 -0.00048 -0.00046
Se2 0.00084 -0.00030 -0.00020
Se3 0.00063 0.00056 -0.00015
Se4 0.00046 -0.00039 0.00059
Se5 0.00029 -0.00053 -0.00004
Se6 0.00031 0.00010 0.00061
Yb1 0.00004 -0.00085 -0.00029
Yb2 -0.00090 0.00082 0.00052
Yb3 0.00020 0.00119 0.00039
Yb4 -0.00070 0.00027 0.00094
Yb5 -0.00068 0.00022 -0.00088
Yb6 -0.00196 -0.00015 0.00054
Yb7 0.00100 0.00111 0.00096
Yb8 0.00007 -0.00021 0.00057
Pb1 0.00007 -0.00054 0.00037
Pb2 -0.00082 -0.00058 0.00045
Pb3 0.00132 0.00079 -0.00133
Pb4 0.00016 -0.00018 0.00007
Pb5 -0.00034 -0.00007 0.00021
Pb6 -0.00011 0.00028 -0.00032

N23 moved by -0.01500 0.00003 0.00002; energy -224045.887173
N1 0.00102 0.00013 -0.00004
N2 0.00127 0.00102 0.00004
N3 0.00045 0.00044 -0.00063
N4 -0.00011 -0.00045 -0.00183
N5 -0.00125 -0.00021 0.00013
N6 0.00019 0.00068 0.00005
N7 -0.00037 -0.00060 -0.00001
N8 0.00001 0.00173 0.00033
N9 0.00014 0.00060 0.00030
N10 -0.00009 -0.00075 0.00052
N11 -0.00132 -0.00102 0.00014
N12 -0.00103 -0.00152 0.00031
N13 0.00057 0.00003 -0.00012
N14 -2.03779 -0.39687 0.01254
N15 0.00119 0.00006 -0.00087
N16 -0.00046 -0.00025 0.00111
N17 -0.00061 -0.00009 0.00015
N18 0.00025 0.00049 -0.00027
N19 -0.00046 -0.00081 -0.00022
N20 0.00038 0.00094 0.00005
N21 0.00066 0.00009 -0.00047
N22 -0.00028 -0.00010 0.00046
N23 2.03935 0.39648 -0.01472
N24 -0.00037 -0.00124 0.00019
Se1 0.00004 -0.00056 -0.00046
Se2 0.00082 -0.00029 0.00007
Se3 0.00062 0.00056 0.00002
Se4 -0.00064 0.00068 -0.00087
Se5 0.00031 -0.00052 0.00022
Se6 0.00032 0.00010 0.00077
Yb1 0.00020 -0.00101 0.00028
Yb2 -0.00090 0.00081 0.00022
Yb3 0.00016 0.00121 0.00030
Yb4 -0.00068 0.00026 0.00068
Yb5 -0.00070 0.00023 -0.00046
Yb6 -0.00195 -0.00014 0.00022
Yb7 0.00105 0.00111 0.00066
Yb8 0.00005 -0.00020 0.00030
Pb1 0.00005 -0.00052 0.00003
Pb2 -0.00083 -0.00057 0.00014
Pb3 -0.00004 0.00071 0.00055
Pb4 0.00018 -0.00021 -0.00024
Pb5 -0.00033 -0.00007 -0.00010
Pb6 0.00087 -0.00029 0.00051

N23 moved by 0.00334 0.01462 0.00003; energy -224045.899953
N1 0.00093 0.00007 -0.00004
N2 0.00035 0.00042 -0.00002
N3 0.00045 0.00043 -0.00083
N4 -0.00009 -0.00052 -0.00179
N5 -0.00116 -0.00015 0.00012
N6 0.00019 0.00069 0.00004
N7 -0.00037 -0.00062 -0.00001
N8 0.00009 0.00095 0.00002
N9 0.00014 0.00060 0.00007
N10 -0.00006 -0.00055 0.00027
N11 -0.00036 0.00004 0.00012
N12 -0.00020 -0.00080 0.00020
N13 0.00067 0.00009 -0.00004
N14 0.90199 0.16662 -0.00569
N15 0.00118 0.00007 -0.00107
N16 -0.00048 -0.00018 0.00121
N17 -0.00071 -0.00015 0.00026
N18 0.00025 0.00051 -0.00027
N19 -0.00046 -0.00082 -0.00023
N20 -0.00004 0.00074 -0.00111
N21 0.00066 0.00009 -0.00065
N22 -0.00033 -0.00025 0.00039
N23 -0.90183 -0.16883 0.00693
N24 0.00019 -0.00006 0.00030
Se1 -0.00064 -0.00030 -0.00002
Se2 0.00083 -0.00029 -0.00008
Se3 0.00063 0.00056 -0.00008
Se4 -0.00004 0.00038 -0.00063
Se5 0.00030 -0.00053 0.00007
Se6 0.00031 0.00010 0.00068
Yb1 0.00021 -0.00102 -0.00007
Yb2 -0.00089 0.00082 0.00039
Yb3 0.00018 0.00115 0.00036
Yb4 -0.00069 0.00027 0.00082
Yb5 -0.00073 0.00029 -0.00074
Yb6 -0.00196 -0.00015 0.00040
Yb7 0.00102 0.00113 0.00083
Yb8 0.00006 -0.00021 0.00045
Pb1 0.00007 -0.00054 0.00020
Pb2 -0.00082 -0.00058 0.00031
Pb3 0.00111 0.00072 -0.00089
Pb4 0.00017 -0.00019 -0.00007
Pb5 -0.00033 -0.00007 0.00007
Pb6 0.00016 0.00015 -0.00018

N23 moved by -0.00334 -0.01462 -0.00003; energy -224045.899895
N1 0.00102 0.00013 -0.00003
N2 0.00213 -0.00006 0.00005
N3 0.00046 0.00043 -0.00081
N4 -0.00008 -0.00051 -0.00193
N5 -0.00125 -0.00020 0.00013
N6 0.00019 0.00070 0.00004
N7 -0.00037 -0.00062 -0.00002
N8 0.00069 0.00121 -0.00040
N9 0.00014 0.00060 0.00010
N10 -0.00009 -0.00063 0.00025
N11 -0.00175 -0.00093 0.00010
N12 -0.00089 -0.00119 0.00013
N13 0.00059 0.00003 -0.00009
N14 -0.88061 -0.18543 0.00547
N15 0.00118 0.00006 -0.00105
N16 -0.00040 -0.00025 0.00117
N17 -0.00063 -0.00009 0.00019
N18 0.00025 0.00051 -0.00027
N19 -0.00046 -0.00083 -0.00023
N20 0.00050 -0.00015 0.00088
N21 0.00067 0.00009 -0.00065
N22 -0.00027 -0.00031 0.00013
N23 0.88055 0.18791 -0.00628
N24 -0.00049 -0.00107 -0.00030
Se1 0.00001 -0.00077 -0.00095
Se2 0.00083 -0.00029 -0.00005
Se3 0.00063 0.00056 -0.00007
Se4 -0.00013 -0.00006 0.00032
Se5 0.00030 -0.00053 0.00010
Se6 0.00031 0.00010 0.00069
Yb1 0.00003 -0.00083 0.00007
Yb2 -0.00090 0.00081 0.00037
Yb3 0.00018 0.00125 0.00034
Yb4 -0.00069 0.00026 0.00081
Yb5 -0.00065 0.00016 -0.00059
Yb6 -0.00195 -0.00014 0.00038
Yb7 0.00104 0.00109 0.00080
Yb8 0.00006 -0.00020 0.00043
Pb1 0.00005 -0.00053 0.00021
Pb2 -0.00082 -0.00058 0.00029
Pb3 0.00018 0.00079 0.00003
Pb4 0.00017 -0.00020 -0.00008
Pb5 -0.00034 -0.00007 0.00005
Pb6 0.00057 -0.00019 0.00025

N23 moved by 0.00038 0.00169 0.01490; energy -224045.902668
N1 0.00098 0.00009 -0.00004
N2 0.00119 0.00022 0.00002
N3 0.00045 0.00043 -0.00079
N4 -0.00007 -0.00056 -0.00179
N5 -0.00120 -0.00017 0.00012
N6 0.00019 0.00069 0.00004
N7 -0.00037 -0.00062 -0.00002
N8 -0.00056 0.00109 0.00074
N9 0.00015 0.00060 0.00015
N10 -0.00011 -0.00049 -0.00050
N11 -0.00102 -0.00041 0.00023
N12 -0.00076 -0.00073 0.00023
N13 0.00068 0.00008 -0.00010
N14 0.07403 0.01468 -0.00160
N15 0.00119 0.00006 -0.00103
N16 -0.00043 -0.00017 0.00132
N17 -0.00074 -0.00014 0.00018
N18 0.00025 0.00051 -0.00027
N19 -0.00046 -0.00082 -0.00023
N20 0.00042 -0.00028 0.00074
N21 0.00066 0.00009 -0.00061
N22 -0.00036 -0.00031 0.00101
N23 -0.07301 -0.01445 -0.00286
N24 -0.00015 -0.00036 0.00010
Se1 -0.00068 0.00021 0.00024
Se2 0.00083 -0.00030 -0.00008
Se3 0.00063 0.00056 -0.00005
Se4 0.00030 -0.00023 0.00089
Se5 0.00030 -0.00053 0.00011
Se6 0.00031 0.00010 0.00070
Yb1 -0.00012 -0.00106 -0.00002
Yb2 -0.00091 0.00082 0.00035
Yb3 0.00046 0.00090 0.00030
Yb4 -0.00069 0.00026 0.00079
Yb5 -0.00045 0.00037 -0.00067
Yb6 -0.00195 -0.00015 0.00036
Yb7 0.00074 0.00143 0.00079
Yb8 0.00006 -0.00020 0.00042
Pb1 0.00007 -0.00054 0.00017
Pb2 -0.00083 -0.00058 0.00027
Pb3 0.00045 0.00031 0.00032
Pb4 0.00017 -0.00019 -0.00013
Pb5 -0.00033 -0.00007 0.00003
Pb6 0.00067 -0.00009 0.00013

N23 moved by -0.00038 -0.00169 -0.01490; energy -224045.902645
N1 0.00098 0.00011 -0.00003
N2 0.00135 0.00015 0.00000
N3 0.00046 0.00043 -0.00086
N4 -0.00010 -0.00048 -0.00194
N5 -0.00121 -0.00018 0.00014
N6 0.00018 0.00070 0.00005
N7 -0.00037 -0.00062 -0.00001
N8 0.00128 0.00105 -0.00108
N9 0.00014 0.00060 0.00003
N10 -0.00004 -0.00070 0.00102
N11 -0.00112 -0.00048 -0.00002
N12 -0.00032 -0.00124 0.00012
N13 0.00058 0.00004 -0.00004
N14 -0.10029 -0.01997 -0.00059
N15 0.00118 0.00007 -0.00110
N16 -0.00044 -0.00026 0.00106
N17 -0.00059 -0.00010 0.00026
N18 0.00025 0.00051 -0.00027
N19 -0.00046 -0.00083 -0.00023
N20 0.00006 0.00087 -0.00099
N21 0.00066 0.00009 -0.00069
N22 -0.00024 -0.00026 -0.00053
N23 0.09945 0.02005 0.00551
N24 -0.00016 -0.00076 -0.00008
Se1 0.00005 -0.00131 -0.00122
Se2 0.00083 -0.00029 -0.00006
Se3 0.00063 0.00056 -0.00009
Se4 -0.00048 0.00054 -0.00119
Se5 0.00030 -0.00053 0.00006
Se6 0.00031 0.00010 0.00067
Yb1 0.00036 -0.00078 0.00000
Yb2 -0.00089 0.00081 0.00041
Yb3 -0.00011 0.00152 0.00040
Yb4 -0.00069 0.00027 0.00084
Yb5 -0.00093 0.00007 -0.00068
Yb6 -0.00197 -0.00014 0.00042
Yb7 0.00132 0.00078 0.00085
Yb8 0.00006 -0.00021 0.00047
Pb1 0.00006 -0.00053 0.00024
Pb2 -0.00082 -0.00058 0.00033
Pb3 0.00084 0.00120 -0.00119
Pb4 0.00018 -0.00020 -0.00002
Pb5 -0.00034 -0.00007 0.00010
Pb6 0.00004 0.00006 -0.00010

N24 moved by 0.01500 -0.00003 -0.00002; energy -224045.900356
N1 0.00133 -0.00025 -0.00094
N2 0.00169 -0.00027 0.00082
N3 0.00046 0.00043 -0.00083
N4 -0.00009 -0.00051 -0.00186
N5 -0.00068 0.00005 0.00041
N6 0.00015 0.00066 0.00004
N7 -0.00041 -0.00064 0.00001
N8 0.00077 -0.00021 -0.00018
N9 0.00014 0.00060 0.00008
N10 -0.00008 -0.00059 0.00025
N11 -0.00063 -0.00014 -0.00018
N12 -0.00014 -0.00025 0.00016
N13 0.00052 -0.00017 0.00011
N14 0.00146 0.00015 -0.00019
N15 0.00118 0.00007 -0.00107
N16 -0.00043 -0.00022 0.00119
N17 -0.00049 0.00016 0.00026
N18 0.00029 0.00053 -0.00025
N19 -0.00043 -0.00079 -0.00023
N20 0.31059 0.78935 0.00427
N21 0.00066 0.00009 -0.00065
N22 -0.00030 -0.00028 0.00025
N23 -0.00134 0.00006 0.00018
N24 -0.31316 -0.78890 -0.00430
Se1 -0.00032 -0.00054 -0.00047
Se2 0.00083 -0.00029 -0.00007
Se3 0.00063 0.00056 -0.00007
Se4 -0.00009 0.00017 -0.00015
Se5 0.00030 -0.00053 0.00008
Se6 0.00031 0.00010 0.00069
Yb1 0.00012 -0.00093 0.00000
Yb2 -0.00090 0.00082 0.00038
Yb3 0.00018 0.00121 0.00035
Yb4 -0.00069 0.00026 0.00082
Yb5 -0.00069 0.00023 -0.00067
Yb6 -0.00196 -0.00015 0.00039
Yb7 0.00103 0.00111 0.00082
Yb8 0.00006 -0.00021 0.00044
Pb1 0.00006 -0.00053 0.00021
Pb2 -0.00082 -0.00058 0.00030
Pb3 0.00062 0.00071 -0.00045
Pb4 0.00017 -0.00019 -0.00007
Pb5 -0.00034 -0.00007 0.00007
Pb6 0.00038 0.00003 0.00001

N24 moved by -0.01500 0.00003 0.00002; energy -224045.900275
N1 0.00062 0.00045 0.00091
N2 0.00084 0.00062 -0.00083
N3 0.00045 0.00043 -0.00082
N4 -0.00008 -0.00052 -0.00186
N5 -0.00174 -0.00039 -0.00016
N6 0.00022 0.00073 0.00005
N7 -0.00033 -0.00060 -0.00005
N8 0.00004 0.00228 -0.00020
N9 0.00014 0.00060 0.00009
N10 -0.00007 -0.00059 0.00025
N11 -0.00152 -0.00074 0.00039
N12 -0.00096 -0.00170 0.00018
N13 0.00077 0.00030 -0.00024
N14 0.00177 0.00063 0.00021
N15 0.00118 0.00007 -0.00106
N16 -0.00044 -0.00021 0.00119
N17 -0.00087 -0.00040 0.00018
N18 0.00021 0.00049 -0.00029
N19 -0.00050 -0.00086 -0.00022
N20 -0.32709 -0.77363 -0.00443
N21 0.00066 0.00009 -0.00065
N22 -0.00030 -0.00029 0.00026
N23 -0.00178 -0.00054 0.00025
N24 0.32986 0.77267 0.00417
Se1 -0.00032 -0.00052 -0.00047
Se2 0.00083 -0.00029 -0.00007
Se3 0.00063 0.00056 -0.00007
Se4 -0.00008 0.00013 -0.00013
Se5 0.00030 -0.00053 0.00008
Se6 0.00031 0.00010 0.00068
Yb1 0.00012 -0.00092 0.00000
Yb2 -0.00090 0.00082 0.00038
Yb3 0.00018 0.00120 0.00035
Yb4 -0.00069 0.00026 0.00081
Yb5 -0.00069 0.00023 -0.00067
Yb6 -0.00196 -0.00015 0.00039
Yb7 0.00103 0.00111 0.00082
Yb8 0.00006 -0.00021 0.00044
Pb1 0.00006 -0.00053 0.00021
Pb2 -0.00083 -0.00057 0.00030
Pb3 0.00067 0.00080 -0.00042
Pb4 0.00017 -0.00019 -0.00008
Pb5 -0.00033 -0.00007 0.00006
Pb6 0.00034 -0.00006 0.00005

N24 moved by 0.00334 0.01462 0.00003; energy -224045.885718
N1 0.00042 0.00009 -0.00024
N2 0.00074 -0.00009 0.00020
N3 0.00045 0.00043 -0.00083
N4 -0.00009 -0.00051 -0.00187
N5 -0.00057 -0.00011 -0.00007
N6 0.00014 0.00066 0.00005
N7 -0.00042 -0.00066 0.00005
N8 -0.00072 0.00102 -0.00018
N9 0.00014 0.00060 0.00008
N10 -0.00008 -0.00060 0.00025
N11 -0.00048 -0.00011 0.00033
N12 0.00023 -0.00061 0.00017
N13 0.00007 0.00051 -0.00057
N14 0.00097 0.00089 0.00056
N15 0.00118 0.00007 -0.00107
N16 -0.00043 -0.00022 0.00119
N17 -0.00004 0.00027 0.00011
N18 0.00030 0.00055 -0.00022
N19 -0.00042 -0.00079 -0.00023
N20 0.88738 2.16015 0.01197
N21 0.00066 0.00009 -0.00065
N22 -0.00030 -0.00027 0.00026
N23 -0.00084 0.00017 0.00034
N24 -0.88722 -2.16258 -0.01217
Se1 -0.00032 -0.00055 -0.00049
Se2 0.00083 -0.00029 -0.00007
Se3 0.00063 0.00056 -0.00007
Se4 -0.00009 0.00017 -0.00017
Se5 0.00030 -0.00053 0.00008
Se6 0.00031 0.00010 0.00069
Yb1 0.00012 -0.00093 0.00000
Yb2 -0.00090 0.00082 0.00038
Yb3 0.00018 0.00120 0.00035
Yb4 -0.00069 0.00026 0.00082
Yb5 -0.00069 0.00023 -0.00067
Yb6 -0.00196 -0.00015 0.00039
Yb7 0.00103 0.00111 0.00082
Yb8 0.00006 -0.00021 0.00044
Pb1 0.00006 -0.00053 0.00021
Pb2 -0.00083 -0.00058 0.00031
Pb3 0.00063 0.00070 -0.00048
Pb4 0.00017 -0.00019 -0.00007
Pb5 -0.00033 -0.00006 0.00007
Pb6 0.00037 0.00004 -0.00003

N24 moved by -0.00334 -0.01462 -0.00003; energy -224045.886876
N1 0.00154 0.00012 0.00018
N2 0.00180 0.00045 -0.00017
N3 0.00046 0.00043 -0.00082
N4 -0.00008 -0.00052 -0.00186
N5 -0.00185 -0.00024 0.00030
N6 0.00023 0.00073 0.00004
N7 -0.00032 -0.00058 -0.00008
N8 0.00150 0.00113 -0.00020
N9 0.00014 0.00060 0.00009
N10 -0.00007 -0.00058 0.00026
N11 -0.00167 -0.00076 -0.00010
N12 -0.00130 -0.00139 0.00017
N13 0.00120 -0.00039 0.00046
N14 0.00224 -0.00013 -0.00056
N15 0.00118 0.00006 -0.00106
N16 -0.00044 -0.00021 0.00120
N17 -0.00130 -0.00052 0.00035
N18 0.00020 0.00047 -0.00032
N19 -0.00051 -0.00086 -0.00023
N20 -0.78971 -1.94759 -0.01085
N21 0.00066 0.00009 -0.00065
N22 -0.00030 -0.00029 0.00024
N23 -0.00225 -0.00067 0.00008
N24 0.78970 1.94960 0.01076
Se1 -0.00032 -0.00052 -0.00046
Se2 0.00083 -0.00029 -0.00007
Se3 0.00062 0.00056 -0.00007
Se4 -0.00008 0.00013 -0.00011
Se5 0.00030 -0.00053 0.00008
Se6 0.00031 0.00010 0.00068
Yb1 0.00012 -0.00092 -0.00001
Yb2 -0.00090 0.00082 0.00038
Yb3 0.00018 0.00121 0.00035
Yb4 -0.00069 0.00026 0.00081
Yb5 -0.00069 0.00022 -0.00067
Yb6 -0.00196 -0.00015 0.00039
Yb7 0.00103 0.00111 0.00082
Yb8 0.00006 -0.00021 0.00044
Pb1 0.00006 -0.00053 0.00020
Pb2 -0.00082 -0.00057 0.00029
Pb3 0.00067 0.00081 -0.00038
Pb4 0.00017 -0.00019 -0.00008
Pb5 -0.00034 -0.00007 0.00006
Pb6 0.00034 -0.00007 0.00009

N24 moved by 0.00038 0.00169 0.01490; energy -224045.902472
N1 0.00038 0.00041 0.00085
N2 0.00166 -0.00017 0.00078
N3 0.00045 0.00043 -0.00083
N4 -0.00009 -0.00052 -0.00186
N5 -0.00098 -0.00023 0.00018
N6 0.00018 0.00070 0.00004
N7 -0.00042 -0.00069 -0.00005
N8 0.00026 0.00106 -0.00023
N9 0.00014 0.00060 0.00009
N10 -0.00007 -0.00059 0.00026
N11 -0.00118 -0.00031 0.00026
N12 -0.00045 -0.00094 0.00036
N13 0.00037 -0.00077 0.00077
N14 0.00172 0.00136 0.00101
N15 0.00118 0.00007 -0.00106
N16 -0.00044 -0.00021 0.00119
N17 -0.00040 -0.00040 0.00027
N18 0.00029 0.00056 -0.00030
N19 -0.00045 -0.00082 -0.00024
N20 0.09581 0.23432 -0.00176
N21 0.00066 0.00009 -0.00065
N22 -0.00030 -0.00028 0.00025
N23 -0.00165 0.00015 0.00028
N24 -0.09562 -0.23492 -0.00215
Se1 -0.00032 -0.00053 -0.00049
Se2 0.00083 -0.00029 -0.00007
Se3 0.00063 0.00056 -0.00007
Se4 -0.00009 0.00014 -0.00016
Se5 0.00030 -0.00053 0.00008
Se6 0.00031 0.00010 0.00068
Yb1 0.00012 -0.00092 -0.00001
Yb2 -0.00090 0.00081 0.00038
Yb3 0.00018 0.00121 0.00035
Yb4 -0.00069 0.00026 0.00082
Yb5 -0.00069 0.00022 -0.00068
Yb6 -0.00196 -0.00015 0.00039
Yb7 0.00103 0.00111 0.00081
Yb8 0.00006 -0.00021 0.00044
Pb1 0.00006 -0.00053 0.00021
Pb2 -0.00083 -0.00058 0.00030
Pb3 0.00066 0.00076 -0.00047
Pb4 0.00017 -0.00019 -0.00008
Pb5 -0.00033 -0.00007 0.00006
Pb6 0.00036 -0.00002 0.00002

N24 moved by -0.00038 -0.00169 -0.01490; energy -224045.902423
N1 0.00156 -0.00019 -0.00088
N2 0.00085 0.00054 -0.00077
N3 0.00046 0.00043 -0.00083
N4 -0.00009 -0.00052 -0.00186
N5 -0.00143 -0.00013 0.00008
N6 0.00020 0.00070 0.00005
N7 -0.00033 -0.00055 0.00002
N8 0.00053 0.00107 -0.00015
N9 0.00014 0.00060 0.00009
N10 -0.00007 -0.00059 0.00025
N11 -0.00096 -0.00058 -0.00006
N12 -0.00064 -0.00103 -0.00002
N13 0.00089 0.00084 -0.00087
N14 0.00148 -0.00065 -0.00103
N15 0.00118 0.00007 -0.00106
N16 -0.00044 -0.00022 0.00119
N17 -0.00094 0.00015 0.00019
N18 0.00021 0.00046 -0.00024
N19 -0.00047 -0.00083 -0.00022
N20 -0.10539 -0.25866 -0.00589
N21 0.00066 0.00009 -0.00065
N22 -0.00030 -0.00028 0.00025
N23 -0.00143 -0.00064 0.00014
N24 0.10539 0.25882 0.00952
Se1 -0.00032 -0.00053 -0.00046
Se2 0.00083 -0.00029 -0.00007
Se3 0.00063 0.00056 -0.00007
Se4 -0.00008 0.00015 -0.00012
Se5 0.00030 -0.00053 0.00008
Se6 0.00031 0.00010 0.00069
Yb1 0.00012 -0.00093 0.00000
Yb2 -0.00090 0.00082 0.00038
Yb3 0.00018 0.00120 0.00035
Yb4 -0.00069 0.00026 0.00082
Yb5 -0.00069 0.00023 -0.00067
Yb6 -0.00196 -0.00015 0.00039
Yb7 0.00103 0.00111 0.00082
Yb8 0.00006 -0.00021 0.00044
Pb1 0.00006 -0.00053 0.00021
Pb2 -0.00082 -0.00057 0.00031
Pb3 0.00064 0.00075 -0.00039
Pb4 0.00017 -0.00019 -0.00007
Pb5 -0.00034 -0.00007 0.00007
Pb6 0.00036 -0.00001 0.00004

Se1 moved by 0.01500 -0.00003 -0.00002; energy -224045.902354
N1 0.00097 0.00010 -0.00004
N2 0.00092 -0.00015 0.00038
N3 0.00046 0.00042 -0.00081
N4 -0.00070 -0.00050 -0.00301
N5 -0.00120 -0.00018 0.00012
N6 0.00018 0.00069 0.00004
N7 -0.00037 -0.00062 -0.00002
N8 0.00039 0.00107 -0.00019
N9 0.00010 0.00058 0.00007
N10 -0.00064 0.00217 0.00057
N11 -0.00047 -0.00048 0.00068
N12 -0.00055 -0.00099 0.00017
N13 0.00063 0.00006 -0.00007
N14 0.00209 0.00030 -0.00036
N15 0.00118 0.00006 -0.00105
N16 0.00552 -0.00618 -0.00016
N17 -0.00067 -0.00012 0.00022
N18 0.00025 0.00051 -0.00027
N19 -0.00046 -0.00082 -0.00023
N20 0.00022 0.00029 -0.00014
N21 0.00065 0.00005 -0.00084
N22 0.01182 -0.00009 0.00798
N23 -0.00189 -0.00049 -0.00011
N24 -0.00014 -0.00056 0.00000
Se1 -0.04786 0.01235 -0.00558
Se2 0.00107 -0.00016 0.00020
Se3 0.00063 0.00056 -0.00008
Se4 0.01309 -0.00245 0.00035
Se5 0.00042 -0.00042 0.00026
Se6 0.00031 0.00010 0.00067
Yb1 -0.00164 0.00017 -0.00514
Yb2 -0.00093 0.00081 0.00035
Yb3 -0.00022 -0.00061 -0.00180
Yb4 -0.00066 0.00023 0.00082
Yb5 0.00356 -0.00143 0.00564
Yb6 -0.00191 -0.00009 0.00037
Yb7 -0.00034 0.00262 0.00091
Yb8 0.00004 -0.00017 0.00043
Pb1 -0.00020 -0.00053 0.00032
Pb2 -0.00082 -0.00058 0.00031
Pb3 -0.00217 0.00235 0.00013
Pb4 0.00025 -0.00024 0.00017
Pb5 -0.00034 -0.00007 0.00007
Pb6 0.01937 -0.00752 -0.00140

Se1 moved by -0.01500 0.00003 0.00002; energy -224045.902352
N1 0.00098 0.00010 -0.00003
N2 0.00159 0.00049 -0.00034
N3 0.00045 0.00045 -0.00085
N4 0.00052 -0.00055 -0.00060
N5 -0.00120 -0.00018 0.00013
N6 0.00018 0.00069 0.00004
N7 -0.00037 -0.00061 -0.00002
N8 0.00038 0.00105 -0.00019
N9 0.00019 0.00063 0.00010
N10 0.00049 -0.00325 0.00009
N11 -0.00165 -0.00039 -0.00046
N12 -0.00053 -0.00097 0.00017
N13 0.00063 0.00006 -0.00007
N14 0.00110 0.00046 0.00038
N15 0.00119 0.00007 -0.00108
N16 -0.00634 0.00574 0.00258
N17 -0.00067 -0.00012 0.00022
N18 0.00025 0.00050 -0.00027
N19 -0.00046 -0.00082 -0.00023
N20 0.00023 0.00030 -0.00014
N21 0.00067 0.00014 -0.00044
N22 -0.01225 -0.00051 -0.00803
N23 -0.00119 0.00001 0.00055
N24 -0.00015 -0.00056 0.00000
Se1 0.04945 -0.01307 0.00515
Se2 0.00061 -0.00043 -0.00034
Se3 0.00062 0.00055 -0.00006
Se4 -0.01343 0.00242 -0.00075
Se5 0.00019 -0.00064 -0.00011
Se6 0.00031 0.00010 0.00070
Yb1 0.00227 -0.00215 0.00491
Yb2 -0.00086 0.00081 0.00041
Yb3 0.00045 0.00312 0.00245
Yb4 -0.00072 0.00030 0.00081
Yb5 -0.00521 0.00205 -0.00711
Yb6 -0.00202 -0.00021 0.00042
Yb7 0.00246 -0.00051 0.00075
Yb8 0.00009 -0.00025 0.00045
Pb1 0.00032 -0.00054 0.00007
Pb2 -0.00082 -0.00057 0.00029
Pb3 0.00344 -0.00117 -0.00096
Pb4 0.00010 -0.00015 -0.00032
Pb5 -0.00033 -0.00007 0.00005
Pb6 -0.02096 0.00774 0.00165

Se1 moved by 0.00334 0.01462 0.00003; energy -224045.902338
N1 0.00098 0.00010 -0.00003
N2 0.00108 0.00020 -0.00032
N3 0.00044 0.00043 -0.00082
N4 -0.00014 -0.00128 -0.00312
N5 -0.00120 -0.00018 0.00013
N6 0.00018 0.00069 0.00004
N7 -0.00037 -0.00062 -0.00002
N8 0.00037 0.00106 -0.00019
N9 0.00009 0.00057 0.00004
N10 0.00282 0.01107 0.00849
N11 -0.00121 -0.00013 -0.00028
N12 -0.00053 -0.00098 0.00017
N13 0.00063 0.00006 -0.00007
N14 0.00128 0.00069 0.00027
N15 0.00118 0.00007 -0.00105
N16 -0.00497 0.00693 -0.00017
N17 -0.00066 -0.00012 0.00022
N18 0.00025 0.00051 -0.00027
N19 -0.00046 -0.00082 -0.00023
N20 0.00024 0.00031 -0.00013
N21 0.00065 0.00003 -0.00081
N22 0.00236 -0.00141 0.00038
N23 -0.00158 -0.00008 0.00086
N24 -0.00016 -0.00057 0.00000
Se1 0.00157 -0.05128 -0.00443
Se2 0.00091 -0.00001 0.00017
Se3 0.00063 0.00057 -0.00008
Se4 0.00033 0.01310 0.00036
Se5 0.00051 -0.00025 0.00024
Se6 0.00031 0.00010 0.00067
Yb1 -0.00003 0.00374 0.00578
Yb2 -0.00088 0.00077 0.00034
Yb3 -0.00178 0.00125 -0.00175
Yb4 -0.00067 0.00024 0.00081
Yb5 -0.00064 -0.00160 -0.00653
Yb6 -0.00192 -0.00009 0.00036
Yb7 0.00229 -0.00064 0.00095
Yb8 0.00005 -0.00018 0.00044
Pb1 -0.00011 -0.00065 0.00031
Pb2 -0.00082 -0.00058 0.00031
Pb3 -0.00224 0.02230 -0.00182
Pb4 0.00023 -0.00021 0.00008
Pb5 -0.00034 -0.00007 0.00008
Pb6 0.00126 -0.00300 0.00061

Se1 moved by -0.00334 -0.01462 -0.00003; energy -224045.902344
N1 0.00097 0.00010 -0.00004
N2 0.00146 0.00014 0.00034
N3 0.00046 0.00044 -0.00084
N4 -0.00005 0.00023 -0.00048
N5 -0.00120 -0.00018 0.00012
N6 0.00018 0.00069 0.00004
N7 -0.00037 -0.00061 -0.00002
N8 0.00039 0.00107 -0.00019
N9 0.00020 0.00063 0.00014
N10 -0.00297 -0.01207 -0.00852
N11 -0.00093 -0.00074 0.00051
N12 -0.00055 -0.00098 0.00017
N13 0.00063 0.00006 -0.00007
N14 0.00191 0.00007 -0.00023
N15 0.00119 0.00006 -0.00108
N16 0.00409 -0.00730 0.00259
N17 -0.00067 -0.00012 0.00022
N18 0.00025 0.00050 -0.00027
N19 -0.00046 -0.00082 -0.00023
N20 0.00022 0.00029 -0.00014
N21 0.00067 0.00016 -0.00047
N22 -0.00286 0.00083 0.00026
N23 -0.00151 -0.00041 -0.00043
N24 -0.00014 -0.00055 0.00000
Se1 -0.00134 0.05249 0.00400
Se2 0.00076 -0.00058 -0.00031
Se3 0.00062 0.00055 -0.00006
Se4 -0.00084 -0.01290 -0.00076
Se5 0.00009 -0.00081 -0.00007
Se6 0.00031 0.00009 0.00070
Yb1 0.00038 -0.00589 -0.00592
Yb2 -0.00091 0.00086 0.00042
Yb3 0.00220 0.00102 0.00239
Yb4 -0.00072 0.00029 0.00081
Yb5 -0.00080 0.00245 0.00496
Yb6 -0.00200 -0.00021 0.00043
Yb7 -0.00033 0.00294 0.00071
Yb8 0.00008 -0.00024 0.00044
Pb1 0.00023 -0.00042 0.00008
Pb2 -0.00082 -0.00057 0.00029
Pb3 0.00322 -0.02328 0.00113
Pb4 0.00011 -0.00018 -0.00023
Pb5 -0.00033 -0.00007 0.00005
Pb6 -0.00088 0.00301 -0.00051

Se1 moved by 0.00038 0.00169 0.01490; energy -224045.902228
N1 0.00098 0.00010 -0.00004
N2 0.00150 -0.00015 0.00059
N3 0.00043 0.00045 -0.00014
N4 -0.00166 -0.00180 0.00769
N5 -0.00121 -0.00018 0.00012
N6 0.00018 0.00061 0.00006
N7 -0.00035 -0.00052 0.00000
N8 0.00039 0.00109 -0.00020
N9 0.00011 0.00057 0.00074
N10 0.00166 0.00542 -0.00386
N11 -0.00042 -0.00113 0.00135
N12 -0.00055 -0.00102 0.00017
N13 0.00063 0.00006 -0.00007
N14 0.00086 0.00107 0.00117
N15 0.00119 0.00007 -0.00035
N16 -0.00198 -0.00003 0.00395
N17 -0.00067 -0.00012 0.00022
N18 0.00023 0.00040 -0.00025
N19 -0.00046 -0.00073 -0.00021
N20 0.00024 0.00033 -0.00015
N21 0.00053 0.00014 0.00069
N22 0.00465 -0.00010 -0.00471
N23 -0.00155 0.00027 0.00098
N24 -0.00015 -0.00058 -0.00002
Se1 -0.00568 -0.00946 -0.06393
Se2 0.00097 -0.00015 0.00002
Se3 0.00062 0.00055 0.00028
Se4 -0.00058 0.00128 -0.00521
Se5 0.00030 -0.00060 0.00023
Se6 0.00033 0.00011 0.00103
Yb1 -0.00227 0.00082 0.02284
Yb2 -0.00076 0.00091 -0.00024
Yb3 -0.00018 0.00107 0.00035
Yb4 -0.00076 0.00036 0.00028
Yb5 0.00074 -0.00380 0.02160
Yb6 -0.00206 -0.00028 -0.00028
Yb7 0.00108 0.00082 0.00215
Yb8 0.00015 -0.00028 -0.00009
Pb1 0.00004 -0.00087 -0.00153
Pb2 -0.00083 -0.00057 -0.00030
Pb3 0.00215 0.00492 0.00772
Pb4 0.00008 -0.00008 -0.00075
Pb5 -0.00033 -0.00008 -0.00054
Pb6 0.00239 0.00116 0.00862

Se1 moved by -0.00038 -0.00169 -0.01490; energy -224045.902237
N1 0.00098 0.00010 -0.00003
N2 0.00104 0.00047 -0.00053
N3 0.00046 0.00043 -0.00152
N4 0.00155 0.00082 -0.01157
N5 -0.00121 -0.00018 0.00013
N6 0.00019 0.00078 0.00002
N7 -0.00039 -0.00072 -0.00003
N8 0.00038 0.00104 -0.00018
N9 0.00018 0.00063 -0.00057
N10 -0.00182 -0.00668 0.00433
N11 -0.00170 0.00023 -0.00108
N12 -0.00053 -0.00095 0.00018
N13 0.00063 0.00006 -0.00007
N14 0.00231 -0.00027 -0.00109
N15 0.00120 0.00005 -0.00177
N16 0.00116 -0.00040 -0.00164
N17 -0.00067 -0.00012 0.00023
N18 0.00027 0.00061 -0.00029
N19 -0.00046 -0.00091 -0.00025
N20 0.00022 0.00027 -0.00013
N21 0.00080 0.00005 -0.00199
N22 -0.00527 -0.00044 0.00520
N23 -0.00153 -0.00073 -0.00051
N24 -0.00015 -0.00054 0.00001
Se1 0.00472 0.00833 0.06458
Se2 0.00071 -0.00044 -0.00015
Se3 0.00064 0.00057 -0.00041
Se4 0.00038 -0.00101 0.00493
Se5 0.00029 -0.00047 -0.00005
Se6 0.00029 0.00008 0.00034
Yb1 0.00312 -0.00328 -0.02376
Yb2 -0.00107 0.00069 0.00099
Yb3 0.00058 0.00137 0.00034
Yb4 -0.00061 0.00018 0.00132
Yb5 -0.00251 0.00488 -0.02362
Yb6 -0.00187 -0.00003 0.00107
Yb7 0.00095 0.00137 -0.00052
Yb8 -0.00001 -0.00012 0.00094
Pb1 0.00008 -0.00019 0.00193
Pb2 -0.00081 -0.00058 0.00090
Pb3 -0.00083 -0.00337 -0.00850
Pb4 0.00027 -0.00031 0.00062
Pb5 -0.00033 -0.00005 0.00067
Pb6 -0.00165 -0.00119 -0.00850

Se2 moved by 0.01500 -0.00003 -0.00002; energy -224045.902409
N1 0.00098 0.00010 -0.00004
N2 0.00126 0.00017 0.00002
N3 0.00359 -0.00303 -0.00056
N4 -0.00226 -0.00157 -0.00233
N5 -0.00120 -0.00018 0.00013
N6 0.00018 0.00068 0.00004
N7 -0.00037 -0.00063 -0.00001
N8 0.00038 0.00106 -0.00019
N9 -0.00004 -0.00138 -0.00218
N10 -0.00039 -0.00056 -0.00027
N11 -0.00106 -0.00044 0.00011
N12 -0.00054 -0.00098 0.00017
N13 0.00063 0.00006 -0.00007
N14 0.00158 0.00038 0.00001
N15 0.00096 0.00017 -0.00086
N16 0.00042 -0.00128 0.00315
N17 -0.00067 -0.00012 0.00022
N18 0.00025 0.00051 -0.00027
N19 -0.00046 -0.00081 -0.00023
N20 0.00023 0.00030 -0.00014
N21 -0.00163 -0.00145 -0.00065
N22 0.00300 -0.00453 0.00005
N23 -0.00153 -0.00024 0.00022
N24 -0.00015 -0.00056 0.00000
Se1 -0.00010 -0.00051 -0.00027
Se2 -0.04227 0.00138 -0.00143
Se3 0.00076 0.00074 0.00000
Se4 -0.00004 0.00026 -0.00014
Se5 0.01460 -0.00173 0.00012
Se6 0.00054 0.00009 0.00042
Yb1 0.00041 -0.00125 -0.00026
Yb2 -0.00094 0.00296 -0.00137
Yb3 -0.00249 0.00333 0.00000
Yb4 -0.00140 0.00090 0.00119
Yb5 -0.00128 0.00056 -0.00073
Yb6 -0.00306 0.00180 0.00115
Yb7 0.00067 0.00274 0.00379
Yb8 -0.00004 -0.00042 0.00063
Pb1 -0.00107 0.00809 0.00030
Pb2 -0.00083 -0.00064 0.00015
Pb3 0.00049 0.00078 -0.00041
Pb4 0.03295 -0.00459 0.00030
Pb5 -0.00048 -0.00005 0.00006
Pb6 0.00035 -0.00006 0.00015

Se2 moved by -0.01500 0.00003 0.00002; energy -224045.902391
N1 0.00098 0.00010 -0.00004
N2 0.00126 0.00017 0.00001
N3 -0.00270 0.00390 -0.00108
N4 0.00212 0.00052 -0.00144
N5 -0.00120 -0.00018 0.00013
N6 0.00019 0.00070 0.00005
N7 -0.00037 -0.00061 -0.00002
N8 0.00038 0.00106 -0.00019
N9 0.00039 0.00265 0.00202
N10 0.00025 -0.00061 0.00071
N11 -0.00107 -0.00043 0.00011
N12 -0.00054 -0.00098 0.00017
N13 0.00063 0.00006 -0.00007
N14 0.00160 0.00038 0.00002
N15 0.00141 -0.00004 -0.00121
N16 -0.00125 0.00092 -0.00061
N17 -0.00067 -0.00012 0.00022
N18 0.00025 0.00050 -0.00027
N19 -0.00046 -0.00083 -0.00023
N20 0.00023 0.00030 -0.00014
N21 0.00300 0.00163 -0.00057
N22 -0.00363 0.00399 0.00045
N23 -0.00154 -0.00024 0.00021
N24 -0.00015 -0.00056 0.00000
Se1 -0.00055 -0.00056 -0.00067
Se2 0.04251 -0.00212 0.00143
Se3 0.00048 0.00037 -0.00016
Se4 -0.00013 0.00003 -0.00013
Se5 -0.01372 0.00084 0.00008
Se6 0.00008 0.00010 0.00094
Yb1 -0.00012 -0.00062 0.00027
Yb2 -0.00067 -0.00138 0.00212
Yb3 0.00263 -0.00087 0.00076
Yb4 -0.00004 -0.00030 0.00046
Yb5 -0.00014 -0.00008 -0.00062
Yb6 -0.00113 -0.00211 -0.00044
Yb7 0.00158 -0.00063 -0.00215
Yb8 0.00024 -0.00007 0.00025
Pb1 0.00117 -0.00902 0.00007
Pb2 -0.00081 -0.00051 0.00046
Pb3 0.00081 0.00073 -0.00045
Pb4 -0.03150 0.00402 -0.00048
Pb5 -0.00019 -0.00009 0.00008
Pb6 0.00037 0.00003 -0.00009

Se2 moved by 0.00334 0.01462 0.00003; energy -224045.902379
N1 0.00098 0.00010 -0.00004
N2 0.00125 0.00017 0.00002
N3 -0.00301 0.00467 -0.00026
N4 -0.00187 -0.00035 0.00143
N5 -0.00120 -0.00018 0.00013
N6 0.00018 0.00068 0.00004
N7 -0.00037 -0.00061 -0.00002
N8 0.00038 0.00106 -0.00019
N9 -0.00141 -0.00111 0.00065
N10 0.00007 -0.00085 -0.00005
N11 -0.00106 -0.00044 0.00010
N12 -0.00054 -0.00098 0.00017
N13 0.00063 0.00006 -0.00007
N14 0.00159 0.00038 0.00001
N15 0.00118 -0.00018 -0.00046
N16 -0.00249 -0.00200 0.00094
N17 -0.00067 -0.00012 0.00022
N18 0.00025 0.00050 -0.00027
N19 -0.00046 -0.00081 -0.00023
N20 0.00023 0.00030 -0.00014
N21 0.00002 0.00129 -0.00316
N22 -0.00293 0.00363 -0.00032
N23 -0.00154 -0.00024 0.00021
N24 -0.00015 -0.00056 0.00000
Se1 -0.00014 -0.00028 -0.00039
Se2 -0.00723 -0.04481 0.00049
Se3 0.00077 0.00085 -0.00016
Se4 0.00006 0.00050 0.00000
Se5 0.00210 0.01357 -0.00006
Se6 0.00040 0.00023 0.00065
Yb1 -0.00047 -0.00084 -0.00019
Yb2 0.00007 -0.00281 0.00115
Yb3 0.00300 0.00138 0.00126
Yb4 -0.00028 -0.00051 0.00100
Yb5 -0.00006 -0.00076 -0.00111
Yb6 0.00007 -0.00032 -0.00188
Yb7 0.00189 -0.00091 -0.00041
Yb8 -0.00045 0.00020 0.00072
Pb1 0.00295 0.03392 0.00026
Pb2 -0.00084 -0.00063 0.00020
Pb3 0.00057 0.00058 -0.00049
Pb4 0.00857 -0.00343 0.00003
Pb5 -0.00041 -0.00023 0.00004
Pb6 0.00033 -0.00009 0.00012

Se2 moved by -0.00334 -0.01462 -0.00003; energy -224045.902391
N1 0.00098 0.00010 -0.00004
N2 0.00127 0.00017 0.00001
N3 0.00394 -0.00383 -0.00139
N4 0.00178 -0.00069 -0.00483
N5 -0.00120 -0.00018 0.00013
N6 0.00019 0.00070 0.00005
N7 -0.00037 -0.00063 -0.00002
N8 0.00038 0.00106 -0.00019
N9 0.00169 0.00234 -0.00044
N10 -0.00021 -0.00033 0.00050
N11 -0.00107 -0.00043 0.00011
N12 -0.00054 -0.00098 0.00017
N13 0.00063 0.00006 -0.00007
N14 0.00159 0.00038 0.00001
N15 0.00119 0.00032 -0.00160
N16 0.00163 0.00161 0.00137
N17 -0.00067 -0.00012 0.00022
N18 0.00025 0.00051 -0.00027
N19 -0.00046 -0.00082 -0.00023
N20 0.00023 0.00030 -0.00014
N21 0.00137 -0.00110 0.00171
N22 0.00234 -0.00420 0.00081
N23 -0.00153 -0.00024 0.00022
N24 -0.00015 -0.00056 0.00000
Se1 -0.00051 -0.00079 -0.00055
Se2 0.00839 0.04262 -0.00077
Se3 0.00048 0.00027 0.00001
Se4 -0.00023 -0.00021 -0.00027
Se5 -0.00129 -0.01441 0.00020
Se6 0.00022 -0.00005 0.00072
Yb1 0.00065 -0.00091 0.00017
Yb2 -0.00186 0.00421 -0.00048
Yb3 -0.00265 0.00121 -0.00055
Yb4 -0.00108 0.00100 0.00064
Yb5 -0.00128 0.00115 -0.00026
Yb6 -0.00406 0.00022 0.00264
Yb7 0.00010 0.00287 0.00213
Yb8 0.00055 -0.00056 0.00015
Pb1 -0.00268 -0.03357 0.00020
Pb2 -0.00080 -0.00052 0.00040
Pb3 0.00073 0.00093 -0.00038
Pb4 -0.00812 0.00301 -0.00013
Pb5 -0.00027 0.00009 0.00008
Pb6 0.00039 0.00006 -0.00006

Se2 moved by 0.00038 0.00169 0.01490; energy -224045.902352
N1 0.00098 0.00010 -0.00004
N2 0.00140 0.00017 0.00000
N3 -0.00019 0.00053 0.00165
N4 0.00021 0.00271 -0.00689
N5 -0.00121 -0.00018 0.00012
N6 0.00017 0.00056 0.00003
N7 -0.00034 -0.00048 -0.00003
N8 0.00039 0.00107 -0.00019
N9 -0.00245 0.00076 -0.00549
N10 0.00004 -0.00065 0.00641
N11 -0.00120 -0.00043 0.00013
N12 -0.00054 -0.00099 0.00017
N13 0.00063 0.00006 -0.00007
N14 0.00173 0.00037 0.00004
N15 0.00108 0.00021 0.00505
N16 0.00180 -0.00019 -0.00247
N17 -0.00067 -0.00012 0.00022
N18 0.00023 0.00037 -0.00025
N19 -0.00045 -0.00068 -0.00020
N20 0.00023 0.00031 -0.00014
N21 0.00009 -0.00234 -0.00444
N22 0.00011 -0.00044 0.00264
N23 -0.00167 -0.00023 0.00021
N24 -0.00015 -0.00057 0.00000
Se1 -0.00003 -0.00031 -0.00037
Se2 -0.00162 -0.00430 -0.04858
Se3 0.00082 0.00068 0.00003
Se4 -0.00032 0.00005 0.00004
Se5 0.00052 0.00086 -0.00744
Se6 0.00000 -0.00009 0.00085
Yb1 0.00014 -0.00105 -0.00040
Yb2 0.00324 -0.00439 0.00748
Yb3 0.00443 -0.00396 0.00678
Yb4 -0.00045 0.00056 0.00068
Yb5 -0.00106 0.00017 -0.00079
Yb6 -0.00493 0.00501 0.00815
Yb7 -0.00281 0.00447 0.00995
Yb8 0.00018 -0.00037 0.00017
Pb1 0.00047 0.00330 0.01590
Pb2 -0.00076 -0.00061 -0.00087
Pb3 0.00073 0.00055 -0.00163
Pb4 0.00134 -0.00056 0.01578
Pb5 -0.00045 0.00009 -0.00112
Pb6 0.00030 0.00004 -0.00112

Se2 moved by -0.00038 -0.00169 -0.01490; energy -224045.902354
N1 0.00098 0.00010 -0.00004
N2 0.00112 0.00018 0.00003
N3 0.00111 0.00034 -0.00337
N4 -0.00034 -0.00362 0.00319
N5 -0.00121 -0.00018 0.00013
N6 0.00020 0.00082 0.00005
N7 -0.00040 -0.00075 0.00000
N8 0.00038 0.00106 -0.00019
N9 0.00282 0.00047 0.00569
N10 -0.00018 -0.00055 -0.00578
N11 -0.00092 -0.00044 0.00009
N12 -0.00054 -0.00099 0.00017
N13 0.00063 0.00006 -0.00007
N14 0.00146 0.00040 -0.00001
N15 0.00129 -0.00008 -0.00730
N16 -0.00258 -0.00021 0.00483
N17 -0.00067 -0.00012 0.00022
N18 0.00027 0.00064 -0.00029
N19 -0.00048 -0.00095 -0.00026
N20 0.00023 0.00030 -0.00014
N21 0.00126 0.00255 0.00316
N22 -0.00072 -0.00009 -0.00208
N23 -0.00140 -0.00026 0.00022
N24 -0.00015 -0.00056 0.00000
Se1 -0.00061 -0.00076 -0.00059
Se2 0.00315 0.00364 0.04845
Se3 0.00042 0.00043 -0.00016
Se4 0.00014 0.00025 -0.00033
Se5 0.00008 -0.00192 0.00762
Se6 0.00063 0.00029 0.00053
Yb1 0.00009 -0.00080 0.00043
Yb2 -0.00494 0.00575 -0.00721
Yb3 -0.00426 0.00653 -0.00563
Yb4 -0.00094 -0.00003 0.00091
Yb5 -0.00033 0.00027 -0.00051
Yb6 0.00080 -0.00512 -0.00784
Yb7 0.00501 -0.00252 -0.00784
Yb8 -0.00005 -0.00005 0.00067
Pb1 -0.00032 -0.00436 -0.01550
Pb2 -0.00089 -0.00054 0.00148
Pb3 0.00057 0.00095 0.00076
Pb4 -0.00098 0.00022 -0.01593
Pb5 -0.00022 -0.00023 0.00125
Pb6 0.00042 -0.00007 0.00117

Se3 moved by 0.01500 -0.00003 -0.00002; energy -224045.902352
N1 0.00098 0.00011 -0.00004
N2 0.00126 0.00017 0.00001
N3 -0.00003 0.00304 -0.00062
N4 -0.00013 -0.00054 -0.00188
N5 -0.00121 -0.00018 0.00012
N6 0.00033 0.00062 0.00067
N7 -0.00038 -0.00081 -0.00036
N8 0.00038 0.00106 -0.00019
N9 -0.00049 0.00061 -0.00117
N10 -0.00007 -0.00060 0.00027
N11 -0.00106 -0.00044 0.00011
N12 -0.00054 -0.00098 0.00017
N13 0.00061 0.00005 -0.00006
N14 0.00159 0.00038 0.00001
N15 0.01319 0.00029 0.00729
N16 -0.00046 -0.00027 0.00099
N17 -0.00065 -0.00011 0.00023
N18 0.00052 0.00030 -0.00068
N19 -0.00023 -0.00119 0.00002
N20 0.00023 0.00030 -0.00014
N21 0.00645 -0.00584 -0.00206
N22 -0.00030 -0.00029 0.00026
N23 -0.00153 -0.00024 0.00021
N24 -0.00015 -0.00056 0.00000
Se1 -0.00031 -0.00053 -0.00048
Se2 0.00097 -0.00018 0.00012
Se3 -0.04979 0.01309 -0.00534
Se4 -0.00008 0.00015 -0.00015
Se5 0.00049 -0.00038 0.00032
Se6 0.01366 -0.00220 0.00127
Yb1 0.00010 -0.00089 0.00000
Yb2 -0.00229 0.00258 0.00031
Yb3 0.00024 0.00126 0.00032
Yb4 0.00378 -0.00161 0.00717
Yb5 -0.00066 0.00019 -0.00066
Yb6 -0.00223 -0.00207 -0.00174
Yb7 0.00099 0.00111 0.00080
Yb8 -0.00212 0.00099 -0.00460
Pb1 0.00013 -0.00057 0.00047
Pb2 -0.00362 0.00150 0.00084
Pb3 0.00065 0.00075 -0.00042
Pb4 -0.00008 -0.00019 0.00007
Pb5 0.02148 -0.00782 -0.00152
Pb6 0.00036 -0.00001 0.00004

Se3 moved by -0.01500 0.00003 0.00002; energy -224045.902344
N1 0.00097 0.00009 -0.00003
N2 0.00126 0.00017 0.00002
N3 0.00094 -0.00229 -0.00118
N4 -0.00004 -0.00049 -0.00184
N5 -0.00120 -0.00017 0.00013
N6 0.00004 0.00078 -0.00058
N7 -0.00036 -0.00043 0.00033
N8 0.00038 0.00106 -0.00019
N9 0.00080 0.00060 0.00123
N10 -0.00008 -0.00058 0.00024
N11 -0.00107 -0.00044 0.00011
N12 -0.00054 -0.00098 0.00017
N13 0.00064 0.00007 -0.00007
N14 0.00159 0.00038 0.00001
N15 -0.01099 -0.00012 -0.00888
N16 -0.00041 -0.00016 0.00138
N17 -0.00068 -0.00013 0.00022
N18 -0.00002 0.00072 0.00013
N19 -0.00070 -0.00046 -0.00049
N20 0.00023 0.00030 -0.00014
N21 -0.00518 0.00604 0.00072
N22 -0.00030 -0.00027 0.00024
N23 -0.00154 -0.00024 0.00022
N24 -0.00015 -0.00056 0.00000
Se1 -0.00033 -0.00054 -0.00046
Se2 0.00069 -0.00041 -0.00024
Se3 0.04877 -0.01232 0.00470
Se4 -0.00008 0.00015 -0.00013
Se5 0.00010 -0.00068 -0.00015
Se6 -0.01286 0.00272 0.00022
Yb1 0.00014 -0.00096 0.00000
Yb2 0.00042 -0.00084 0.00042
Yb3 0.00012 0.00115 0.00036
Yb4 -0.00490 0.00197 -0.00542
Yb5 -0.00071 0.00025 -0.00067
Yb6 -0.00156 0.00167 0.00257
Yb7 0.00106 0.00110 0.00082
Yb8 0.00186 -0.00127 0.00571
Pb1 -0.00001 -0.00050 -0.00006
Pb2 0.00201 -0.00231 -0.00027
Pb3 0.00065 0.00076 -0.00044
Pb4 0.00042 -0.00019 -0.00020
Pb5 -0.01978 0.00742 0.00147
Pb6 0.00036 -0.00002 0.00002

Se3 moved by 0.00334 0.01462 0.00003; energy -224045.902344
N1 0.00096 0.00009 -0.00003
N2 0.00126 0.00017 0.00001
N3 0.00341 0.01191 0.00818
N4 -0.00015 -0.00054 -0.00191
N5 -0.00119 -0.00017 0.00013
N6 -0.00014 0.00042 -0.00029
N7 -0.00076 -0.00088 0.00034
N8 0.00038 0.00106 -0.00019
N9 0.00006 -0.00019 -0.00129
N10 -0.00008 -0.00059 0.00026
N11 -0.00106 -0.00044 0.00011
N12 -0.00054 -0.00098 0.00017
N13 0.00063 0.00007 -0.00007
N14 0.00159 0.00038 0.00001
N15 0.00370 -0.00105 -0.00107
N16 -0.00046 -0.00028 0.00101
N17 -0.00067 -0.00013 0.00023
N18 0.00033 0.00110 0.00031
N19 -0.00042 -0.00033 -0.00058
N20 0.00023 0.00030 -0.00014
N21 -0.00390 0.00713 -0.00203
N22 -0.00031 -0.00028 0.00027
N23 -0.00153 -0.00024 0.00021
N24 -0.00015 -0.00056 0.00000
Se1 -0.00031 -0.00053 -0.00049
Se2 0.00104 -0.00002 0.00007
Se3 0.00150 -0.05251 -0.00451
Se4 -0.00008 0.00015 -0.00015
Se5 0.00036 -0.00025 0.00033
Se6 0.00107 0.01314 0.00135
Yb1 0.00010 -0.00090 -0.00001
Yb2 0.00058 -0.00103 0.00027
Yb3 0.00022 0.00127 0.00031
Yb4 -0.00055 -0.00211 -0.00485
Yb5 -0.00067 0.00020 -0.00067
Yb6 -0.00399 0.00004 -0.00172
Yb7 0.00104 0.00106 0.00078
Yb8 -0.00029 0.00476 0.00632
Pb1 0.00013 -0.00054 0.00038
Pb2 -0.00336 0.02401 -0.00133
Pb3 0.00065 0.00075 -0.00042
Pb4 0.00001 -0.00031 0.00006
Pb5 0.00094 -0.00308 0.00058
Pb6 0.00036 -0.00001 0.00004

Se3 moved by -0.00334 -0.01462 -0.00003; energy -224045.902336
N1 0.00099 0.00011 -0.00004
N2 0.00126 0.00017 0.00002
N3 -0.00250 -0.01122 -0.00930
N4 -0.00003 -0.00049 -0.00181
N5 -0.00122 -0.00018 0.00012
N6 0.00051 0.00096 0.00037
N7 0.00003 -0.00035 -0.00038
N8 0.00038 0.00106 -0.00019
N9 0.00025 0.00140 0.00135
N10 -0.00006 -0.00059 0.00025
N11 -0.00107 -0.00044 0.00011
N12 -0.00054 -0.00098 0.00017
N13 0.00063 0.00006 -0.00007
N14 0.00159 0.00038 0.00001
N15 -0.00143 0.00120 -0.00120
N16 -0.00041 -0.00015 0.00135
N17 -0.00066 -0.00011 0.00022
N18 0.00017 -0.00009 -0.00085
N19 -0.00050 -0.00131 0.00013
N20 0.00023 0.00030 -0.00014
N21 0.00524 -0.00701 0.00070
N22 -0.00029 -0.00028 0.00024
N23 -0.00154 -0.00024 0.00022
N24 -0.00015 -0.00056 0.00000
Se1 -0.00033 -0.00054 -0.00046
Se2 0.00062 -0.00057 -0.00020
Se3 -0.00113 0.05132 0.00385
Se4 -0.00008 0.00015 -0.00013
Se5 0.00023 -0.00081 -0.00016
Se6 -0.00011 -0.01285 0.00014
Yb1 0.00013 -0.00095 0.00000
Yb2 -0.00229 0.00256 0.00046
Yb3 0.00014 0.00114 0.00038
Yb4 -0.00078 0.00224 0.00672
Yb5 -0.00071 0.00025 -0.00067
Yb6 0.00001 -0.00019 0.00255
Yb7 0.00101 0.00115 0.00084
Yb8 0.00029 -0.00488 -0.00531
Pb1 -0.00001 -0.00052 0.00004
Pb2 0.00203 -0.02264 0.00176
Pb3 0.00065 0.00076 -0.00044
Pb4 0.00033 -0.00007 -0.00019
Pb5 -0.00128 0.00290 -0.00049
Pb6 0.00036 -0.00002 0.00002

Se3 moved by 0.00038 0.00169 0.01490; energy -224045.902228
N1 0.00095 0.00009 -0.00004
N2 0.00136 0.00017 0.00003
N3 0.00217 0.00657 -0.00479
N4 -0.00013 -0.00055 -0.00123
N5 -0.00118 -0.00017 0.00012
N6 0.00059 0.00055 0.00064
N7 -0.00067 -0.00035 0.00062
N8 0.00039 0.00107 -0.00019
N9 -0.00152 -0.00071 0.00991
N10 -0.00008 -0.00058 0.00095
N11 -0.00117 -0.00043 0.00013
N12 -0.00054 -0.00099 0.00017
N13 0.00062 0.00007 -0.00008
N14 0.00168 0.00037 0.00003
N15 0.00621 0.00021 -0.00603
N16 -0.00054 -0.00016 0.00252
N17 -0.00065 -0.00012 0.00021
N18 -0.00028 0.00138 0.00105
N19 -0.00001 -0.00155 0.00079
N20 0.00023 0.00030 -0.00014
N21 -0.00083 0.00035 0.00213
N22 -0.00031 -0.00027 0.00096
N23 -0.00162 -0.00023 0.00023
N24 -0.00015 -0.00056 0.00000
Se1 -0.00033 -0.00054 -0.00013
Se2 0.00086 -0.00036 0.00008
Se3 -0.00407 -0.00834 -0.06516
Se4 -0.00007 0.00016 0.00019
Se5 0.00045 -0.00038 0.00023
Se6 -0.00009 0.00121 -0.00434
Yb1 0.00020 -0.00101 -0.00051
Yb2 -0.00087 0.00044 0.00165
Yb3 0.00008 0.00109 -0.00033
Yb4 0.00092 -0.00439 0.02363
Yb5 -0.00077 0.00032 -0.00118
Yb6 -0.00242 -0.00027 0.00030
Yb7 0.00119 0.00121 0.00017
Yb8 -0.00310 0.00215 0.02436
Pb1 -0.00002 -0.00043 -0.00050
Pb2 0.00066 0.00348 0.00848
Pb3 0.00064 0.00076 -0.00103
Pb4 0.00014 -0.00054 -0.00182
Pb5 0.00168 0.00107 0.00846
Pb6 0.00036 -0.00003 -0.00057

Se3 moved by -0.00038 -0.00169 -0.01490; energy -224045.902236
N1 0.00101 0.00011 -0.00003
N2 0.00116 0.00018 0.00000
N3 -0.00124 -0.00562 0.00317
N4 -0.00005 -0.00049 -0.00245
N5 -0.00124 -0.00018 0.00013
N6 -0.00024 0.00085 -0.00058
N7 -0.00006 -0.00092 -0.00069
N8 0.00038 0.00107 -0.00019
N9 0.00172 0.00184 -0.00952
N10 -0.00005 -0.00060 -0.00044
N11 -0.00096 -0.00044 0.00009
N12 -0.00054 -0.00099 0.00017
N13 0.00065 0.00006 -0.00005
N14 0.00151 0.00040 0.00000
N15 -0.00382 -0.00008 0.00393
N16 -0.00031 -0.00025 -0.00020
N17 -0.00070 -0.00012 0.00023
N18 0.00081 -0.00039 -0.00165
N19 -0.00094 -0.00007 -0.00129
N20 0.00023 0.00030 -0.00014
N21 0.00209 -0.00018 -0.00341
N22 -0.00030 -0.00028 -0.00045
N23 -0.00145 -0.00026 0.00020
N24 -0.00015 -0.00056 0.00000
Se1 -0.00031 -0.00052 -0.00082
Se2 0.00081 -0.00023 -0.00023
Se3 0.00566 0.00952 0.06345
Se4 -0.00010 0.00013 -0.00047
Se5 0.00015 -0.00067 -0.00006
Se6 0.00076 -0.00100 0.00568
Yb1 0.00002 -0.00083 0.00053
Yb2 -0.00093 0.00117 -0.00089
Yb3 0.00031 0.00134 0.00102
Yb4 -0.00190 0.00429 -0.02134
Yb5 -0.00061 0.00011 -0.00014
Yb6 -0.00154 -0.00006 0.00048
Yb7 0.00085 0.00099 0.00145
Yb8 0.00261 -0.00194 -0.02256
Pb1 0.00013 -0.00063 0.00091
Pb2 -0.00232 -0.00468 -0.00797
Pb3 0.00066 0.00075 0.00017
Pb4 0.00020 0.00015 0.00169
Pb5 -0.00237 -0.00120 -0.00840
Pb6 0.00036 0.00000 0.00063

Se4 moved by 0.01500 -0.00003 -0.00002; energy -224045.902351
N1 0.00098 0.00010 -0.00003
N2 0.00197 0.00013 -0.00058
N3 0.00045 0.00043 -0.00085
N4 0.00501 -0.00589 -0.00065
N5 -0.00120 -0.00018 0.00013
N6 0.00018 0.00069 0.00004
N7 -0.00037 -0.00062 -0.00002
N8 0.00037 0.00105 -0.00019
N9 0.00013 0.00053 0.00037
N10 0.01052 -0.00015 -0.00884
N11 -0.00146 -0.00082 -0.00035
N12 -0.00053 -0.00097 0.00017
N13 0.00063 0.00006 -0.00007
N14 0.00119 0.00008 0.00040
N15 0.00119 0.00005 -0.00109
N16 -0.00169 -0.00048 0.00317
N17 -0.00066 -0.00012 0.00022
N18 0.00025 0.00050 -0.00027
N19 -0.00046 -0.00082 -0.00023
N20 0.00023 0.00030 -0.00014
N21 0.00063 0.00007 -0.00066
N22 -0.00091 0.00166 0.00009
N23 -0.00099 -0.00033 0.00060
N24 -0.00016 -0.00056 0.00000
Se1 0.01302 -0.00282 -0.00112
Se2 0.00087 -0.00015 -0.00032
Se3 0.00063 0.00056 -0.00006
Se4 -0.04927 0.01024 0.00671
Se5 0.00050 -0.00048 -0.00021
Se6 0.00032 0.00010 0.00069
Yb1 -0.00292 0.00140 0.00278
Yb2 -0.00092 0.00083 0.00041
Yb3 0.00073 -0.00033 0.00254
Yb4 -0.00065 0.00022 0.00080
Yb5 0.00391 -0.00045 -0.00565
Yb6 -0.00191 -0.00011 0.00043
Yb7 -0.00065 0.00282 0.00101
Yb8 0.00004 -0.00017 0.00045
Pb1 0.00018 -0.00063 -0.00012
Pb2 -0.00083 -0.00058 0.00030
Pb3 0.02413 -0.00722 0.00096
Pb4 0.00005 -0.00011 -0.00036
Pb5 -0.00034 -0.00007 0.00006
Pb6 -0.00221 0.00227 -0.00057

Se4 moved by -0.01500 0.00003 0.00002; energy -224045.902366
N1 0.00097 0.00010 -0.00004
N2 0.00054 0.00021 0.00062
N3 0.00046 0.00044 -0.00081
N4 -0.00523 0.00487 -0.00304
N5 -0.00120 -0.00018 0.00012
N6 0.00018 0.00069 0.00004
N7 -0.00037 -0.00062 -0.00002
N8 0.00040 0.00108 -0.00019
N9 0.00016 0.00067 -0.00017
N10 -0.01083 -0.00098 0.00880
N11 -0.00066 -0.00004 0.00058
N12 -0.00055 -0.00100 0.00017
N13 0.00063 0.00006 -0.00007
N14 0.00200 0.00068 -0.00037
N15 0.00118 0.00008 -0.00104
N16 0.00084 0.00008 -0.00065
N17 -0.00067 -0.00012 0.00022
N18 0.00025 0.00051 -0.00027
N19 -0.00046 -0.00082 -0.00023
N20 0.00022 0.00030 -0.00014
N21 0.00070 0.00011 -0.00064
N22 0.00031 -0.00233 0.00058
N23 -0.00209 -0.00016 -0.00017
N24 -0.00014 -0.00055 0.00000
Se1 -0.01350 0.00207 0.00005
Se2 0.00079 -0.00043 0.00017
Se3 0.00063 0.00056 -0.00008
Se4 0.04655 -0.01030 -0.00656
Se5 0.00009 -0.00058 0.00037
Se6 0.00031 0.00009 0.00068
Yb1 0.00276 -0.00314 -0.00298
Yb2 -0.00088 0.00080 0.00035
Yb3 -0.00024 0.00265 -0.00190
Yb4 -0.00072 0.00030 0.00082
Yb5 -0.00504 0.00074 0.00421
Yb6 -0.00201 -0.00019 0.00036
Yb7 0.00263 -0.00050 0.00066
Yb8 0.00008 -0.00025 0.00043
Pb1 -0.00005 -0.00044 0.00053
Pb2 -0.00082 -0.00058 0.00031
Pb3 -0.02019 0.00847 -0.00165
Pb4 0.00029 -0.00027 0.00019
Pb5 -0.00034 -0.00006 0.00007
Pb6 0.00297 -0.00193 0.00066

Se4 moved by 0.00334 0.01462 0.00003; energy -224045.902339
N1 0.00097 0.00010 -0.00004
N2 0.00117 0.00048 0.00049
N3 0.00044 0.00045 -0.00085
N4 -0.00412 0.00563 -0.00046
N5 -0.00120 -0.00018 0.00012
N6 0.00018 0.00069 0.00004
N7 -0.00037 -0.00061 -0.00002
N8 0.00040 0.00107 -0.00019
N9 0.00015 0.00051 0.00035
N10 0.00177 -0.00158 0.00025
N11 -0.00134 -0.00043 0.00044
N12 -0.00055 -0.00099 0.00017
N13 0.00063 0.00006 -0.00007
N14 0.00159 0.00061 -0.00071
N15 0.00118 0.00006 -0.00108
N16 -0.00090 -0.00154 0.00327
N17 -0.00067 -0.00012 0.00023
N18 0.00025 0.00050 -0.00027
N19 -0.00046 -0.00082 -0.00023
N20 0.00021 0.00028 -0.00014
N21 0.00061 0.00007 -0.00064
N22 0.00255 0.00984 -0.00933
N23 -0.00194 0.00008 -0.00009
N24 -0.00013 -0.00054 -0.00001
Se1 0.00044 0.01251 -0.00103
Se2 0.00096 0.00007 -0.00027
Se3 0.00063 0.00056 -0.00006
Se4 -0.00128 -0.05205 0.00507
Se5 0.00033 -0.00039 -0.00018
Se6 0.00032 0.00010 0.00070
Yb1 0.00087 0.00393 -0.00438
Yb2 -0.00087 0.00076 0.00042
Yb3 -0.00132 0.00214 0.00248
Yb4 -0.00066 0.00023 0.00080
Yb5 0.00031 -0.00312 0.00279
Yb6 -0.00191 -0.00010 0.00043
Yb7 0.00236 -0.00102 0.00101
Yb8 0.00004 -0.00017 0.00045
Pb1 0.00008 -0.00050 -0.00004
Pb2 -0.00083 -0.00058 0.00029
Pb3 0.00224 -0.00214 -0.00108
Pb4 0.00006 -0.00015 -0.00034
Pb5 -0.00034 -0.00007 0.00005
Pb6 -0.00188 0.02640 0.00162

Se4 moved by -0.00334 -0.01462 -0.00003; energy -224045.902349
N1 0.00098 0.00010 -0.00003
N2 0.00137 -0.00014 -0.00044
N3 0.00047 0.00042 -0.00081
N4 0.00396 -0.00673 -0.00323
N5 -0.00120 -0.00018 0.00013
N6 0.00018 0.00069 0.00004
N7 -0.00037 -0.00062 -0.00002
N8 0.00037 0.00106 -0.00019
N9 0.00014 0.00069 -0.00015
N10 -0.00202 0.00043 0.00042
N11 -0.00080 -0.00044 -0.00023
N12 -0.00052 -0.00098 0.00017
N13 0.00063 0.00006 -0.00007
N14 0.00161 0.00016 0.00074
N15 0.00119 0.00007 -0.00106
N16 0.00005 0.00112 -0.00075
N17 -0.00066 -0.00012 0.00022
N18 0.00025 0.00051 -0.00027
N19 -0.00046 -0.00082 -0.00023
N20 0.00024 0.00032 -0.00013
N21 0.00072 0.00011 -0.00066
N22 -0.00315 -0.01059 0.00931
N23 -0.00114 -0.00057 0.00054
N24 -0.00016 -0.00058 0.00001
Se1 -0.00076 -0.01349 -0.00003
Se2 0.00071 -0.00065 0.00013
Se3 0.00063 0.00056 -0.00009
Se4 0.00017 0.04977 -0.00492
Se5 0.00026 -0.00067 0.00035
Se6 0.00031 0.00009 0.00068
Yb1 -0.00073 -0.00549 0.00427
Yb2 -0.00093 0.00086 0.00034
Yb3 0.00162 0.00042 -0.00184
Yb4 -0.00072 0.00030 0.00082
Yb5 -0.00166 0.00318 -0.00434
Yb6 -0.00201 -0.00020 0.00036
Yb7 -0.00023 0.00313 0.00065
Yb8 0.00008 -0.00024 0.00043
Pb1 0.00004 -0.00057 0.00045
Pb2 -0.00082 -0.00058 0.00031
Pb3 -0.00058 0.00360 0.00024
Pb4 0.00028 -0.00024 0.00017
Pb5 -0.00034 -0.00006 0.00007
Pb6 0.00298 -0.02362 -0.00137

Se4 moved by 0.00038 0.00169 0.01490; energy -224045.902283
N1 0.00098 0.00010 -0.00004
N2 0.00058 0.00096 0.00142
N3 0.00044 0.00045 -0.00016
N4 0.00034 0.00085 0.00108
N5 -0.00121 -0.00018 0.00012
N6 0.00018 0.00061 0.00006
N7 -0.00035 -0.00052 0.00000
N8 0.00040 0.00110 -0.00019
N9 0.00025 0.00051 0.00157
N10 -0.00521 -0.00105 -0.00416
N11 -0.00143 -0.00013 0.00077
N12 -0.00055 -0.00102 0.00016
N13 0.00064 0.00006 -0.00007
N14 0.00158 -0.00014 0.00067
N15 0.00120 0.00005 -0.00038
N16 0.00183 0.00134 0.01299
N17 -0.00067 -0.00012 0.00022
N18 0.00023 0.00041 -0.00025
N19 -0.00046 -0.00073 -0.00021
N20 0.00023 0.00032 -0.00015
N21 0.00067 0.00013 -0.00007
N22 -0.00163 -0.00441 -0.00535
N23 -0.00084 -0.00087 0.00130
N24 -0.00016 -0.00059 -0.00002
Se1 0.00024 0.00140 -0.00568
Se2 0.00092 -0.00019 0.00009
Se3 0.00061 0.00054 0.00027
Se4 0.00642 -0.00182 -0.05817
Se5 0.00012 -0.00051 0.00019
Se6 0.00033 0.00010 0.00102
Yb1 0.00089 -0.00003 0.01798
Yb2 -0.00098 0.00072 -0.00018
Yb3 0.00023 0.00147 0.00115
Yb4 -0.00060 0.00015 0.00030
Yb5 -0.00067 0.00136 0.01898
Yb6 -0.00189 -0.00008 -0.00018
Yb7 0.00095 0.00064 0.00262
Yb8 -0.00002 -0.00012 -0.00005
Pb1 0.00021 -0.00061 -0.00071
Pb2 -0.00083 -0.00056 -0.00028
Pb3 -0.00100 -0.00117 0.00765
Pb4 0.00005 0.00006 -0.00198
Pb5 -0.00033 -0.00007 -0.00052
Pb6 -0.00173 0.00162 0.00816

Se4 moved by -0.00038 -0.00169 -0.01490; energy -224045.902278
N1 0.00098 0.00010 -0.00003
N2 0.00193 -0.00058 -0.00133
N3 0.00045 0.00042 -0.00151
N4 -0.00044 -0.00185 -0.00483
N5 -0.00121 -0.00018 0.00013
N6 0.00019 0.00077 0.00003
N7 -0.00039 -0.00072 -0.00003
N8 0.00037 0.00104 -0.00018
N9 0.00004 0.00070 -0.00141
N10 0.00500 -0.00017 0.00464
N11 -0.00073 -0.00073 -0.00052
N12 -0.00053 -0.00096 0.00018
N13 0.00063 0.00006 -0.00007
N14 0.00162 0.00088 -0.00061
N15 0.00118 0.00007 -0.00174
N16 -0.00264 -0.00171 -0.01090
N17 -0.00067 -0.00012 0.00023
N18 0.00027 0.00060 -0.00029
N19 -0.00046 -0.00090 -0.00025
N20 0.00023 0.00029 -0.00012
N21 0.00066 0.00006 -0.00121
N22 0.00095 0.00375 0.00583
N23 -0.00221 0.00036 -0.00083
N24 -0.00014 -0.00054 0.00001
Se1 -0.00082 -0.00242 0.00461
Se2 0.00076 -0.00040 -0.00022
Se3 0.00064 0.00057 -0.00040
Se4 -0.00646 0.00244 0.05958
Se5 0.00049 -0.00055 -0.00002
Se6 0.00030 0.00009 0.00035
Yb1 -0.00112 -0.00140 -0.01864
Yb2 -0.00083 0.00089 0.00094
Yb3 0.00015 0.00096 -0.00051
Yb4 -0.00078 0.00039 0.00130
Yb5 -0.00032 -0.00160 -0.02120
Yb6 -0.00205 -0.00023 0.00097
Yb7 0.00103 0.00151 -0.00100
Yb8 0.00016 -0.00030 0.00091
Pb1 -0.00009 -0.00046 0.00112
Pb2 -0.00082 -0.00059 0.00088
Pb3 0.00225 0.00267 -0.00840
Pb4 0.00030 -0.00046 0.00186
Pb5 -0.00034 -0.00006 0.00065
Pb6 0.00244 -0.00164 -0.00801

Se5 moved by 0.01500 -0.00003 -0.00002; energy -224045.902402
N1 0.00098 0.00010 -0.00004
N2 0.00125 0.00016 0.00002
N3 0.00012 0.00053 -0.00138
N4 0.00016 -0.00246 -0.00428
N5 -0.00120 -0.00018 0.00013
N6 0.00019 0.00070 0.00004
N7 -0.00037 -0.00062 -0.00002
N8 0.00038 0.00106 -0.00019
N9 -0.00183 -0.00052 -0.00043
N10 0.00302 -0.00399 0.00058
N11 -0.00106 -0.00044 0.00011
N12 -0.00054 -0.00098 0.00017
N13 0.00063 0.00006 -0.00007
N14 0.00160 0.00038 0.00001
N15 0.00440 -0.00406 -0.00128
N16 -0.00257 -0.00173 0.00127
N17 -0.00067 -0.00012 0.00022
N18 0.00025 0.00051 -0.00027
N19 -0.00046 -0.00083 -0.00022
N20 0.00023 0.00030 -0.00014
N21 0.00183 -0.00092 0.00139
N22 -0.00053 -0.00014 0.00051
N23 -0.00154 -0.00024 0.00022
N24 -0.00015 -0.00056 0.00000
Se1 -0.00020 -0.00035 -0.00041
Se2 0.01486 -0.00190 -0.00004
Se3 0.00083 0.00058 0.00013
Se4 0.00013 0.00014 -0.00040
Se5 -0.04214 0.00125 -0.00099
Se6 0.00034 0.00021 0.00069
Yb1 0.00000 -0.00123 0.00026
Yb2 -0.00113 0.00236 0.00312
Yb3 -0.00108 0.00320 0.00094
Yb4 -0.00127 0.00060 0.00067
Yb5 -0.00139 0.00090 -0.00025
Yb6 -0.00473 0.00197 0.00022
Yb7 0.00124 0.00318 -0.00082
Yb8 0.00031 -0.00062 0.00013
Pb1 0.03170 -0.00472 0.00045
Pb2 -0.00097 -0.00055 0.00031
Pb3 0.00064 0.00070 -0.00058
Pb4 -0.00120 0.00842 0.00000
Pb5 -0.00034 -0.00011 0.00018
Pb6 0.00022 0.00000 0.00003

Se5 moved by -0.01500 0.00003 0.00002; energy -224045.902386
N1 0.00098 0.00010 -0.00004
N2 0.00127 0.00018 0.00001
N3 0.00079 0.00033 -0.00021
N4 -0.00039 0.00133 0.00089
N5 -0.00120 -0.00018 0.00013
N6 0.00018 0.00068 0.00005
N7 -0.00037 -0.00062 -0.00001
N8 0.00038 0.00106 -0.00019
N9 0.00210 0.00173 0.00065
N10 -0.00315 0.00280 -0.00008
N11 -0.00107 -0.00044 0.00011
N12 -0.00054 -0.00098 0.00017
N13 0.00063 0.00006 -0.00007
N14 0.00159 0.00038 0.00001
N15 -0.00200 0.00417 -0.00085
N16 0.00165 0.00130 0.00104
N17 -0.00067 -0.00012 0.00022
N18 0.00025 0.00050 -0.00027
N19 -0.00046 -0.00080 -0.00023
N20 0.00023 0.00030 -0.00014
N21 -0.00054 0.00104 -0.00286
N22 -0.00008 -0.00043 -0.00006
N23 -0.00153 -0.00024 0.00021
N24 -0.00015 -0.00056 0.00000
Se1 -0.00043 -0.00071 -0.00052
Se2 -0.01346 0.00115 -0.00012
Se3 0.00043 0.00054 -0.00028
Se4 -0.00028 0.00016 0.00013
Se5 0.04420 -0.00219 0.00101
Se6 0.00029 -0.00002 0.00068
Yb1 0.00016 -0.00055 -0.00027
Yb2 -0.00087 -0.00062 -0.00240
Yb3 0.00170 -0.00078 -0.00018
Yb4 -0.00007 -0.00011 0.00097
Yb5 0.00006 -0.00051 -0.00111
Yb6 0.00101 -0.00230 0.00050
Yb7 0.00063 -0.00091 0.00247
Yb8 -0.00025 0.00024 0.00074
Pb1 -0.03275 0.00384 0.00000
Pb2 -0.00068 -0.00060 0.00029
Pb3 0.00065 0.00081 -0.00028
Pb4 0.00156 -0.00893 -0.00011
Pb5 -0.00033 -0.00003 -0.00005
Pb6 0.00050 -0.00003 0.00003

Se5 moved by 0.00334 0.01462 0.00003; energy -224045.902378
N1 0.00098 0.00010 -0.00004
N2 0.00127 0.00017 0.00002
N3 0.00055 0.00013 -0.00101
N4 -0.00165 -0.00242 -0.00140
N5 -0.00120 -0.00018 0.00013
N6 0.00018 0.00069 0.00004
N7 -0.00038 -0.00062 -0.00002
N8 0.00038 0.00106 -0.00019
N9 -0.00181 0.00041 0.00320
N10 -0.00354 0.00367 0.00081
N11 -0.00108 -0.00044 0.00010
N12 -0.00054 -0.00098 0.00017
N13 0.00063 0.00006 -0.00007
N14 0.00160 0.00038 0.00001
N15 -0.00145 0.00402 -0.00165
N16 -0.00123 0.00077 -0.00119
N17 -0.00067 -0.00012 0.00022
N18 0.00025 0.00051 -0.00027
N19 -0.00046 -0.00082 -0.00023
N20 0.00023 0.00030 -0.00014
N21 -0.00142 -0.00186 -0.00085
N22 -0.00035 -0.00060 0.00071
N23 -0.00154 -0.00024 0.00022
N24 -0.00015 -0.00056 0.00000
Se1 -0.00018 -0.00023 -0.00057
Se2 0.00267 0.01353 -0.00027
Se3 0.00082 0.00081 0.00002
Se4 0.00001 0.00028 -0.00018
Se5 -0.00744 -0.04401 0.00081
Se6 0.00045 0.00046 0.00083
Yb1 -0.00031 -0.00060 0.00031
Yb2 -0.00027 -0.00072 -0.00162
Yb3 0.00234 0.00073 -0.00148
Yb4 -0.00008 -0.00062 0.00038
Yb5 -0.00032 -0.00042 -0.00050
Yb6 0.00100 -0.00026 0.00096
Yb7 0.00180 -0.00192 0.00240
Yb8 -0.00047 -0.00020 0.00025
Pb1 0.00848 -0.00356 0.00025
Pb2 -0.00089 -0.00076 0.00024
Pb3 0.00063 0.00070 -0.00054
Pb4 0.00321 0.03373 -0.00009
Pb5 -0.00037 -0.00015 0.00017
Pb6 0.00030 -0.00018 0.00001

Se5 moved by -0.00334 -0.01462 -0.00003; energy -224045.902382
N1 0.00098 0.00010 -0.00004
N2 0.00125 0.00017 0.00001
N3 0.00035 0.00073 -0.00059
N4 0.00148 0.00135 -0.00236
N5 -0.00120 -0.00018 0.00013
N6 0.00019 0.00070 0.00005
N7 -0.00036 -0.00061 -0.00002
N8 0.00038 0.00106 -0.00019
N9 0.00200 0.00077 -0.00334
N10 0.00338 -0.00481 -0.00030
N11 -0.00105 -0.00044 0.00011
N12 -0.00054 -0.00098 0.00017
N13 0.00063 0.00006 -0.00007
N14 0.00159 0.00038 0.00001
N15 0.00381 -0.00388 -0.00047
N16 0.00029 -0.00122 0.00372
N17 -0.00067 -0.00012 0.00022
N18 0.00025 0.00050 -0.00027
N19 -0.00046 -0.00082 -0.00023
N20 0.00023 0.00030 -0.00014
N21 0.00273 0.00200 -0.00037
N22 -0.00026 0.00003 -0.00028
N23 -0.00153 -0.00024 0.00021
N24 -0.00015 -0.00056 0.00000
Se1 -0.00046 -0.00083 -0.00038
Se2 -0.00118 -0.01434 0.00016
Se3 0.00044 0.00031 -0.00016
Se4 -0.00017 0.00002 -0.00010
Se5 0.00858 0.04470 -0.00050
Se6 0.00017 -0.00027 0.00053
Yb1 0.00056 -0.00131 -0.00029
Yb2 -0.00146 0.00259 0.00228
Yb3 -0.00192 0.00148 0.00219
Yb4 -0.00133 0.00121 0.00127
Yb5 -0.00108 0.00092 -0.00085
Yb6 -0.00490 -0.00022 -0.00019
Yb7 0.00024 0.00435 -0.00067
Yb8 0.00064 -0.00031 0.00063
Pb1 -0.00848 0.00254 0.00012
Pb2 -0.00075 -0.00040 0.00036
Pb3 0.00067 0.00081 -0.00032
Pb4 -0.00304 -0.03564 -0.00011
Pb5 -0.00030 0.00001 -0.00004
Pb6 0.00042 0.00015 0.00006

Se5 moved by 0.00038 0.00169 0.01490; energy -224045.902355
N1 0.00098 0.00010 -0.00004
N2 0.00140 0.00017 0.00003
N3 0.00056 0.00039 0.00522
N4 -0.00353 -0.00062 -0.00733
N5 -0.00121 -0.00018 0.00012
N6 0.00017 0.00056 0.00007
N7 -0.00035 -0.00049 0.00000
N8 0.00039 0.00107 -0.00019
N9 0.00059 0.00352 -0.00499
N10 -0.00069 -0.00031 0.00277
N11 -0.00120 -0.00043 0.00010
N12 -0.00054 -0.00099 0.00017
N13 0.00063 0.00006 -0.00007
N14 0.00173 0.00037 0.00000
N15 0.00162 -0.00043 0.00128
N16 -0.00115 -0.00255 -0.00263
N17 -0.00067 -0.00012 0.00022
N18 0.00023 0.00038 -0.00028
N19 -0.00045 -0.00069 -0.00024
N20 0.00023 0.00031 -0.00014
N21 0.00336 0.00034 -0.00423
N22 -0.00037 -0.00026 0.00657
N23 -0.00167 -0.00023 0.00024
N24 -0.00015 -0.00057 0.00000
Se1 -0.00011 -0.00039 -0.00038
Se2 0.00106 0.00119 -0.00764
Se3 0.00088 0.00080 0.00007
Se4 -0.00036 -0.00006 0.00002
Se5 -0.00159 -0.00461 -0.04821
Se6 0.00009 -0.00002 0.00088
Yb1 0.00034 -0.00107 -0.00038
Yb2 -0.00480 0.00408 0.00957
Yb3 -0.00287 0.00652 0.00782
Yb4 -0.00101 0.00022 0.00077
Yb5 -0.00049 0.00052 -0.00069
Yb6 0.00266 -0.00568 0.00569
Yb7 0.00476 -0.00335 0.00901
Yb8 0.00003 -0.00036 -0.00015
Pb1 0.00113 -0.00100 0.01605
Pb2 -0.00079 -0.00079 -0.00091
Pb3 0.00069 0.00072 -0.00161
Pb4 0.00051 0.00377 0.01565
Pb5 -0.00037 0.00000 -0.00108
Pb6 0.00028 0.00017 -0.00118

Se5 moved by -0.00038 -0.00169 -0.01490; energy -224045.902354
N1 0.00098 0.00010 -0.00004
N2 0.00112 0.00018 0.00000
N3 0.00034 0.00050 -0.00700
N4 0.00326 -0.00045 0.00360
N5 -0.00121 -0.00018 0.00013
N6 0.00020 0.00082 0.00001
N7 -0.00039 -0.00075 -0.00004
N8 0.00038 0.00107 -0.00019
N9 -0.00035 -0.00246 0.00515
N10 0.00053 -0.00087 -0.00219
N11 -0.00093 -0.00044 0.00012
N12 -0.00054 -0.00099 0.00017
N13 0.00064 0.00006 -0.00007
N14 0.00146 0.00040 0.00002
N15 0.00077 0.00054 -0.00346
N16 0.00027 0.00211 0.00499
N17 -0.00067 -0.00012 0.00022
N18 0.00027 0.00064 -0.00026
N19 -0.00048 -0.00095 -0.00022
N20 0.00023 0.00030 -0.00014
N21 -0.00212 -0.00018 0.00292
N22 -0.00024 -0.00029 -0.00593
N23 -0.00140 -0.00026 0.00019
N24 -0.00015 -0.00056 0.00000
Se1 -0.00052 -0.00068 -0.00058
Se2 0.00061 -0.00178 0.00749
Se3 0.00037 0.00032 -0.00020
Se4 0.00019 0.00035 -0.00032
Se5 0.00240 0.00354 0.04840
Se6 0.00054 0.00022 0.00050
Yb1 -0.00011 -0.00078 0.00041
Yb2 0.00281 -0.00219 -0.00934
Yb3 0.00343 -0.00428 -0.00670
Yb4 -0.00036 0.00032 0.00082
Yb5 -0.00088 -0.00007 -0.00061
Yb6 -0.00642 0.00524 -0.00532
Yb7 -0.00285 0.00584 -0.00687
Yb8 0.00010 -0.00005 0.00100
Pb1 -0.00103 -0.00011 -0.01563
Pb2 -0.00086 -0.00036 0.00152
Pb3 0.00061 0.00079 0.00074
Pb4 -0.00019 -0.00416 -0.01578
Pb5 -0.00030 -0.00013 0.00121
Pb6 0.00044 -0.00020 0.00123

Se6 moved by 0.01500 -0.00003 -0.00002; energy -224045.902370
N1 0.00096 0.00009 -0.00003
N2 0.00126 0.00017 0.00002
N3 0.01126 0.00077 -0.00924
N4 -0.00008 -0.00058 -0.00159
N5 -0.00120 -0.00016 0.00013
N6 0.00040 0.00023 -0.00028
N7 -0.00007 -0.00079 0.00044
N8 0.00038 0.00106 -0.00019
N9 0.00531 -0.00479 0.00128
N10 -0.00008 -0.00059 0.00024
N11 -0.00107 -0.00044 0.00011
N12 -0.00054 -0.00098 0.00017
N13 0.00065 0.00007 -0.00008
N14 0.00159 0.00038 0.00001
N15 0.00055 0.00216 -0.00141
N16 -0.00047 -0.00024 0.00119
N17 -0.00069 -0.00013 0.00022
N18 0.00019 0.00024 0.00007
N19 -0.00024 -0.00087 -0.00096
N20 0.00023 0.00030 -0.00014
N21 -0.00055 -0.00018 0.00119
N22 -0.00030 -0.00030 0.00023
N23 -0.00154 -0.00024 0.00022
N24 -0.00015 -0.00056 0.00000
Se1 -0.00032 -0.00053 -0.00046
Se2 0.00107 -0.00026 -0.00039
Se3 0.01380 -0.00205 -0.00054
Se4 -0.00008 0.00016 -0.00013
Se5 0.00033 -0.00039 -0.00015
Se6 -0.04627 0.01075 0.00723
Yb1 0.00009 -0.00088 0.00000
Yb2 -0.00248 0.00232 0.00037
Yb3 0.00023 0.00126 0.00038
Yb4 0.00372 -0.00022 -0.00415
Yb5 -0.00065 0.00018 -0.00068
Yb6 -0.00155 -0.00156 0.00257
Yb7 0.00101 0.00112 0.00085
Yb8 -0.00248 0.00199 0.00340
Pb1 -0.00007 -0.00045 -0.00006
Pb2 0.01946 -0.00819 0.00150
Pb3 0.00065 0.00076 -0.00044
Pb4 0.00028 -0.00030 -0.00038
Pb5 -0.00297 0.00177 -0.00058
Pb6 0.00036 -0.00002 0.00002

Se6 moved by -0.01500 0.00003 0.00002; energy -224045.902348
N1 0.00099 0.00011 -0.00004
N2 0.00126 0.00017 0.00001
N3 -0.01018 0.00005 0.00813
N4 -0.00009 -0.00046 -0.00215
N5 -0.00121 -0.00019 0.00012
N6 -0.00002 0.00116 0.00035
N7 -0.00066 -0.00045 -0.00049
N8 0.00038 0.00106 -0.00019
N9 -0.00497 0.00598 -0.00114
N10 -0.00007 -0.00059 0.00028
N11 -0.00106 -0.00044 0.00011
N12 -0.00054 -0.00098 0.00017
N13 0.00061 0.00005 -0.00006
N14 0.00159 0.00038 0.00001
N15 0.00182 -0.00192 -0.00089
N16 -0.00040 -0.00019 0.00119
N17 -0.00065 -0.00011 0.00023
N18 0.00032 0.00078 -0.00060
N19 -0.00069 -0.00078 0.00050
N20 0.00023 0.00030 -0.00014
N21 0.00186 0.00034 -0.00263
N22 -0.00030 -0.00026 0.00028
N23 -0.00153 -0.00024 0.00021
N24 -0.00015 -0.00056 0.00000
Se1 -0.00032 -0.00053 -0.00049
Se2 0.00061 -0.00033 0.00025
Se3 -0.01272 0.00285 0.00052
Se4 -0.00009 0.00014 -0.00015
Se5 0.00028 -0.00067 0.00033
Se6 0.04942 -0.01020 -0.00629
Yb1 0.00015 -0.00097 -0.00001
Yb2 0.00075 -0.00079 0.00035
Yb3 0.00013 0.00115 0.00030
Yb4 -0.00536 0.00091 0.00589
Yb5 -0.00073 0.00027 -0.00066
Yb6 -0.00251 0.00136 -0.00174
Yb7 0.00105 0.00110 0.00077
Yb8 0.00299 -0.00251 -0.00232
Pb1 0.00020 -0.00063 0.00050
Pb2 -0.02373 0.00730 -0.00108
Pb3 0.00065 0.00075 -0.00042
Pb4 0.00006 -0.00008 0.00024
Pb5 0.00226 -0.00227 0.00068
Pb6 0.00036 -0.00001 0.00004

Se6 moved by 0.00334 0.01462 0.00003; energy -224045.902359
N1 0.00099 0.00010 -0.00004
N2 0.00126 0.00017 0.00002
N3 0.00246 -0.00067 -0.00098
N4 -0.00007 -0.00060 -0.00163
N5 -0.00122 -0.00018 0.00012
N6 0.00023 0.00124 0.00043
N7 -0.00026 0.00009 -0.00062
N8 0.00038 0.00106 -0.00019
N9 -0.00391 0.00690 0.00143
N10 -0.00009 -0.00058 0.00023
N11 -0.00107 -0.00044 0.00011
N12 -0.00054 -0.00098 0.00017
N13 0.00062 0.00005 -0.00007
N14 0.00159 0.00038 0.00001
N15 0.00395 0.01025 -0.01002
N16 -0.00048 -0.00023 0.00119
N17 -0.00066 -0.00011 0.00022
N18 -0.00021 0.00022 -0.00073
N19 -0.00084 -0.00115 0.00015
N20 0.00023 0.00030 -0.00014
N21 0.00018 -0.00124 0.00128
N22 -0.00031 -0.00028 0.00024
N23 -0.00154 -0.00024 0.00022
N24 -0.00015 -0.00056 0.00000
Se1 -0.00032 -0.00053 -0.00046
Se2 0.00089 -0.00014 -0.00033
Se3 0.00104 0.01351 -0.00053
Se4 -0.00008 0.00016 -0.00013
Se5 0.00042 -0.00016 -0.00012
Se6 0.00027 -0.04883 0.00573
Yb1 0.00010 -0.00089 0.00001
Yb2 0.00025 -0.00119 0.00038
Yb3 0.00023 0.00125 0.00038
Yb4 0.00032 -0.00262 0.00441
Yb5 -0.00066 0.00019 -0.00067
Yb6 -0.00340 0.00067 0.00254
Yb7 0.00106 0.00106 0.00086
Yb8 0.00102 0.00437 -0.00386
Pb1 -0.00006 -0.00049 -0.00002
Pb2 0.00025 -0.00339 -0.00036
Pb3 0.00065 0.00076 -0.00044
Pb4 0.00018 -0.00016 -0.00030
Pb5 -0.00309 0.02300 0.00143
Pb6 0.00036 -0.00002 0.00002

Se6 moved by -0.00334 -0.01462 -0.00003; energy -224045.902341
N1 0.00096 0.00010 -0.00003
N2 0.00126 0.00017 0.00001
N3 -0.00145 0.00152 -0.00084
N4 -0.00011 -0.00043 -0.00212
N5 -0.00119 -0.00017 0.00013
N6 0.00015 0.00016 -0.00034
N7 -0.00048 -0.00131 0.00059
N8 0.00038 0.00106 -0.00019
N9 0.00419 -0.00564 -0.00129
N10 -0.00006 -0.00060 0.00028
N11 -0.00106 -0.00044 0.00011
N12 -0.00054 -0.00098 0.00017
N13 0.00063 0.00007 -0.00007
N14 0.00159 0.00038 0.00001
N15 -0.00158 -0.00994 0.00842
N16 -0.00039 -0.00020 0.00119
N17 -0.00067 -0.00013 0.00022
N18 0.00070 0.00078 0.00018
N19 -0.00008 -0.00049 -0.00061
N20 0.00023 0.00030 -0.00014
N21 0.00112 0.00141 -0.00272
N22 -0.00029 -0.00028 0.00027
N23 -0.00153 -0.00024 0.00021
N24 -0.00015 -0.00056 0.00000
Se1 -0.00032 -0.00053 -0.00049
Se2 0.00079 -0.00044 0.00020
Se3 -0.00011 -0.01249 0.00051
Se4 -0.00009 0.00014 -0.00015
Se5 0.00018 -0.00090 0.00030
Se6 0.00129 0.05157 -0.00479
Yb1 0.00014 -0.00096 -0.00002
Yb2 -0.00213 0.00291 0.00033
Yb3 0.00013 0.00115 0.00030
Yb4 -0.00171 0.00355 -0.00258
Yb5 -0.00073 0.00026 -0.00067
Yb6 -0.00046 -0.00112 -0.00171
Yb7 0.00100 0.00115 0.00076
Yb8 -0.00079 -0.00508 0.00484
Pb1 0.00019 -0.00059 0.00046
Pb2 -0.00225 0.00228 0.00093
Pb3 0.00065 0.00075 -0.00043
Pb4 0.00016 -0.00023 0.00016
Pb5 0.00204 -0.02590 -0.00149
Pb6 0.00036 -0.00001 0.00004

Se6 moved by 0.00038 0.00169 0.01490; energy -224045.902289
N1 0.00095 0.00010 -0.00004
N2 0.00136 0.00017 0.00003
N3 -0.00464 -0.00003 -0.00526
N4 0.00007 -0.00060 -0.00037
N5 -0.00118 -0.00017 0.00012
N6 -0.00025 0.00162 0.00117
N7 0.00022 -0.00133 0.00120
N8 0.00039 0.00107 -0.00019
N9 0.00067 0.00212 0.00303
N10 -0.00007 -0.00058 0.00093
N11 -0.00117 -0.00043 0.00013
N12 -0.00054 -0.00099 0.00017
N13 0.00061 0.00006 -0.00008
N14 0.00168 0.00037 0.00003
N15 -0.00014 -0.00401 -0.00665
N16 -0.00043 -0.00018 0.00178
N17 -0.00065 -0.00012 0.00021
N18 0.00040 0.00009 0.00025
N19 -0.00104 -0.00079 0.00054
N20 0.00023 0.00030 -0.00014
N21 0.00300 0.00174 0.01136
N22 -0.00030 -0.00028 0.00092
N23 -0.00162 -0.00023 0.00023
N24 -0.00015 -0.00056 0.00000
Se1 -0.00033 -0.00055 -0.00014
Se2 0.00066 -0.00028 -0.00001
Se3 0.00108 0.00248 -0.00528
Se4 -0.00007 0.00016 0.00020
Se5 0.00039 -0.00043 0.00023
Se6 0.00684 -0.00186 -0.05882
Yb1 0.00003 -0.00084 -0.00047
Yb2 -0.00108 0.00033 0.00219
Yb3 0.00025 0.00129 -0.00024
Yb4 -0.00112 0.00206 0.02131
Yb5 -0.00061 0.00011 -0.00116
Yb6 -0.00193 0.00004 0.00130
Yb7 0.00096 0.00101 0.00028
Yb8 0.00124 0.00003 0.01910
Pb1 -0.00011 -0.00026 -0.00171
Pb2 -0.00254 -0.00245 0.00814
Pb3 0.00064 0.00077 -0.00101
Pb4 0.00034 -0.00027 -0.00095
Pb5 -0.00247 0.00143 0.00821
Pb6 0.00037 -0.00002 -0.00055

Se6 moved by -0.00038 -0.00169 -0.01490; energy -224045.902275
N1 0.00101 0.00010 -0.00003
N2 0.00116 0.00018 0.00000
N3 0.00557 0.00092 0.00361
N4 -0.00024 -0.00044 -0.00332
N5 -0.00124 -0.00018 0.00013
N6 0.00065 -0.00027 -0.00114
N7 -0.00099 0.00011 -0.00129
N8 0.00038 0.00107 -0.00019
N9 -0.00039 -0.00089 -0.00283
N10 -0.00007 -0.00060 -0.00042
N11 -0.00096 -0.00044 0.00009
N12 -0.00054 -0.00099 0.00017
N13 0.00066 0.00007 -0.00005
N14 0.00151 0.00040 0.00000
N15 0.00255 0.00422 0.00454
N16 -0.00043 -0.00024 0.00056
N17 -0.00069 -0.00012 0.00024
N18 0.00010 0.00095 -0.00082
N19 0.00014 -0.00086 -0.00104
N20 0.00023 0.00031 -0.00014
N21 -0.00163 -0.00154 -0.01240
N22 -0.00031 -0.00027 -0.00041
N23 -0.00145 -0.00026 0.00020
N24 -0.00015 -0.00057 0.00000
Se1 -0.00030 -0.00052 -0.00082
Se2 0.00101 -0.00030 -0.00013
Se3 0.00010 -0.00142 0.00519
Se4 -0.00010 0.00014 -0.00048
Se5 0.00020 -0.00063 -0.00007
Se6 -0.00633 0.00174 0.05860
Yb1 0.00020 -0.00100 0.00050
Yb2 -0.00072 0.00130 -0.00143
Yb3 0.00013 0.00114 0.00092
Yb4 -0.00068 -0.00084 -0.01881
Yb5 -0.00077 0.00033 -0.00015
Yb6 -0.00201 -0.00036 -0.00045
Yb7 0.00108 0.00119 0.00133
Yb8 -0.00067 -0.00090 -0.01757
Pb1 0.00022 -0.00081 0.00210
Pb2 0.00095 0.00131 -0.00765
Pb3 0.00065 0.00074 0.00015
Pb4 0.00000 -0.00011 0.00083
Pb5 0.00181 -0.00158 -0.00817
Pb6 0.00035 -0.00001 0.00061

Yb1 moved by 0.01500 -0.00003 -0.00002; energy -224045.901247
N1 0.00098 0.00010 -0.00004
N2 0.00127 0.00015 -0.00022
N3 0.00049 0.00037 -0.00081
N4 0.01789 -0.00733 0.00407
N5 -0.00121 -0.00018 0.00013
N6 0.00019 0.00070 0.00004
N7 -0.00038 -0.00063 -0.00002
N8 0.00038 0.00107 -0.00019
N9 0.00030 0.00002 0.00501
N10 0.00885 -0.00399 0.00164
N11 -0.00104 -0.00045 0.00035
N12 -0.00054 -0.00099 0.00017
N13 0.00064 0.00006 -0.00007
N14 0.00153 0.00052 0.00021
N15 0.00118 -0.00004 -0.00125
N16 0.02397 -0.01304 -0.01047
N17 -0.00067 -0.00012 0.00022
N18 0.00025 0.00052 -0.00027
N19 -0.00046 -0.00083 -0.00023
N20 0.00023 0.00030 -0.00013
N21 0.00094 -0.00029 -0.00478
N22 0.01275 -0.00065 -0.00178
N23 -0.00162 -0.00012 -0.00003
N24 -0.00015 -0.00056 0.00000
Se1 -0.00248 -0.00003 -0.00285
Se2 0.00112 -0.00086 0.00002
Se3 0.00061 0.00053 0.00002
Se4 -0.00292 0.00176 0.00041
Se5 0.00026 -0.00096 0.00039
Se6 0.00029 0.00007 0.00062
Yb1 -0.19628 -0.00052 0.00990
Yb2 -0.00281 0.00000 0.00075
Yb3 0.11120 -0.00417 -0.00530
Yb4 0.00051 -0.00129 0.00079
Yb5 0.03582 -0.01069 -0.00020
Yb6 -0.00014 0.00098 0.00083
Yb7 -0.02655 0.02605 0.00006
Yb8 -0.00115 0.00122 0.00044
Pb1 0.00002 -0.00032 0.01011
Pb2 -0.00079 -0.00055 0.00033
Pb3 0.00897 0.00747 -0.01895
Pb4 0.00015 0.00014 -0.00826
Pb5 -0.00030 -0.00004 0.00012
Pb6 0.00866 0.00667 0.01918

Yb1 moved by -0.01500 0.00003 0.00002; energy -224045.901247
N1 0.00098 0.00010 -0.00004
N2 0.00125 0.00019 0.00025
N3 0.00041 0.00050 -0.00085
N4 -0.01887 0.00732 -0.00860
N5 -0.00121 -0.00018 0.00012
N6 0.00018 0.00069 0.00005
N7 -0.00037 -0.00062 -0.00001
N8 0.00039 0.00107 -0.00019
N9 -0.00001 0.00119 -0.00484
N10 -0.01093 0.00142 -0.00123
N11 -0.00109 -0.00043 -0.00013
N12 -0.00054 -0.00099 0.00017
N13 0.00063 0.00006 -0.00007
N14 0.00166 0.00024 -0.00019
N15 0.00120 0.00016 -0.00088
N16 -0.02379 0.01120 0.01185
N17 -0.00067 -0.00012 0.00022
N18 0.00025 0.00050 -0.00027
N19 -0.00047 -0.00081 -0.00023
N20 0.00023 0.00031 -0.00014
N21 0.00038 0.00047 0.00347
N22 -0.01124 0.00163 0.00220
N23 -0.00145 -0.00036 0.00046
N24 -0.00015 -0.00057 0.00000
Se1 0.00161 -0.00094 0.00197
Se2 0.00055 0.00028 -0.00013
Se3 0.00064 0.00058 -0.00014
Se4 0.00298 -0.00152 -0.00068
Se5 0.00033 -0.00010 -0.00018
Se6 0.00034 0.00012 0.00075
Yb1 0.19594 -0.00112 -0.00713
Yb2 0.00099 0.00162 0.00002
Yb3 -0.11068 0.00655 0.00460
Yb4 -0.00189 0.00183 0.00080
Yb5 -0.03719 0.01114 -0.00128
Yb6 -0.00379 -0.00129 -0.00003
Yb7 0.02863 -0.02382 0.00175
Yb8 0.00129 -0.00163 0.00042
Pb1 0.00010 -0.00074 -0.00968
Pb2 -0.00086 -0.00061 0.00027
Pb3 -0.00767 -0.00605 0.01826
Pb4 0.00020 -0.00054 0.00816
Pb5 -0.00038 -0.00010 0.00002
Pb6 -0.00794 -0.00661 -0.01896

Yb1 moved by 0.00334 0.01462 0.00003; energy -224045.901232
N1 0.00097 0.00010 -0.00004
N2 0.00126 0.00022 -0.00014
N3 0.00039 0.00044 -0.00078
N4 -0.00426 0.02012 -0.00950
N5 -0.00120 -0.00018 0.00013
N6 0.00018 0.00068 0.00004
N7 -0.00036 -0.00061 -0.00001
N8 0.00038 0.00107 -0.00019
N9 -0.00036 0.00089 -0.00404
N10 -0.00030 0.00976 0.00112
N11 -0.00118 -0.00040 0.00026
N12 -0.00054 -0.00098 0.00017
N13 0.00063 0.00006 -0.00007
N14 0.00164 0.00029 0.00022
N15 0.00112 0.00013 -0.00096
N16 -0.00728 0.02577 0.01273
N17 -0.00067 -0.00012 0.00022
N18 0.00025 0.00049 -0.00027
N19 -0.00046 -0.00081 -0.00023
N20 0.00023 0.00030 -0.00014
N21 0.00004 0.00018 0.00276
N22 0.00155 0.01166 0.00007
N23 -0.00149 -0.00032 0.00003
N24 -0.00015 -0.00057 0.00000
Se1 0.00030 0.00437 0.00084
Se2 0.00060 -0.00025 -0.00018
Se3 0.00065 0.00059 -0.00011
Se4 0.00144 0.00478 -0.00024
Se5 0.00000 -0.00022 0.00002
Se6 0.00034 0.00012 0.00071
Yb1 -0.04370 -0.19227 -0.00722
Yb2 0.00042 0.00215 0.00007
Yb3 0.02021 -0.03148 0.00094
Yb4 -0.00167 0.00148 0.00083
Yb5 -0.00073 0.03757 -0.00112
Yb6 -0.00279 -0.00149 -0.00008
Yb7 0.01869 0.10482 0.00523
Yb8 0.00115 -0.00122 0.00039
Pb1 0.00011 -0.00052 -0.00928
Pb2 -0.00086 -0.00061 0.00027
Pb3 0.00776 0.00295 -0.01925
Pb4 0.00034 -0.00046 0.00787
Pb5 -0.00037 -0.00010 0.00003
Pb6 0.00767 0.00167 0.01888

Yb1 moved by -0.00334 -0.01462 -0.00003; energy -224045.901256
N1 0.00097 0.00010 -0.00004
N2 0.00127 0.00013 0.00017
N3 0.00050 0.00042 -0.00089
N4 0.00330 -0.02025 0.00494
N5 -0.00120 -0.00018 0.00013
N6 0.00018 0.00069 0.00004
N7 -0.00037 -0.00061 -0.00002
N8 0.00038 0.00106 -0.00019
N9 0.00065 0.00032 0.00417
N10 -0.00181 -0.01282 -0.00068
N11 -0.00096 -0.00047 -0.00005
N12 -0.00054 -0.00099 0.00017
N13 0.00062 0.00006 -0.00007
N14 0.00156 0.00048 -0.00019
N15 0.00126 -0.00001 -0.00117
N16 0.00757 -0.02737 -0.01140
N17 -0.00066 -0.00012 0.00022
N18 0.00025 0.00051 -0.00027
N19 -0.00046 -0.00082 -0.00023
N20 0.00023 0.00031 -0.00013
N21 0.00129 0.00000 -0.00410
N22 -0.00024 -0.01045 0.00030
N23 -0.00159 -0.00017 0.00040
N24 -0.00015 -0.00056 0.00000
Se1 -0.00099 -0.00531 -0.00186
Se2 0.00108 -0.00032 0.00013
Se3 0.00060 0.00052 -0.00003
Se4 -0.00155 -0.00461 -0.00004
Se5 0.00060 -0.00085 0.00022
Se6 0.00028 0.00007 0.00065
Yb1 0.04366 0.19097 0.01028
Yb2 -0.00224 -0.00053 0.00070
Yb3 -0.01989 0.03389 -0.00013
Yb4 0.00029 -0.00094 0.00078
Yb5 -0.00068 -0.03709 -0.00033
Yb6 -0.00114 0.00119 0.00088
Yb7 -0.01662 -0.10281 -0.00504
Yb8 -0.00101 0.00081 0.00048
Pb1 -0.00002 -0.00054 0.00970
Pb2 -0.00079 -0.00054 0.00034
Pb3 -0.00658 -0.00140 0.01860
Pb4 0.00003 0.00005 -0.00799
Pb5 -0.00030 -0.00004 0.00011
Pb6 -0.00682 -0.00174 -0.01860

Yb1 moved by 0.00038 0.00169 0.01490; energy -224045.901358
N1 0.00099 0.00010 -0.00004
N2 0.00144 0.00023 0.00003
N3 0.00045 0.00036 -0.00212
N4 0.01206 -0.01406 0.03986
N5 -0.00121 -0.00018 0.00012
N6 0.00019 0.00082 0.00002
N7 -0.00040 -0.00077 -0.00004
N8 0.00038 0.00106 -0.00019
N9 -0.00009 0.00090 -0.00135
N10 0.00386 0.00511 0.03422
N11 -0.00126 -0.00048 0.00015
N12 -0.00054 -0.00098 0.00016
N13 0.00064 0.00006 -0.00007
N14 0.00188 0.00039 0.00002
N15 0.00119 0.00011 -0.00234
N16 -0.01642 0.02253 0.04754
N17 -0.00068 -0.00012 0.00022
N18 0.00028 0.00066 -0.00030
N19 -0.00047 -0.00095 -0.00026
N20 0.00023 0.00030 -0.00014
N21 0.00071 -0.00019 -0.00103
N22 -0.00454 -0.00355 0.03388
N23 -0.00182 -0.00026 0.00019
N24 -0.00015 -0.00056 -0.00001
Se1 -0.00542 0.00731 0.02277
Se2 0.00057 -0.00042 -0.00046
Se3 0.00063 0.00056 -0.00059
Se4 0.00311 -0.00461 0.01914
Se5 0.00053 -0.00027 -0.00035
Se6 0.00032 0.00011 0.00021
Yb1 0.00309 -0.03324 -0.17896
Yb2 -0.00069 0.00102 0.00194
Yb3 -0.00112 -0.00174 -0.00844
Yb4 -0.00085 0.00048 0.00170
Yb5 -0.00138 0.00542 -0.02513
Yb6 -0.00211 -0.00033 0.00199
Yb7 0.00307 0.01698 -0.00477
Yb8 0.00025 -0.00038 0.00120
Pb1 0.00206 -0.00316 0.00518
Pb2 -0.00083 -0.00059 0.00126
Pb3 -0.00970 -0.01061 0.00198
Pb4 -0.00066 0.00098 0.00424
Pb5 -0.00034 -0.00007 0.00102
Pb6 0.01271 0.01206 0.00749

Yb1 moved by -0.00038 -0.00169 -0.01490; energy -224045.901364
N1 0.00098 0.00010 -0.00003
N2 0.00110 0.00011 0.00000
N3 0.00045 0.00052 0.00044
N4 -0.01331 0.01442 -0.04449
N5 -0.00120 -0.00017 0.00013
N6 0.00018 0.00056 0.00007
N7 -0.00034 -0.00046 0.00000
N8 0.00039 0.00107 -0.00018
N9 0.00040 0.00031 0.00150
N10 -0.00384 -0.00620 -0.03339
N11 -0.00088 -0.00040 0.00006
N12 -0.00054 -0.00099 0.00018
N13 0.00063 0.00006 -0.00007
N14 0.00131 0.00038 0.00001
N15 0.00119 0.00002 0.00020
N16 0.01724 -0.02498 -0.04639
N17 -0.00067 -0.00012 0.00023
N18 0.00022 0.00035 -0.00024
N19 -0.00045 -0.00068 -0.00020
N20 0.00023 0.00031 -0.00013
N21 0.00061 0.00036 -0.00030
N22 0.00369 0.00286 -0.03305
N23 -0.00126 -0.00023 0.00024
N24 -0.00015 -0.00057 0.00000
Se1 0.00410 -0.00774 -0.02277
Se2 0.00114 -0.00016 0.00035
Se3 0.00062 0.00056 0.00045
Se4 -0.00282 0.00443 -0.01880
Se5 0.00004 -0.00082 0.00054
Se6 0.00030 0.00008 0.00116
Yb1 -0.00316 0.03210 0.17821
Yb2 -0.00113 0.00059 -0.00117
Yb3 0.00142 0.00419 0.00942
Yb4 -0.00053 0.00005 -0.00010
Yb5 0.00003 -0.00500 0.02368
Yb6 -0.00182 0.00003 -0.00118
Yb7 -0.00110 -0.01511 0.00667
Yb8 -0.00012 -0.00004 -0.00033
Pb1 -0.00200 0.00217 -0.00474
Pb2 -0.00082 -0.00056 -0.00066
Pb3 0.01074 0.01186 -0.00284
Pb4 0.00104 -0.00141 -0.00436
Pb5 -0.00033 -0.00007 -0.00089
Pb6 -0.01157 -0.01174 -0.00726

Yb2 moved by 0.01500 -0.00003 -0.00002; energy -224045.901359
N1 0.00098 0.00010 -0.00003
N2 0.00126 0.00017 0.00001
N3 0.02500 -0.00954 -0.01420
N4 0.00022 -0.00091 0.00420
N5 -0.00121 -0.00018 0.00012
N6 0.00020 0.00067 0.00029
N7 -0.00043 -0.00060 0.00020
N8 0.00038 0.00107 -0.00019
N9 -0.00425 -0.01379 -0.00436
N10 -0.00010 -0.00048 0.00069
N11 -0.00106 -0.00044 0.00012
N12 -0.00054 -0.00099 0.00017
N13 0.00064 0.00006 -0.00007
N14 0.00159 0.00039 0.00002
N15 0.02495 -0.00986 0.01023
N16 -0.00043 -0.00051 -0.00322
N17 -0.00067 -0.00012 0.00023
N18 0.00020 0.00054 -0.00050
N19 -0.00043 -0.00081 -0.00048
N20 0.00023 0.00030 -0.00014
N21 0.01274 -0.00299 0.00484
N22 -0.00039 -0.00016 -0.00048
N23 -0.00154 -0.00024 0.00021
N24 -0.00015 -0.00056 0.00000
Se1 -0.00036 -0.00051 -0.00029
Se2 0.00066 0.00077 0.00398
Se3 -0.00073 0.00233 -0.00051
Se4 -0.00011 0.00019 -0.00025
Se5 0.00018 0.00011 -0.00382
Se6 -0.00129 0.00171 0.00078
Yb1 -0.00171 0.00091 0.00006
Yb2 -0.18013 0.01632 -0.00858
Yb3 0.00480 -0.00025 0.00093
Yb4 0.10206 -0.00581 0.00413
Yb5 0.00108 -0.00174 -0.00073
Yb6 0.03720 -0.00837 -0.00011
Yb7 -0.00304 0.00222 0.00165
Yb8 -0.02772 0.02364 0.00075
Pb1 0.00256 0.00310 -0.01655
Pb2 0.00087 -0.00216 -0.00645
Pb3 0.00069 0.00076 -0.00045
Pb4 0.00632 0.00717 0.02180
Pb5 0.00103 -0.00141 0.00592
Pb6 0.00040 -0.00002 0.00009

Yb2 moved by -0.01500 0.00003 0.00002; energy -224045.901381
N1 0.00098 0.00010 -0.00004
N2 0.00126 0.00017 0.00002
N3 -0.02321 0.00924 0.01139
N4 -0.00043 -0.00015 -0.00797
N5 -0.00121 -0.00018 0.00013
N6 0.00017 0.00072 -0.00020
N7 -0.00031 -0.00064 -0.00023
N8 0.00039 0.00107 -0.00019
N9 0.00613 0.01579 0.00433
N10 -0.00003 -0.00071 -0.00016
N11 -0.00107 -0.00043 0.00010
N12 -0.00054 -0.00099 0.00017
N13 0.00063 0.00006 -0.00007
N14 0.00160 0.00038 0.00000
N15 -0.02334 0.01106 -0.01341
N16 -0.00044 0.00008 0.00554
N17 -0.00067 -0.00012 0.00022
N18 0.00030 0.00047 -0.00004
N19 -0.00050 -0.00083 0.00003
N20 0.00023 0.00030 -0.00014
N21 -0.01417 0.00122 -0.00657
N22 -0.00022 -0.00038 0.00101
N23 -0.00154 -0.00025 0.00022
N24 -0.00015 -0.00056 0.00000
Se1 -0.00028 -0.00055 -0.00067
Se2 0.00092 -0.00126 -0.00404
Se3 0.00195 -0.00127 0.00041
Se4 -0.00006 0.00011 -0.00004
Se5 0.00050 -0.00124 0.00402
Se6 0.00193 -0.00146 0.00063
Yb1 0.00194 -0.00276 -0.00005
Yb2 0.17940 -0.01366 0.01299
Yb3 -0.00441 0.00267 -0.00032
Yb4 -0.10350 0.00642 -0.00394
Yb5 -0.00246 0.00220 -0.00059
Yb6 -0.04109 0.00801 0.00085
Yb7 0.00508 -0.00001 -0.00006
Yb8 0.02785 -0.02396 0.00028
Pb1 -0.00237 -0.00422 0.01708
Pb2 -0.00251 0.00101 0.00707
Pb3 0.00061 0.00075 -0.00041
Pb4 -0.00602 -0.00743 -0.02166
Pb5 -0.00170 0.00126 -0.00573
Pb6 0.00032 -0.00001 -0.00003

Yb2 moved by 0.00334 0.01462 0.00003; energy -224045.901407
N1 0.00098 0.00010 -0.00004
N2 0.00126 0.00017 0.00002
N3 -0.00429 0.02528 0.00980
N4 -0.00012 -0.00177 0.00342
N5 -0.00121 -0.00018 0.00013
N6 0.00018 0.00065 -0.00026
N7 -0.00035 -0.00059 -0.00028
N8 0.00039 0.00107 -0.00019
N9 -0.01568 0.00036 -0.00379
N10 0.00016 -0.00093 -0.00039
N11 -0.00106 -0.00044 0.00011
N12 -0.00054 -0.00099 0.00017
N13 0.00063 0.00006 -0.00007
N14 0.00159 0.00039 0.00001
N15 -0.00156 0.02379 -0.01367
N16 -0.00069 -0.00114 -0.00282
N17 -0.00067 -0.00012 0.00022
N18 0.00027 0.00048 -0.00001
N19 -0.00046 -0.00080 0.00005
N20 0.00023 0.00030 -0.00014
N21 -0.00019 0.01320 0.00449
N22 -0.00011 -0.00065 0.00072
N23 -0.00154 -0.00024 0.00022
N24 -0.00015 -0.00056 0.00000
Se1 -0.00031 -0.00060 -0.00035
Se2 0.00313 -0.00402 -0.00371
Se3 0.00194 -0.00131 -0.00007
Se4 -0.00007 0.00008 -0.00019
Se5 0.00152 -0.00214 0.00229
Se6 0.00138 -0.00196 0.00010
Yb1 -0.00109 0.00099 0.00010
Yb2 -0.02592 -0.17370 -0.00769
Yb3 -0.00150 0.00621 0.00108
Yb4 0.01564 -0.03230 0.00020
Yb5 0.00058 -0.00160 -0.00069
Yb6 -0.00267 0.04047 -0.00001
Yb7 0.00115 -0.00294 0.00161
Yb8 0.01880 0.10378 0.00451
Pb1 0.00417 0.00246 -0.01543
Pb2 -0.00153 0.00121 0.00631
Pb3 0.00067 0.00083 -0.00039
Pb4 0.00849 0.00506 0.02141
Pb5 -0.00187 0.00207 -0.00680
Pb6 0.00038 0.00004 -0.00002

Yb2 moved by -0.00334 -0.01462 -0.00003; energy -224045.901383
N1 0.00098 0.00010 -0.00003
N2 0.00126 0.00018 0.00001
N3 0.00569 -0.02561 -0.01268
N4 -0.00006 0.00074 -0.00719
N5 -0.00121 -0.00018 0.00012
N6 0.00019 0.00073 0.00034
N7 -0.00040 -0.00065 0.00025
N8 0.00038 0.00107 -0.00019
N9 0.01703 0.00217 0.00400
N10 -0.00030 -0.00025 0.00092
N11 -0.00107 -0.00043 0.00011
N12 -0.00054 -0.00099 0.00017
N13 0.00063 0.00006 -0.00007
N14 0.00160 0.00038 0.00002
N15 0.00294 -0.02272 0.01027
N16 -0.00016 0.00072 0.00514
N17 -0.00067 -0.00012 0.00022
N18 0.00023 0.00054 -0.00053
N19 -0.00047 -0.00084 -0.00051
N20 0.00023 0.00030 -0.00014
N21 -0.00083 -0.01517 -0.00638
N22 -0.00049 0.00009 -0.00020
N23 -0.00154 -0.00025 0.00021
N24 -0.00015 -0.00056 0.00000
Se1 -0.00032 -0.00046 -0.00061
Se2 -0.00138 0.00349 0.00354
Se3 -0.00077 0.00236 -0.00003
Se4 -0.00010 0.00021 -0.00009
Se5 -0.00089 0.00102 -0.00203
Se6 -0.00073 0.00215 0.00128
Yb1 0.00133 -0.00284 -0.00008
Yb2 0.02548 0.17637 0.01232
Yb3 0.00185 -0.00377 -0.00041
Yb4 -0.01681 0.03293 0.00143
Yb5 -0.00196 0.00206 -0.00063
Yb6 -0.00136 -0.04078 0.00087
Yb7 0.00092 0.00514 0.00001
Yb8 -0.01845 -0.10416 -0.00500
Pb1 -0.00405 -0.00347 0.01598
Pb2 -0.00007 -0.00237 -0.00564
Pb3 0.00063 0.00068 -0.00048
Pb4 -0.00809 -0.00556 -0.02135
Pb5 0.00112 -0.00221 0.00695
Pb6 0.00033 -0.00007 0.00008

Yb2 moved by 0.00038 0.00169 0.01490; energy -224045.901465
N1 0.00098 0.00010 -0.00004
N2 0.00109 0.00018 -0.00001
N3 -0.01533 0.02135 0.04850
N4 0.00001 -0.00123 -0.00140
N5 -0.00121 -0.00018 0.00013
N6 0.00020 0.00084 -0.00003
N7 -0.00038 -0.00077 -0.00006
N8 0.00038 0.00106 -0.00019
N9 -0.00459 -0.00141 0.03454
N10 -0.00034 -0.00039 -0.00158
N11 -0.00089 -0.00045 0.00008
N12 -0.00054 -0.00098 0.00017
N13 0.00063 0.00006 -0.00007
N14 0.00144 0.00041 -0.00002
N15 0.01452 -0.01521 0.04479
N16 -0.00063 0.00010 0.00195
N17 -0.00067 -0.00012 0.00022
N18 0.00027 0.00066 -0.00026
N19 -0.00048 -0.00097 -0.00023
N20 0.00023 0.00030 -0.00014
N21 0.00616 0.00541 0.03199
N22 -0.00012 -0.00060 -0.00147
N23 -0.00138 -0.00027 0.00019
N24 -0.00015 -0.00056 0.00000
Se1 -0.00036 -0.00057 -0.00109
Se2 -0.00072 0.00062 0.00699
Se3 0.00067 0.00021 0.00108
Se4 -0.00005 0.00018 -0.00074
Se5 0.00331 -0.00351 0.01030
Se6 0.00054 -0.00006 0.00250
Yb1 0.00035 -0.00110 0.00161
Yb2 -0.01518 -0.02725 -0.16500
Yb3 -0.00044 0.00116 0.00336
Yb4 0.00536 -0.00520 -0.00459
Yb5 -0.00083 0.00044 0.00068
Yb6 -0.00137 0.00509 -0.02397
Yb7 0.00159 0.00118 0.00315
Yb8 0.00178 0.01679 -0.00524
Pb1 -0.00720 -0.00328 -0.00077
Pb2 -0.00399 0.00309 0.00799
Pb3 0.00064 0.00077 0.00076
Pb4 0.01399 0.00783 -0.00143
Pb5 0.00233 -0.00364 0.00612
Pb6 0.00036 -0.00003 0.00121

Yb2 moved by -0.00038 -0.00169 -0.01490; energy -224045.901447
N1 0.00098 0.00010 -0.00003
N2 0.00143 0.00016 0.00004
N3 0.01822 -0.02271 -0.05179
N4 -0.00019 0.00018 -0.00231
N5 -0.00121 -0.00018 0.00013
N6 0.00018 0.00055 0.00012
N7 -0.00036 -0.00047 0.00003
N8 0.00039 0.00107 -0.00019
N9 0.00483 0.00255 -0.03406
N10 0.00020 -0.00081 0.00212
N11 -0.00124 -0.00043 0.00014
N12 -0.00054 -0.00099 0.00017
N13 0.00063 0.00006 -0.00007
N14 0.00174 0.00036 0.00004
N15 -0.01331 0.01701 -0.04792
N16 -0.00023 -0.00053 0.00038
N17 -0.00067 -0.00012 0.00023
N18 0.00024 0.00036 -0.00028
N19 -0.00045 -0.00067 -0.00023
N20 0.00023 0.00031 -0.00014
N21 -0.00481 -0.00520 -0.03291
N22 -0.00049 0.00005 0.00200
N23 -0.00169 -0.00022 0.00024
N24 -0.00015 -0.00057 0.00000
Se1 -0.00028 -0.00049 0.00012
Se2 0.00216 -0.00088 -0.00664
Se3 0.00052 0.00087 -0.00124
Se4 -0.00012 0.00012 0.00044
Se5 -0.00246 0.00209 -0.00963
Se6 0.00017 0.00033 -0.00113
Yb1 -0.00012 -0.00074 -0.00159
Yb2 0.01255 0.02969 0.16660
Yb3 0.00082 0.00127 -0.00275
Yb4 -0.00685 0.00576 0.00650
Yb5 -0.00055 0.00000 -0.00199
Yb6 -0.00255 -0.00540 0.02464
Yb7 0.00046 0.00102 -0.00156
Yb8 -0.00177 -0.01759 0.00637
Pb1 0.00718 0.00211 0.00110
Pb2 0.00240 -0.00431 -0.00747
Pb3 0.00066 0.00074 -0.00162
Pb4 -0.01333 -0.00799 0.00129
Pb5 -0.00304 0.00357 -0.00603
Pb6 0.00035 0.00001 -0.00114

Yb3 moved by 0.01500 -0.00003 -0.00002; energy -224045.901377
N1 0.00098 0.00010 -0.00004
N2 0.00124 0.00016 0.00029
N3 0.00005 0.00074 -0.00133
N4 0.00119 -0.01031 0.00136
N5 -0.00121 -0.00018 0.00013
N6 0.00018 0.00069 0.00004
N7 -0.00037 -0.00061 -0.00002
N8 0.00039 0.00107 -0.00019
N9 -0.00114 0.00068 -0.00497
N10 0.01892 -0.00780 0.00816
N11 -0.00107 -0.00046 -0.00018
N12 -0.00054 -0.00099 0.00017
N13 0.00063 0.00006 -0.00007
N14 0.00159 0.00038 -0.00026
N15 0.00081 0.00055 -0.00030
N16 0.01208 -0.00379 -0.00357
N17 -0.00067 -0.00012 0.00022
N18 0.00025 0.00049 -0.00027
N19 -0.00046 -0.00081 -0.00022
N20 0.00023 0.00031 -0.00014
N21 -0.00078 -0.00023 0.00321
N22 0.02027 -0.00686 -0.00798
N23 -0.00152 -0.00025 0.00050
N24 -0.00015 -0.00056 0.00000
Se1 -0.00065 -0.00250 -0.00076
Se2 -0.00166 0.00316 0.00396
Se3 0.00068 0.00058 -0.00022
Se4 0.00038 -0.00147 0.00012
Se5 -0.00115 0.00201 -0.00338
Se6 0.00036 0.00014 0.00080
Yb1 0.11094 -0.00574 -0.00287
Yb2 0.00370 -0.00204 -0.00003
Yb3 -0.17881 0.00599 0.01026
Yb4 -0.00204 0.00185 0.00079
Yb5 -0.02820 0.02548 -0.00047
Yb6 -0.00551 0.00093 -0.00041
Yb7 0.04026 -0.00851 0.00216
Yb8 0.00180 -0.00157 0.00042
Pb1 0.00623 0.00607 -0.02069
Pb2 -0.00087 -0.00060 0.00031
Pb3 0.00017 0.00078 0.00635
Pb4 0.00346 0.00314 0.01555
Pb5 -0.00040 -0.00009 -0.00001
Pb6 0.00034 0.00021 -0.00645

Yb3 moved by -0.01500 0.00003 0.00002; energy -224045.901367
N1 0.00098 0.00010 -0.00004
N2 0.00129 0.00019 -0.00026
N3 0.00085 0.00013 -0.00034
N4 0.00040 0.01035 -0.00494
N5 -0.00121 -0.00018 0.00013
N6 0.00019 0.00070 0.00005
N7 -0.00037 -0.00062 -0.00001
N8 0.00038 0.00107 -0.00019
N9 0.00143 0.00051 0.00519
N10 -0.01811 0.00553 -0.00667
N11 -0.00107 -0.00041 0.00039
N12 -0.00054 -0.00099 0.00017
N13 0.00063 0.00006 -0.00007
N14 0.00160 0.00039 0.00029
N15 0.00155 -0.00042 -0.00185
N16 -0.01554 0.00151 0.00624
N17 -0.00067 -0.00012 0.00022
N18 0.00025 0.00052 -0.00027
N19 -0.00046 -0.00083 -0.00023
N20 0.00023 0.00030 -0.00014
N21 0.00208 0.00040 -0.00447
N22 -0.02178 0.00746 0.00953
N23 -0.00156 -0.00024 -0.00007
N24 -0.00015 -0.00057 0.00000
Se1 0.00002 0.00142 -0.00028
Se2 0.00341 -0.00376 -0.00414
Se3 0.00057 0.00053 0.00009
Se4 -0.00056 0.00176 -0.00049
Se5 0.00164 -0.00302 0.00349
Se6 0.00027 0.00006 0.00059
Yb1 -0.11082 0.00397 0.00426
Yb2 -0.00550 0.00365 0.00084
Yb3 0.18012 -0.00297 -0.01284
Yb4 0.00066 -0.00132 0.00082
Yb5 0.02679 -0.02499 -0.00106
Yb6 0.00159 -0.00123 0.00123
Yb7 -0.03818 0.01064 -0.00046
Yb8 -0.00167 0.00116 0.00045
Pb1 -0.00615 -0.00707 0.02092
Pb2 -0.00078 -0.00055 0.00029
Pb3 0.00115 0.00070 -0.00722
Pb4 -0.00306 -0.00353 -0.01575
Pb5 -0.00027 -0.00005 0.00014
Pb6 0.00035 -0.00020 0.00647

Yb3 moved by 0.00334 0.01462 0.00003; energy -224045.901377
N1 0.00098 0.00010 -0.00004
N2 0.00126 0.00022 -0.00019
N3 0.00056 0.00027 -0.00017
N4 -0.00892 0.00200 0.00103
N5 -0.00121 -0.00018 0.00013
N6 0.00018 0.00069 0.00005
N7 -0.00037 -0.00062 -0.00001
N8 0.00038 0.00107 -0.00019
N9 -0.00020 0.00082 -0.00558
N10 -0.00212 0.02085 -0.00773
N11 -0.00110 -0.00039 0.00034
N12 -0.00054 -0.00099 0.00017
N13 0.00063 0.00006 -0.00007
N14 0.00159 0.00032 0.00024
N15 0.00131 -0.00022 -0.00144
N16 -0.00107 0.01187 -0.00322
N17 -0.00067 -0.00012 0.00022
N18 0.00025 0.00050 -0.00028
N19 -0.00046 -0.00081 -0.00024
N20 0.00023 0.00030 -0.00014
N21 0.00019 0.00013 0.00363
N22 -0.00340 0.02086 0.00910
N23 -0.00154 -0.00029 -0.00002
N24 -0.00015 -0.00057 0.00000
Se1 -0.00222 -0.00044 -0.00081
Se2 0.00234 0.00007 -0.00435
Se3 0.00069 0.00062 -0.00024
Se4 -0.00143 0.00097 0.00012
Se5 0.00191 -0.00075 0.00467
Se6 0.00038 0.00015 0.00080
Yb1 0.01949 -0.03357 -0.00011
Yb2 -0.00129 0.00558 -0.00029
Yb3 -0.03527 -0.17652 0.00968
Yb4 -0.00201 0.00240 0.00086
Yb5 0.01851 0.10694 -0.00319
Yb6 -0.00170 -0.00399 -0.00031
Yb7 0.00170 0.04136 0.00201
Yb8 0.00150 -0.00215 0.00036
Pb1 0.00792 0.00337 -0.02134
Pb2 -0.00088 -0.00065 0.00023
Pb3 0.00080 0.00061 -0.00677
Pb4 0.00390 0.00088 0.01624
Pb5 -0.00039 -0.00014 0.00006
Pb6 0.00021 -0.00057 0.00674

Yb3 moved by -0.00334 -0.01462 -0.00003; energy -224045.901336
N1 0.00098 0.00010 -0.00004
N2 0.00127 0.00012 0.00022
N3 0.00035 0.00060 -0.00152
N4 0.01021 -0.00151 -0.00458
N5 -0.00121 -0.00018 0.00013
N6 0.00019 0.00070 0.00003
N7 -0.00037 -0.00062 -0.00003
N8 0.00038 0.00106 -0.00019
N9 0.00048 0.00037 0.00582
N10 0.00290 -0.02314 0.00926
N11 -0.00103 -0.00048 -0.00013
N12 -0.00054 -0.00099 0.00017
N13 0.00063 0.00006 -0.00007
N14 0.00160 0.00044 -0.00022
N15 0.00106 0.00035 -0.00071
N16 -0.00223 -0.01445 0.00589
N17 -0.00067 -0.00012 0.00022
N18 0.00025 0.00051 -0.00026
N19 -0.00046 -0.00083 -0.00022
N20 0.00023 0.00031 -0.00014
N21 0.00111 0.00004 -0.00489
N22 0.00192 -0.02024 -0.00760
N23 -0.00153 -0.00019 0.00045
N24 -0.00015 -0.00056 0.00000
Se1 0.00157 -0.00062 -0.00022
Se2 -0.00060 -0.00075 0.00415
Se3 0.00056 0.00050 0.00011
Se4 0.00125 -0.00069 -0.00050
Se5 -0.00135 -0.00021 -0.00454
Se6 0.00025 0.00005 0.00058
Yb1 -0.01923 0.03169 -0.00009
Yb2 -0.00052 -0.00395 0.00112
Yb3 0.03645 0.17965 -0.01225
Yb4 0.00063 -0.00188 0.00075
Yb5 -0.01984 -0.10664 0.00328
Yb6 -0.00222 0.00369 0.00114
Yb7 0.00029 -0.03911 -0.00032
Yb8 -0.00137 0.00174 0.00051
Pb1 -0.00768 -0.00451 0.02149
Pb2 -0.00077 -0.00050 0.00037
Pb3 0.00053 0.00086 0.00588
Pb4 -0.00358 -0.00119 -0.01649
Pb5 -0.00028 0.00000 0.00008
Pb6 0.00049 0.00056 -0.00668

Yb3 moved by 0.00038 0.00169 0.01490; energy -224045.901701
N1 0.00098 0.00010 -0.00004
N2 0.00117 0.00021 -0.00004
N3 0.00082 0.00002 -0.00263
N4 0.00238 0.00272 0.03110
N5 -0.00121 -0.00018 0.00012
N6 0.00019 0.00085 0.00001
N7 -0.00040 -0.00080 -0.00004
N8 0.00038 0.00106 -0.00019
N9 0.00069 0.00057 -0.00063
N10 0.01308 -0.01509 0.04247
N11 -0.00097 -0.00046 0.00011
N12 -0.00054 -0.00098 0.00017
N13 0.00063 0.00006 -0.00007
N14 0.00156 0.00038 -0.00001
N15 0.00091 0.00048 -0.00301
N16 -0.00505 -0.00281 0.02964
N17 -0.00067 -0.00012 0.00022
N18 0.00028 0.00069 -0.00030
N19 -0.00047 -0.00098 -0.00026
N20 0.00023 0.00030 -0.00014
N21 -0.00014 0.00026 0.00099
N22 -0.01520 0.02027 0.04577
N23 -0.00150 -0.00025 0.00014
N24 -0.00015 -0.00056 0.00000
Se1 -0.00271 -0.00219 -0.00029
Se2 0.00079 0.00061 0.00532
Se3 0.00061 0.00054 -0.00076
Se4 0.00202 0.00199 0.00040
Se5 0.00093 -0.00241 0.00786
Se6 0.00036 0.00014 0.00010
Yb1 -0.00254 -0.00300 -0.00919
Yb2 -0.00032 0.00189 0.00328
Yb3 0.00749 -0.01107 -0.13590
Yb4 -0.00118 0.00093 0.00221
Yb5 0.00230 0.00803 -0.00938
Yb6 -0.00250 -0.00113 0.00269
Yb7 0.00029 0.00502 -0.02314
Yb8 0.00059 -0.00087 0.00208
Pb1 -0.00845 -0.01075 -0.00450
Pb2 -0.00082 -0.00059 0.00150
Pb3 0.00365 -0.00271 0.00399
Pb4 0.00504 0.00632 0.00298
Pb5 -0.00035 -0.00008 0.00127
Pb6 -0.00228 0.00370 0.00606

Yb3 moved by -0.00038 -0.00169 -0.01490; energy -224045.901688
N1 0.00097 0.00010 -0.00003
N2 0.00136 0.00014 0.00007
N3 0.00009 0.00084 0.00095
N4 -0.00265 -0.00382 -0.03513
N5 -0.00120 -0.00017 0.00013
N6 0.00018 0.00053 0.00007
N7 -0.00034 -0.00043 0.00001
N8 0.00038 0.00107 -0.00019
N9 -0.00039 0.00063 0.00084
N10 -0.01209 0.01251 -0.04113
N11 -0.00116 -0.00042 0.00011
N12 -0.00054 -0.00099 0.00017
N13 0.00063 0.00006 -0.00007
N14 0.00164 0.00039 0.00003
N15 0.00145 -0.00034 0.00086
N16 0.00438 0.00254 -0.02756
N17 -0.00066 -0.00012 0.00023
N18 0.00022 0.00032 -0.00024
N19 -0.00045 -0.00066 -0.00020
N20 0.00023 0.00030 -0.00013
N21 0.00145 -0.00008 -0.00230
N22 0.01296 -0.01874 -0.04393
N23 -0.00158 -0.00024 0.00029
N24 -0.00015 -0.00056 0.00000
Se1 0.00195 0.00104 -0.00073
Se2 0.00118 -0.00147 -0.00593
Se3 0.00064 0.00058 0.00062
Se4 -0.00209 -0.00161 -0.00075
Se5 -0.00057 0.00167 -0.00816
Se6 0.00027 0.00006 0.00128
Yb1 0.00281 0.00110 0.00882
Yb2 -0.00149 -0.00027 -0.00245
Yb3 -0.00691 0.01234 0.13652
Yb4 -0.00019 -0.00041 -0.00058
Yb5 -0.00361 -0.00727 0.00771
Yb6 -0.00141 0.00085 -0.00187
Yb7 0.00178 -0.00278 0.02491
Yb8 -0.00048 0.00047 -0.00119
Pb1 0.00877 0.00987 0.00502
Pb2 -0.00083 -0.00056 -0.00090
Pb3 -0.00227 0.00413 -0.00488
Pb4 -0.00486 -0.00684 -0.00318
Pb5 -0.00032 -0.00006 -0.00115
Pb6 0.00292 -0.00362 -0.00598

Yb4 moved by 0.01500 -0.00003 -0.00002; energy -224045.901240
N1 0.00098 0.00010 -0.00004
N2 0.00127 0.00017 0.00002
N3 0.01055 -0.00148 -0.00226
N4 -0.00065 -0.00016 -0.00631
N5 -0.00120 -0.00018 0.00013
N6 0.00012 0.00077 -0.00014
N7 -0.00032 -0.00063 -0.00017
N8 0.00038 0.00107 -0.00019
N9 0.02085 -0.00726 -0.00873
N10 -0.00018 -0.00052 0.00028
N11 -0.00107 -0.00043 0.00011
N12 -0.00054 -0.00099 0.00017
N13 0.00063 0.00006 -0.00006
N14 0.00160 0.00038 0.00001
N15 0.01084 -0.00319 0.00092
N16 -0.00087 0.00000 0.00491
N17 -0.00067 -0.00012 0.00022
N18 0.00026 0.00039 -0.00011
N19 -0.00055 -0.00076 -0.00002
N20 0.00023 0.00030 -0.00014
N21 0.02725 -0.01320 0.01302
N22 -0.00038 -0.00020 0.00035
N23 -0.00154 -0.00024 0.00022
N24 -0.00015 -0.00056 0.00000
Se1 -0.00029 -0.00051 -0.00056
Se2 0.00012 0.00027 0.00013
Se3 0.00495 -0.00026 0.00111
Se4 -0.00005 0.00018 -0.00005
Se5 -0.00034 0.00028 -0.00033
Se6 0.00493 0.00004 0.00052
Yb1 0.00124 -0.00223 -0.00004
Yb2 0.10199 -0.00615 0.00543
Yb3 -0.00116 0.00015 -0.00001
Yb4 -0.19649 0.00279 -0.00807
Yb5 -0.00171 0.00163 -0.00063
Yb6 -0.02944 0.02564 0.00109
Yb7 0.00280 0.00195 0.00045
Yb8 0.03695 -0.00840 -0.00018
Pb1 0.00072 -0.00126 0.00828
Pb2 0.00313 0.00635 0.01945
Pb3 0.00061 0.00072 -0.00046
Pb4 0.00108 -0.00127 -0.00929
Pb5 0.00378 0.00688 -0.01905
Pb6 0.00032 -0.00005 -0.00001

Yb4 moved by -0.01500 0.00003 0.00002; energy -224045.901262
N1 0.00098 0.00010 -0.00003
N2 0.00126 0.00017 0.00001
N3 -0.01188 0.00088 0.00082
N4 0.00049 -0.00089 0.00260
N5 -0.00121 -0.00018 0.00012
N6 0.00025 0.00061 0.00023
N7 -0.00042 -0.00060 0.00014
N8 0.00038 0.00107 -0.00019
N9 -0.02131 0.00941 0.00980
N10 0.00004 -0.00066 0.00024
N11 -0.00106 -0.00044 0.00011
N12 -0.00054 -0.00099 0.00017
N13 0.00064 0.00006 -0.00007
N14 0.00159 0.00039 0.00001
N15 -0.00634 0.00465 -0.00290
N16 0.00000 -0.00042 -0.00255
N17 -0.00067 -0.00012 0.00023
N18 0.00024 0.00062 -0.00043
N19 -0.00037 -0.00088 -0.00043
N20 0.00023 0.00030 -0.00014
N21 -0.02498 0.01199 -0.01327
N22 -0.00022 -0.00035 0.00016
N23 -0.00153 -0.00024 0.00021
N24 -0.00015 -0.00056 0.00000
Se1 -0.00035 -0.00056 -0.00039
Se2 0.00155 -0.00088 -0.00029
Se3 -0.00380 0.00147 -0.00126
Se4 -0.00012 0.00012 -0.00024
Se5 0.00093 -0.00131 0.00047
Se6 -0.00422 0.00006 0.00082
Yb1 -0.00101 0.00039 0.00005
Yb2 -0.10361 0.00770 -0.00325
Yb3 0.00153 0.00226 0.00069
Yb4 0.19486 -0.00170 0.00666
Yb5 0.00033 -0.00118 -0.00070
Yb6 0.02553 -0.02587 -0.00046
Yb7 -0.00075 0.00026 0.00116
Yb8 -0.03683 0.00801 0.00112
Pb1 -0.00063 0.00022 -0.00791
Pb2 -0.00476 -0.00764 -0.01907
Pb3 0.00069 0.00079 -0.00041
Pb4 -0.00072 0.00087 0.00912
Pb5 -0.00447 -0.00687 0.01895
Pb6 0.00040 0.00002 0.00007

Yb4 moved by 0.00334 0.01462 0.00003; energy -224045.901264
N1 0.00098 0.00010 -0.00003
N2 0.00126 0.00017 0.00001
N3 0.00093 0.01209 -0.00370
N4 0.00039 -0.00101 0.00270
N5 -0.00121 -0.00018 0.00012
N6 0.00027 0.00058 -0.00020
N7 -0.00038 -0.00061 -0.00026
N8 0.00038 0.00107 -0.00019
N9 -0.00268 0.02228 0.00885
N10 0.00002 -0.00070 0.00025
N11 -0.00106 -0.00044 0.00011
N12 -0.00054 -0.00099 0.00017
N13 0.00064 0.00007 -0.00007
N14 0.00159 0.00039 0.00001
N15 -0.00113 0.00873 0.00085
N16 -0.00014 -0.00057 -0.00280
N17 -0.00067 -0.00012 0.00023
N18 0.00025 0.00053 -0.00002
N19 -0.00034 -0.00090 -0.00003
N20 0.00023 0.00030 -0.00014
N21 -0.00347 0.02699 -0.01186
N22 -0.00026 -0.00038 0.00014
N23 -0.00153 -0.00024 0.00021
N24 -0.00015 -0.00056 0.00000
Se1 -0.00034 -0.00056 -0.00043
Se2 0.00125 -0.00103 0.00045
Se3 -0.00004 -0.00154 -0.00393
Se4 -0.00011 0.00012 -0.00020
Se5 0.00043 -0.00131 -0.00009
Se6 0.00083 -0.00307 0.00252
Yb1 -0.00114 0.00035 0.00008
Yb2 0.01585 -0.03195 -0.00023
Yb3 0.00140 0.00269 0.00069
Yb4 -0.04193 -0.18928 0.00601
Yb5 0.00044 -0.00116 -0.00070
Yb6 0.01649 0.10664 -0.00341
Yb7 -0.00052 -0.00010 0.00127
Yb8 -0.00218 0.03791 0.00108
Pb1 -0.00054 0.00041 -0.00822
Pb2 0.00798 0.00654 0.01974
Pb3 0.00068 0.00079 -0.00040
Pb4 -0.00066 0.00106 0.01004
Pb5 0.00824 0.00697 -0.01869
Pb6 0.00040 0.00002 0.00007

Yb4 moved by -0.00334 -0.01462 -0.00003; energy -224045.901257
N1 0.00098 0.00010 -0.00004
N2 0.00126 0.00017 0.00002
N3 -0.00210 -0.01309 0.00210
N4 -0.00056 -0.00003 -0.00641
N5 -0.00121 -0.00018 0.00013
N6 0.00010 0.00080 0.00029
N7 -0.00036 -0.00063 0.00023
N8 0.00038 0.00107 -0.00019
N9 0.00215 -0.02003 -0.00776
N10 -0.00016 -0.00048 0.00028
N11 -0.00107 -0.00043 0.00011
N12 -0.00054 -0.00099 0.00017
N13 0.00063 0.00006 -0.00006
N14 0.00160 0.00038 0.00001
N15 0.00514 -0.00718 -0.00286
N16 -0.00072 0.00017 0.00515
N17 -0.00067 -0.00012 0.00022
N18 0.00025 0.00048 -0.00052
N19 -0.00058 -0.00074 -0.00042
N20 0.00023 0.00030 -0.00014
N21 0.00592 -0.02815 0.01151
N22 -0.00035 -0.00017 0.00038
N23 -0.00154 -0.00024 0.00022
N24 -0.00015 -0.00056 0.00000
Se1 -0.00030 -0.00050 -0.00052
Se2 0.00041 0.00045 -0.00059
Se3 0.00124 0.00285 0.00369
Se4 -0.00006 0.00018 -0.00007
Se5 0.00019 0.00026 0.00022
Se6 -0.00021 0.00305 -0.00123
Yb1 0.00137 -0.00219 -0.00006
Yb2 -0.01772 0.03362 0.00090
Yb3 -0.00102 -0.00028 -0.00001
Yb4 0.04066 0.19057 -0.00730
Yb5 -0.00183 0.00160 -0.00063
Yb6 -0.02043 -0.10711 0.00562
Yb7 0.00256 0.00230 0.00035
Yb8 0.00238 -0.03819 -0.00004
Pb1 0.00064 -0.00145 0.00861
Pb2 -0.00968 -0.00766 -0.01931
Pb3 0.00062 0.00072 -0.00047
Pb4 0.00101 -0.00148 -0.01020
Pb5 -0.00885 -0.00713 0.01864
Pb6 0.00032 -0.00005 -0.00001

Yb4 moved by 0.00038 0.00169 0.01490; energy -224045.901320
N1 0.00098 0.00010 -0.00004
N2 0.00110 0.00018 -0.00001
N3 -0.00434 -0.00080 0.03325
N4 -0.00003 -0.00056 -0.00227
N5 -0.00121 -0.00018 0.00012
N6 0.00012 0.00039 0.00000
N7 -0.00028 -0.00045 -0.00002
N8 0.00038 0.00106 -0.00019
N9 -0.01501 0.02134 0.04726
N10 -0.00003 -0.00064 -0.00091
N11 -0.00091 -0.00044 0.00008
N12 -0.00054 -0.00098 0.00017
N13 0.00063 0.00006 -0.00007
N14 0.00146 0.00041 -0.00001
N15 0.00561 0.00373 0.03344
N16 -0.00047 -0.00024 -0.00051
N17 -0.00067 -0.00012 0.00022
N18 0.00017 0.00033 -0.00022
N19 -0.00036 -0.00055 -0.00023
N20 0.00023 0.00030 -0.00014
N21 0.01715 -0.01799 0.04487
N22 -0.00032 -0.00025 -0.00090
N23 -0.00140 -0.00026 0.00019
N24 -0.00015 -0.00056 0.00000
Se1 -0.00032 -0.00053 -0.00098
Se2 0.00120 -0.00026 -0.00015
Se3 0.00659 -0.00659 0.02235
Se4 -0.00010 0.00014 -0.00065
Se5 0.00018 -0.00103 0.00011
Se6 -0.00433 0.00394 0.02018
Yb1 -0.00004 -0.00074 0.00091
Yb2 0.00501 -0.00400 -0.00538
Yb3 0.00033 0.00145 0.00173
Yb4 -0.01276 -0.01317 -0.18665
Yb5 -0.00054 0.00002 0.00013
Yb6 0.00054 0.00903 -0.00851
Yb7 0.00081 0.00093 0.00219
Yb8 0.00012 0.00372 -0.02379
Pb1 0.00135 -0.00210 0.00452
Pb2 0.01429 0.00876 0.00744
Pb3 0.00067 0.00075 0.00051
Pb4 -0.00265 0.00330 0.00908
Pb5 -0.01288 -0.00744 0.00187
Pb6 0.00036 0.00000 0.00097

Yb4 moved by -0.00038 -0.00169 -0.01490; energy -224045.901295
N1 0.00098 0.00010 -0.00003
N2 0.00142 0.00016 0.00004
N3 0.00546 0.00188 -0.03522
N4 -0.00016 -0.00050 -0.00141
N5 -0.00120 -0.00018 0.00013
N6 0.00025 0.00100 0.00008
N7 -0.00046 -0.00080 0.00000
N8 0.00039 0.00107 -0.00019
N9 0.01359 -0.01803 -0.04550
N10 -0.00010 -0.00054 0.00144
N11 -0.00122 -0.00043 0.00013
N12 -0.00054 -0.00099 0.00017
N13 0.00063 0.00006 -0.00006
N14 0.00172 0.00036 0.00004
N15 -0.00333 -0.00369 -0.03586
N16 -0.00037 -0.00017 0.00286
N17 -0.00067 -0.00012 0.00023
N18 0.00033 0.00069 -0.00031
N19 -0.00056 -0.00109 -0.00023
N20 0.00023 0.00031 -0.00014
N21 -0.01476 0.01678 -0.04547
N22 -0.00029 -0.00030 0.00142
N23 -0.00167 -0.00022 0.00024
N24 -0.00015 -0.00057 0.00000
Se1 -0.00032 -0.00053 0.00002
Se2 0.00045 -0.00033 0.00002
Se3 -0.00572 0.00837 -0.02314
Se4 -0.00007 0.00016 0.00037
Se5 0.00042 -0.00001 0.00008
Se6 0.00541 -0.00447 -0.01969
Yb1 0.00027 -0.00110 -0.00089
Yb2 -0.00677 0.00557 0.00584
Yb3 0.00005 0.00097 -0.00108
Yb4 0.01189 0.01273 0.18856
Yb5 -0.00084 0.00042 -0.00145
Yb6 -0.00437 -0.00901 0.00904
Yb7 0.00124 0.00127 -0.00059
Yb8 0.00001 -0.00416 0.02478
Pb1 -0.00121 0.00100 -0.00411
Pb2 -0.01640 -0.01022 -0.00699
Pb3 0.00063 0.00076 -0.00138
Pb4 0.00292 -0.00361 -0.00913
Pb5 0.01250 0.00750 -0.00173
Pb6 0.00036 -0.00003 -0.00091

Yb5 moved by 0.01500 -0.00003 -0.00002; energy -224045.901244
N1 0.00098 0.00010 -0.00004
N2 0.00121 0.00023 0.00027
N3 0.00036 0.00049 -0.00081
N4 0.02118 -0.00933 -0.01134
N5 -0.00121 -0.00018 0.00013
N6 0.00018 0.00069 0.00005
N7 -0.00037 -0.00061 -0.00001
N8 0.00039 0.00107 -0.00019
N9 -0.00025 0.00098 -0.00435
N10 0.01062 -0.00229 -0.00111
N11 -0.00114 -0.00039 -0.00013
N12 -0.00054 -0.00099 0.00017
N13 0.00063 0.00006 -0.00007
N14 0.00160 0.00034 -0.00023
N15 0.00110 0.00017 -0.00096
N16 0.02541 -0.01247 0.01397
N17 -0.00067 -0.00012 0.00022
N18 0.00025 0.00050 -0.00027
N19 -0.00046 -0.00081 -0.00023
N20 0.00023 0.00030 -0.00014
N21 0.00012 0.00027 0.00310
N22 0.00870 -0.00403 0.00212
N23 -0.00153 -0.00028 0.00046
N24 -0.00015 -0.00056 0.00000
Se1 0.00415 -0.00148 0.00096
Se2 0.00021 0.00050 -0.00052
Se3 0.00065 0.00058 -0.00016
Se4 0.00439 0.00015 -0.00031
Se5 -0.00046 0.00004 0.00027
Se6 0.00035 0.00012 0.00078
Yb1 0.03702 -0.00912 -0.00072
Yb2 0.00087 0.00164 0.00010
Yb3 -0.02730 0.02694 0.00116
Yb4 -0.00171 0.00167 0.00081
Yb5 -0.19592 0.00291 -0.00693
Yb6 -0.00331 -0.00122 -0.00005
Yb7 0.10369 -0.00567 0.00480
Yb8 0.00119 -0.00153 0.00039
Pb1 0.00098 -0.00158 -0.00914
Pb2 -0.00086 -0.00061 0.00028
Pb3 0.00450 0.00774 0.01875
Pb4 0.00070 -0.00088 0.00789
Pb5 -0.00037 -0.00011 0.00002
Pb6 0.00456 0.00683 -0.01899

Yb5 moved by -0.01500 0.00003 0.00002; energy -224045.901262
N1 0.00098 0.00010 -0.00004
N2 0.00131 0.00011 -0.00024
N3 0.00054 0.00038 -0.00086
N4 -0.02065 0.00732 0.00678
N5 -0.00121 -0.00018 0.00013
N6 0.00019 0.00070 0.00004
N7 -0.00037 -0.00062 -0.00002
N8 0.00038 0.00107 -0.00019
N9 0.00053 0.00023 0.00452
N10 -0.00863 0.00252 0.00142
N11 -0.00099 -0.00049 0.00035
N12 -0.00054 -0.00099 0.00017
N13 0.00063 0.00006 -0.00007
N14 0.00159 0.00043 0.00025
N15 0.00127 -0.00004 -0.00118
N16 -0.02730 0.01342 -0.01270
N17 -0.00067 -0.00012 0.00022
N18 0.00025 0.00052 -0.00027
N19 -0.00046 -0.00083 -0.00023
N20 0.00023 0.00030 -0.00013
N21 0.00121 -0.00009 -0.00441
N22 -0.01149 0.00204 -0.00175
N23 -0.00154 -0.00020 -0.00003
N24 -0.00015 -0.00056 0.00000
Se1 -0.00469 0.00033 -0.00187
Se2 0.00146 -0.00111 0.00040
Se3 0.00060 0.00054 0.00002
Se4 -0.00465 0.00024 0.00002
Se5 0.00106 -0.00107 -0.00007
Se6 0.00027 0.00007 0.00059
Yb1 -0.03680 0.00723 0.00065
Yb2 -0.00268 -0.00003 0.00067
Yb3 0.02766 -0.02459 -0.00031
Yb4 0.00034 -0.00114 0.00080
Yb5 0.19511 -0.00281 0.00867
Yb6 -0.00061 0.00092 0.00086
Yb7 -0.10182 0.00796 -0.00460
Yb8 -0.00106 0.00112 0.00048
Pb1 -0.00088 0.00052 0.00957
Pb2 -0.00079 -0.00054 0.00033
Pb3 -0.00322 -0.00609 -0.01939
Pb4 -0.00033 0.00047 -0.00799
Pb5 -0.00030 -0.00003 0.00011
Pb6 -0.00384 -0.00700 0.01927

Yb5 moved by 0.00334 0.01462 0.00003; energy -224045.901260
N1 0.00098 0.00010 -0.00004
N2 0.00135 0.00006 0.00013
N3 0.00052 0.00033 -0.00086
N4 -0.00199 0.02023 0.00566
N5 -0.00121 -0.00018 0.00013
N6 0.00019 0.00070 0.00004
N7 -0.00037 -0.00062 -0.00002
N8 0.00038 0.00106 -0.00019
N9 0.00040 0.00007 0.00469
N10 0.00085 0.01170 -0.00243
N11 -0.00093 -0.00055 -0.00005
N12 -0.00054 -0.00099 0.00017
N13 0.00063 0.00006 -0.00007
N14 0.00156 0.00044 -0.00018
N15 0.00124 -0.00008 -0.00120
N16 -0.00640 0.02808 -0.01137
N17 -0.00067 -0.00012 0.00022
N18 0.00025 0.00051 -0.00027
N19 -0.00046 -0.00083 -0.00023
N20 0.00023 0.00031 -0.00013
N21 0.00106 -0.00029 -0.00459
N22 -0.00291 0.00825 0.00217
N23 -0.00154 -0.00019 0.00041
N24 -0.00015 -0.00056 0.00000
Se1 -0.00090 -0.00265 -0.00422
Se2 0.00094 -0.00114 -0.00016
Se3 0.00061 0.00052 0.00000
Se4 0.00043 -0.00290 0.00183
Se5 0.00078 -0.00123 0.00054
Se6 0.00029 0.00007 0.00062
Yb1 -0.00232 0.03696 0.00059
Yb2 -0.00243 -0.00038 0.00076
Yb3 0.01877 0.10815 -0.00476
Yb4 0.00044 -0.00111 0.00078
Yb5 -0.04131 -0.19009 0.00816
Yb6 -0.00078 0.00137 0.00083
Yb7 0.01797 -0.03177 -0.00010
Yb8 -0.00117 0.00109 0.00049
Pb1 -0.00081 0.00069 0.01036
Pb2 -0.00079 -0.00054 0.00034
Pb3 0.00935 0.00773 0.01896
Pb4 -0.00026 0.00068 -0.00847
Pb5 -0.00030 -0.00003 0.00011
Pb6 0.00897 0.00713 -0.01866

Yb5 moved by -0.00334 -0.01462 -0.00003; energy -224045.901261
N1 0.00098 0.00010 -0.00004
N2 0.00118 0.00028 -0.00010
N3 0.00037 0.00054 -0.00080
N4 0.00260 -0.02227 -0.01023
N5 -0.00121 -0.00018 0.00013
N6 0.00018 0.00069 0.00005
N7 -0.00037 -0.00061 -0.00001
N8 0.00039 0.00107 -0.00019
N9 -0.00012 0.00114 -0.00453
N10 0.00090 -0.01119 0.00283
N11 -0.00121 -0.00032 0.00027
N12 -0.00054 -0.00099 0.00017
N13 0.00063 0.00006 -0.00007
N14 0.00163 0.00032 0.00021
N15 0.00114 0.00020 -0.00093
N16 0.00443 -0.02713 0.01273
N17 -0.00067 -0.00012 0.00022
N18 0.00025 0.00050 -0.00027
N19 -0.00047 -0.00081 -0.00023
N20 0.00023 0.00030 -0.00014
N21 0.00027 0.00047 0.00329
N22 0.00058 -0.01038 -0.00183
N23 -0.00153 -0.00029 0.00002
N24 -0.00015 -0.00057 0.00000
Se1 0.00030 0.00136 0.00336
Se2 0.00070 0.00056 0.00004
Se3 0.00064 0.00059 -0.00013
Se4 -0.00061 0.00339 -0.00205
Se5 -0.00015 0.00016 -0.00037
Se6 0.00034 0.00012 0.00075
Yb1 0.00255 -0.03889 -0.00072
Yb2 0.00062 0.00200 0.00002
Yb3 -0.01845 -0.10555 0.00406
Yb4 -0.00182 0.00165 0.00082
Yb5 0.04008 0.18994 -0.00665
Yb6 -0.00317 -0.00167 -0.00001
Yb7 -0.01586 0.03395 0.00189
Yb8 0.00130 -0.00150 0.00038
Pb1 0.00093 -0.00175 -0.00992
Pb2 -0.00086 -0.00061 0.00026
Pb3 -0.00797 -0.00625 -0.01965
Pb4 0.00061 -0.00110 0.00838
Pb5 -0.00037 -0.00011 0.00002
Pb6 -0.00833 -0.00713 0.01889

Yb5 moved by 0.00038 0.00169 0.01490; energy -224045.901296
N1 0.00099 0.00010 -0.00004
N2 0.00148 0.00017 0.00002
N3 0.00047 0.00038 -0.00201
N4 -0.01337 0.01807 0.04375
N5 -0.00121 -0.00018 0.00012
N6 0.00019 0.00082 0.00002
N7 -0.00040 -0.00077 -0.00004
N8 0.00038 0.00106 -0.00020
N9 0.00015 0.00060 -0.00032
N10 -0.00528 -0.00227 0.03444
N11 -0.00124 -0.00046 0.00009
N12 -0.00054 -0.00098 0.00017
N13 0.00064 0.00006 -0.00007
N14 0.00181 0.00041 0.00000
N15 0.00118 0.00007 -0.00225
N16 0.01528 -0.01716 0.04599
N17 -0.00067 -0.00012 0.00022
N18 0.00028 0.00066 -0.00030
N19 -0.00047 -0.00095 -0.00025
N20 0.00023 0.00030 -0.00014
N21 0.00061 0.00007 -0.00237
N22 0.00442 0.00351 0.03518
N23 -0.00175 -0.00027 0.00025
N24 -0.00015 -0.00056 -0.00001
Se1 0.00612 -0.00831 0.02275
Se2 0.00080 -0.00079 -0.00017
Se3 0.00063 0.00055 -0.00056
Se4 -0.00509 0.00474 0.02028
Se5 0.00077 -0.00050 0.00006
Se6 0.00030 0.00009 0.00017
Yb1 0.00026 0.00300 -0.02433
Yb2 -0.00115 0.00066 0.00177
Yb3 0.00256 0.01007 -0.00822
Yb4 -0.00052 0.00005 0.00159
Yb5 -0.01364 -0.01148 -0.18869
Yb6 -0.00179 0.00009 0.00183
Yb7 0.00661 -0.00367 -0.00456
Yb8 -0.00010 0.00000 0.00132
Pb1 -0.00267 0.00285 0.00949
Pb2 -0.00081 -0.00058 0.00124
Pb3 0.01605 0.01020 0.00662
Pb4 0.00150 -0.00175 0.00414
Pb5 -0.00033 -0.00006 0.00101
Pb6 -0.01253 -0.00768 0.00194

Yb5 moved by -0.00038 -0.00169 -0.01490; energy -224045.901316
N1 0.00097 0.00010 -0.00003
N2 0.00105 0.00017 0.00001
N3 0.00042 0.00049 0.00033
N4 0.01489 -0.02121 -0.04905
N5 -0.00120 -0.00017 0.00013
N6 0.00018 0.00056 0.00007
N7 -0.00034 -0.00046 0.00001
N8 0.00039 0.00107 -0.00018
N9 0.00016 0.00062 0.00046
N10 0.00494 0.00088 -0.03361
N11 -0.00089 -0.00041 0.00013
N12 -0.00054 -0.00099 0.00018
N13 0.00063 0.00006 -0.00007
N14 0.00138 0.00035 0.00002
N15 0.00120 0.00005 0.00010
N16 -0.01720 0.01814 -0.04434
N17 -0.00067 -0.00012 0.00023
N18 0.00022 0.00035 -0.00024
N19 -0.00045 -0.00068 -0.00020
N20 0.00023 0.00030 -0.00013
N21 0.00071 0.00011 0.00108
N22 -0.00492 -0.00397 -0.03438
N23 -0.00133 -0.00022 0.00018
N24 -0.00015 -0.00056 0.00001
Se1 -0.00637 0.00658 -0.02304
Se2 0.00087 0.00019 0.00002
Se3 0.00062 0.00056 0.00043
Se4 0.00447 -0.00373 -0.01968
Se5 -0.00015 -0.00055 0.00010
Se6 0.00033 0.00010 0.00120
Yb1 -0.00003 -0.00481 0.02422
Yb2 -0.00066 0.00095 -0.00099
Yb3 -0.00230 -0.00798 0.00917
Yb4 -0.00086 0.00049 0.00001
Yb5 0.01175 0.01289 0.18708
Yb6 -0.00215 -0.00039 -0.00101
Yb7 -0.00462 0.00593 0.00647
Yb8 0.00023 -0.00042 -0.00047
Pb1 0.00287 -0.00400 -0.00918
Pb2 -0.00084 -0.00057 -0.00064
Pb3 -0.01431 -0.00839 -0.00733
Pb4 -0.00118 0.00139 -0.00428
Pb5 -0.00034 -0.00008 -0.00088
Pb6 0.01295 0.00744 -0.00190

Yb6 moved by 0.01500 -0.00003 -0.00002; energy -224045.901339
N1 0.00098 0.00010 -0.00004
N2 0.00127 0.00017 0.00003
N3 0.01855 -0.00542 0.00603
N4 -0.00167 -0.00051 -0.00690
N5 -0.00120 -0.00018 0.00013
N6 0.00014 0.00069 -0.00019
N7 -0.00032 -0.00063 -0.00023
N8 0.00038 0.00107 -0.00019
N9 -0.00024 -0.00993 0.00316
N10 -0.00049 -0.00023 -0.00025
N11 -0.00107 -0.00043 0.00010
N12 -0.00054 -0.00099 0.00017
N13 0.00063 0.00006 -0.00007
N14 0.00160 0.00038 0.00001
N15 0.02285 -0.00814 -0.01039
N16 -0.00166 -0.00043 0.00502
N17 -0.00067 -0.00012 0.00022
N18 0.00029 0.00046 -0.00003
N19 -0.00052 -0.00081 0.00001
N20 0.00023 0.00030 -0.00014
N21 0.01547 -0.00201 -0.00575
N22 -0.00065 0.00010 0.00102
N23 -0.00154 -0.00024 0.00023
N24 -0.00015 -0.00056 0.00000
Se1 -0.00026 -0.00050 -0.00062
Se2 -0.00008 0.00205 -0.00319
Se3 0.00029 -0.00141 -0.00032
Se4 -0.00003 0.00018 -0.00003
Se5 -0.00258 0.00313 0.00435
Se6 0.00078 -0.00151 0.00104
Yb1 0.00186 -0.00227 -0.00004
Yb2 0.03822 -0.00850 0.00105
Yb3 -0.00336 0.00230 -0.00025
Yb4 -0.02815 0.02540 0.00122
Yb5 -0.00204 0.00180 -0.00063
Yb6 -0.18206 0.00416 0.01383
Yb7 0.00560 -0.00171 0.00018
Yb8 0.11090 -0.00508 -0.00385
Pb1 0.00337 0.00274 0.01593
Pb2 -0.00124 -0.00047 0.00705
Pb3 0.00059 0.00073 -0.00043
Pb4 0.00654 0.00623 -0.02071
Pb5 -0.00038 0.00010 -0.00648
Pb6 0.00031 -0.00003 -0.00006

Yb6 moved by -0.01500 0.00003 0.00002; energy -224045.901403
N1 0.00098 0.00010 -0.00003
N2 0.00125 0.00017 0.00000
N3 -0.01859 0.00736 -0.00864
N4 0.00149 -0.00053 0.00314
N5 -0.00121 -0.00018 0.00012
N6 0.00023 0.00069 0.00028
N7 -0.00042 -0.00061 0.00020
N8 0.00038 0.00107 -0.00019
N9 -0.00126 0.01005 -0.00313
N10 0.00035 -0.00096 0.00078
N11 -0.00105 -0.00044 0.00012
N12 -0.00054 -0.00099 0.00017
N13 0.00063 0.00006 -0.00007
N14 0.00158 0.00039 0.00002
N15 -0.01955 0.00708 0.00719
N16 0.00082 0.00002 -0.00270
N17 -0.00067 -0.00012 0.00023
N18 0.00021 0.00056 -0.00051
N19 -0.00041 -0.00084 -0.00046
N20 0.00023 0.00030 -0.00014
N21 -0.01157 0.00404 0.00417
N22 0.00005 -0.00066 -0.00050
N23 -0.00153 -0.00024 0.00020
N24 -0.00015 -0.00056 0.00000
Se1 -0.00038 -0.00057 -0.00034
Se2 0.00187 -0.00268 0.00311
Se3 0.00095 0.00254 0.00027
Se4 -0.00014 0.00011 -0.00026
Se5 0.00310 -0.00418 -0.00414
Se6 -0.00015 0.00171 0.00042
Yb1 -0.00164 0.00043 0.00005
Yb2 -0.04006 0.01021 -0.00035
Yb3 0.00373 0.00012 0.00090
Yb4 0.02682 -0.02491 0.00058
Yb5 0.00066 -0.00136 -0.00069
Yb6 0.17716 -0.00500 -0.00976
Yb7 -0.00356 0.00392 0.00140
Yb8 -0.11066 0.00457 0.00333
Pb1 -0.00330 -0.00380 -0.01547
Pb2 -0.00043 -0.00065 -0.00644
Pb3 0.00071 0.00078 -0.00043
Pb4 -0.00615 -0.00669 0.02077
Pb5 -0.00026 -0.00027 0.00664
Pb6 0.00041 0.00000 0.00012

Yb6 moved by 0.00334 0.01462 0.00003; energy -224045.901345
N1 0.00098 0.00010 -0.00004
N2 0.00127 0.00017 0.00001
N3 -0.00239 0.02271 -0.00961
N4 -0.00058 -0.00027 -0.00765
N5 -0.00121 -0.00018 0.00012
N6 0.00019 0.00071 0.00033
N7 -0.00039 -0.00064 0.00026
N8 0.00038 0.00107 -0.00019
N9 -0.01004 0.00188 0.00277
N10 -0.00001 -0.00075 0.00097
N11 -0.00108 -0.00043 0.00011
N12 -0.00054 -0.00099 0.00017
N13 0.00063 0.00006 -0.00007
N14 0.00160 0.00038 0.00002
N15 -0.00104 0.02048 0.00699
N16 -0.00084 -0.00018 0.00543
N17 -0.00067 -0.00012 0.00022
N18 0.00022 0.00051 -0.00055
N19 -0.00047 -0.00082 -0.00050
N20 0.00023 0.00030 -0.00014
N21 0.00210 0.01389 -0.00549
N22 -0.00014 -0.00056 -0.00009
N23 -0.00154 -0.00025 0.00021
N24 -0.00015 -0.00056 0.00000
Se1 -0.00024 -0.00047 -0.00065
Se2 0.00254 -0.00053 0.00428
Se3 -0.00127 0.00064 -0.00029
Se4 -0.00003 0.00020 -0.00004
Se5 0.00171 -0.00015 -0.00430
Se6 -0.00099 0.00096 0.00100
Yb1 0.00157 -0.00287 -0.00002
Yb2 -0.00007 0.04119 0.00101
Yb3 0.00044 -0.00263 -0.00034
Yb4 0.01845 0.10714 -0.00312
Yb5 -0.00203 0.00239 -0.00059
Yb6 -0.03816 -0.17860 0.01303
Yb7 0.00067 0.00588 0.00011
Yb8 0.01933 -0.03284 0.00040
Pb1 0.00393 0.00063 0.01698
Pb2 -0.00077 -0.00075 -0.00606
Pb3 0.00060 0.00068 -0.00051
Pb4 0.00788 0.00336 -0.02098
Pb5 -0.00042 -0.00059 0.00674
Pb6 0.00030 -0.00008 0.00002

Yb6 moved by -0.00334 -0.01462 -0.00003; energy -224045.901367
N1 0.00098 0.00010 -0.00004
N2 0.00126 0.00017 0.00002
N3 0.00239 -0.02075 0.00695
N4 0.00040 -0.00076 0.00387
N5 -0.00121 -0.00018 0.00013
N6 0.00018 0.00067 -0.00025
N7 -0.00035 -0.00060 -0.00029
N8 0.00038 0.00107 -0.00019
N9 0.00884 -0.00225 -0.00275
N10 -0.00014 -0.00042 -0.00044
N11 -0.00105 -0.00044 0.00011
N12 -0.00054 -0.00099 0.00017
N13 0.00063 0.00006 -0.00007
N14 0.00158 0.00039 0.00001
N15 0.00430 -0.02153 -0.01014
N16 0.00000 -0.00023 -0.00310
N17 -0.00067 -0.00012 0.00022
N18 0.00028 0.00051 0.00002
N19 -0.00045 -0.00082 0.00004
N20 0.00023 0.00030 -0.00014
N21 0.00163 -0.01156 0.00387
N22 -0.00046 0.00000 0.00062
N23 -0.00153 -0.00024 0.00022
N24 -0.00015 -0.00056 0.00000
Se1 -0.00039 -0.00059 -0.00031
Se2 -0.00083 -0.00016 -0.00438
Se3 0.00253 0.00046 0.00024
Se4 -0.00014 0.00010 -0.00025
Se5 -0.00117 -0.00081 0.00453
Se6 0.00163 -0.00075 0.00047
Yb1 -0.00133 0.00102 0.00003
Yb2 -0.00166 -0.03961 -0.00032
Yb3 -0.00007 0.00505 0.00099
Yb4 -0.01990 -0.10646 0.00334
Yb5 0.00064 -0.00194 -0.00073
Yb6 0.03343 0.17764 -0.00898
Yb7 0.00138 -0.00368 0.00145
Yb8 -0.01923 0.03247 0.00068
Pb1 -0.00378 -0.00177 -0.01645
Pb2 -0.00091 -0.00038 0.00669
Pb3 0.00070 0.00083 -0.00035
Pb4 -0.00764 -0.00367 0.02108
Pb5 -0.00023 0.00043 -0.00660
Pb6 0.00042 0.00006 0.00004

Yb6 moved by 0.00038 0.00169 0.01490; energy -224045.901699
N1 0.00098 0.00010 -0.00004
N2 0.00107 0.00018 -0.00001
N3 0.01209 -0.01233 0.04023
N4 0.00075 -0.00046 -0.00291
N5 -0.00121 -0.00018 0.00012
N6 0.00020 0.00074 0.00003
N7 -0.00037 -0.00073 -0.00001
N8 0.00038 0.00106 -0.00019
N9 0.00275 0.00389 0.03319
N10 0.00030 -0.00098 -0.00154
N11 -0.00088 -0.00044 0.00008
N12 -0.00054 -0.00098 0.00017
N13 0.00063 0.00006 -0.00007
N14 0.00144 0.00041 -0.00002
N15 -0.01251 0.01896 0.04358
N16 -0.00094 0.00004 0.00308
N17 -0.00067 -0.00012 0.00022
N18 0.00025 0.00062 -0.00033
N19 -0.00047 -0.00086 -0.00031
N20 0.00023 0.00030 -0.00014
N21 -0.00409 -0.00274 0.02825
N22 -0.00058 0.00017 -0.00165
N23 -0.00138 -0.00027 0.00018
N24 -0.00015 -0.00056 0.00000
Se1 -0.00034 -0.00056 -0.00119
Se2 0.00196 -0.00299 0.00894
Se3 -0.00168 -0.00107 0.00016
Se4 -0.00004 0.00018 -0.00072
Se5 0.00020 0.00024 0.00527
Se6 0.00227 0.00183 0.00131
Yb1 0.00072 -0.00175 0.00165
Yb2 -0.00130 0.00493 -0.02383
Yb3 -0.00061 0.00019 0.00261
Yb4 0.00225 0.00759 -0.00762
Yb5 -0.00130 0.00100 0.00073
Yb6 0.00532 -0.01128 -0.13587
Yb7 0.00182 0.00211 0.00364
Yb8 -0.00292 -0.00221 -0.00837
Pb1 0.00487 0.00620 0.00329
Pb2 0.00209 -0.00394 0.00474
Pb3 0.00065 0.00074 0.00078
Pb4 -0.00868 -0.01052 -0.00483
Pb5 -0.00293 0.00352 0.00610
Pb6 0.00034 -0.00003 0.00124

Yb6 moved by -0.00038 -0.00169 -0.01490; energy -224045.901688
N1 0.00097 0.00010 -0.00003
N2 0.00145 0.00016 0.00004
N3 -0.01230 0.01459 -0.04271
N4 -0.00092 -0.00056 -0.00085
N5 -0.00120 -0.00017 0.00013
N6 0.00017 0.00065 0.00006
N7 -0.00037 -0.00051 -0.00003
N8 0.00039 0.00107 -0.00019
N9 -0.00237 -0.00261 -0.03271
N10 -0.00045 -0.00019 0.00208
N11 -0.00125 -0.00043 0.00014
N12 -0.00054 -0.00099 0.00017
N13 0.00063 0.00006 -0.00007
N14 0.00175 0.00035 0.00004
N15 0.01655 -0.02093 -0.04705
N16 0.00009 -0.00046 -0.00068
N17 -0.00067 -0.00012 0.00023
N18 0.00026 0.00040 -0.00021
N19 -0.00045 -0.00079 -0.00014
N20 0.00023 0.00030 -0.00014
N21 0.00522 0.00277 -0.02926
N22 -0.00002 -0.00073 0.00218
N23 -0.00169 -0.00021 0.00025
N24 -0.00015 -0.00056 0.00000
Se1 -0.00030 -0.00051 0.00023
Se2 -0.00003 0.00205 -0.00858
Se3 0.00304 0.00227 -0.00022
Se4 -0.00013 0.00012 0.00043
Se5 0.00013 -0.00105 -0.00466
Se6 -0.00173 -0.00172 0.00014
Yb1 -0.00048 -0.00012 -0.00165
Yb2 -0.00051 -0.00333 0.02445
Yb3 0.00095 0.00220 -0.00197
Yb4 -0.00372 -0.00736 0.00957
Yb5 -0.00009 -0.00054 -0.00207
Yb6 -0.00955 0.01219 0.13674
Yb7 0.00024 0.00011 -0.00209
Yb8 0.00301 0.00185 0.00961
Pb1 -0.00458 -0.00714 -0.00283
Pb2 -0.00383 0.00289 -0.00411
Pb3 0.00065 0.00077 -0.00164
Pb4 0.00883 0.00995 0.00457
Pb5 0.00234 -0.00377 -0.00599
Pb6 0.00038 0.00000 -0.00118

Yb7 moved by 0.01500 -0.00003 -0.00002; energy -224045.901389
N1 0.00098 0.00010 -0.00004
N2 0.00128 0.00019 -0.00025
N3 0.00036 0.00062 -0.00043
N4 -0.00584 -0.01465 -0.00562
N5 -0.00121 -0.00018 0.00013
N6 0.00019 0.00069 0.00005
N7 -0.00038 -0.00062 -0.00001
N8 0.00038 0.00107 -0.00019
N9 0.00022 0.00015 0.00625
N10 0.02303 -0.00984 -0.01164
N11 -0.00109 -0.00041 0.00036
N12 -0.00054 -0.00099 0.00017
N13 0.00063 0.00006 -0.00007
N14 0.00160 0.00038 0.00029
N15 0.00117 0.00005 -0.00182
N16 0.01323 -0.00344 0.00749
N17 -0.00067 -0.00012 0.00022
N18 0.00025 0.00051 -0.00027
N19 -0.00046 -0.00083 -0.00023
N20 0.00023 0.00030 -0.00014
N21 0.00088 -0.00009 -0.00501
N22 0.02462 -0.01065 0.01295
N23 -0.00157 -0.00025 -0.00008
N24 -0.00015 -0.00057 0.00000
Se1 -0.00168 0.00117 -0.00087
Se2 0.00033 0.00074 -0.00412
Se3 0.00059 0.00058 0.00013
Se4 -0.00172 0.00184 -0.00009
Se5 0.00064 0.00015 0.00377
Se6 0.00029 0.00013 0.00060
Yb1 -0.02760 0.02297 0.00002
Yb2 -0.00497 0.00190 0.00094
Yb3 0.03940 -0.00708 -0.00039
Yb4 0.00108 -0.00171 0.00076
Yb5 0.10210 -0.00583 0.00377
Yb6 0.00259 -0.00156 0.00126
Yb7 -0.17841 0.01649 -0.01234
Yb8 -0.00176 0.00164 0.00043
Pb1 0.00635 0.00646 0.02169
Pb2 -0.00079 -0.00057 0.00029
Pb3 0.00222 -0.00085 -0.00708
Pb4 0.00262 0.00350 -0.01698
Pb5 -0.00028 -0.00007 0.00014
Pb6 0.00180 -0.00135 0.00594

Yb7 moved by -0.01500 0.00003 0.00002; energy -224045.901364
N1 0.00098 0.00010 -0.00004
N2 0.00125 0.00015 0.00028
N3 0.00053 0.00026 -0.00125
N4 0.00402 0.01273 0.00211
N5 -0.00121 -0.00018 0.00013
N6 0.00018 0.00069 0.00004
N7 -0.00036 -0.00062 -0.00002
N8 0.00039 0.00107 -0.00019
N9 0.00009 0.00106 -0.00601
N10 -0.02404 0.00979 0.01325
N11 -0.00105 -0.00046 -0.00015
N12 -0.00054 -0.00099 0.00017
N13 0.00063 0.00006 -0.00007
N14 0.00159 0.00038 -0.00026
N15 0.00122 0.00006 -0.00032
N16 -0.01143 0.00486 -0.00471
N17 -0.00067 -0.00012 0.00022
N18 0.00025 0.00050 -0.00027
N19 -0.00046 -0.00081 -0.00022
N20 0.00023 0.00031 -0.00014
N21 0.00045 0.00029 0.00376
N22 -0.02444 0.00899 -0.01137
N23 -0.00151 -0.00024 0.00051
N24 -0.00015 -0.00056 0.00000
Se1 0.00107 -0.00218 -0.00013
Se2 0.00127 -0.00126 0.00395
Se3 0.00066 0.00053 -0.00025
Se4 0.00154 -0.00160 -0.00023
Se5 0.00005 -0.00130 -0.00368
Se6 0.00033 0.00006 0.00078
Yb1 0.02786 -0.02487 -0.00017
Yb2 0.00315 -0.00030 -0.00015
Yb3 -0.03907 0.00957 0.00113
Yb4 -0.00246 0.00225 0.00085
Yb5 -0.10338 0.00620 -0.00366
Yb6 -0.00654 0.00125 -0.00040
Yb7 0.17941 -0.01512 0.01033
Yb8 0.00189 -0.00205 0.00044
Pb1 -0.00618 -0.00766 -0.02155
Pb2 -0.00085 -0.00058 0.00031
Pb3 -0.00092 0.00236 0.00620
Pb4 -0.00235 -0.00384 0.01672
Pb5 -0.00039 -0.00007 -0.00001
Pb6 -0.00108 0.00133 -0.00594

Yb7 moved by 0.00334 0.01462 0.00003; energy -224045.901410
N1 0.00098 0.00010 -0.00004
N2 0.00126 0.00011 0.00023
N3 0.00071 0.00010 -0.00164
N4 -0.01560 -0.00174 -0.00582
N5 -0.00121 -0.00018 0.00012
N6 0.00019 0.00069 0.00003
N7 -0.00037 -0.00062 -0.00003
N8 0.00038 0.00106 -0.00019
N9 -0.00013 -0.00072 0.00545
N10 -0.00413 0.02607 0.01307
N11 -0.00104 -0.00049 -0.00013
N12 -0.00054 -0.00099 0.00017
N13 0.00063 0.00006 -0.00007
N14 0.00160 0.00041 -0.00025
N15 0.00141 -0.00025 -0.00058
N16 -0.00077 0.01479 0.00772
N17 -0.00067 -0.00012 0.00022
N18 0.00025 0.00051 -0.00026
N19 -0.00046 -0.00083 -0.00022
N20 0.00023 0.00031 -0.00014
N21 0.00036 -0.00101 -0.00453
N22 -0.00375 0.02323 -0.01059
N23 -0.00155 -0.00022 0.00046
N24 -0.00015 -0.00056 0.00000
Se1 0.00093 -0.00228 -0.00088
Se2 0.00238 -0.00226 0.00265
Se3 0.00062 0.00051 0.00011
Se4 0.00114 -0.00192 -0.00011
Se5 0.00231 -0.00393 -0.00325
Se6 0.00032 0.00006 0.00057
Yb1 0.01816 0.10246 0.00476
Yb2 -0.00073 -0.00323 0.00105
Yb3 -0.00034 0.04171 -0.00059
Yb4 0.00052 -0.00160 0.00076
Yb5 0.01545 -0.03237 -0.00091
Yb6 -0.00368 0.00492 0.00104
Yb7 -0.02428 -0.17497 -0.01294
Yb8 -0.00106 0.00178 0.00049
Pb1 0.00829 0.00457 0.02112
Pb2 -0.00080 -0.00050 0.00038
Pb3 -0.00028 0.00257 0.00567
Pb4 0.00445 0.00283 -0.01628
Pb5 -0.00032 -0.00001 0.00005
Pb6 -0.00079 0.00199 -0.00673

Yb7 moved by -0.00334 -0.01462 -0.00003; energy -224045.901376
N1 0.00098 0.00010 -0.00004
N2 0.00126 0.00023 -0.00020
N3 0.00018 0.00079 -0.00003
N4 0.01423 -0.00065 0.00230
N5 -0.00121 -0.00018 0.00013
N6 0.00018 0.00069 0.00005
N7 -0.00037 -0.00061 -0.00001
N8 0.00039 0.00107 -0.00019
N9 0.00044 0.00193 -0.00524
N10 0.00307 -0.02618 -0.01146
N11 -0.00110 -0.00038 0.00035
N12 -0.00054 -0.00099 0.00017
N13 0.00063 0.00006 -0.00007
N14 0.00159 0.00035 0.00027
N15 0.00098 0.00036 -0.00156
N16 0.00226 -0.01309 -0.00497
N17 -0.00067 -0.00012 0.00022
N18 0.00025 0.00050 -0.00028
N19 -0.00046 -0.00081 -0.00024
N20 0.00023 0.00030 -0.00014
N21 0.00097 0.00121 0.00327
N22 0.00402 -0.02490 0.01216
N23 -0.00153 -0.00026 -0.00004
N24 -0.00015 -0.00057 0.00000
Se1 -0.00152 0.00123 -0.00012
Se2 -0.00072 0.00181 -0.00286
Se3 0.00063 0.00061 -0.00024
Se4 -0.00138 0.00221 -0.00021
Se5 -0.00170 0.00279 0.00337
Se6 0.00031 0.00014 0.00081
Yb1 -0.01799 -0.10419 -0.00333
Yb2 -0.00109 0.00484 -0.00027
Yb3 0.00078 -0.03936 0.00133
Yb4 -0.00190 0.00214 0.00084
Yb5 -0.01686 0.03286 -0.00056
Yb6 -0.00026 -0.00523 -0.00019
Yb7 0.02528 0.17626 0.01095
Yb8 0.00119 -0.00220 0.00036
Pb1 -0.00823 -0.00558 -0.02092
Pb2 -0.00085 -0.00065 0.00022
Pb3 0.00159 -0.00106 -0.00659
Pb4 -0.00411 -0.00327 0.01608
Pb5 -0.00035 -0.00013 0.00008
Pb6 0.00150 -0.00202 0.00677

Yb7 moved by 0.00038 0.00169 0.01490; energy -224045.901461
N1 0.00099 0.00010 -0.00004
N2 0.00112 0.00018 0.00002
N3 0.00014 0.00064 -0.00274
N4 -0.00521 -0.00315 0.03235
N5 -0.00121 -0.00018 0.00012
N6 0.00019 0.00084 0.00001
N7 -0.00040 -0.00079 -0.00004
N8 0.00038 0.00107 -0.00019
N9 -0.00013 -0.00021 0.00043
N10 -0.01703 0.02308 0.05169
N11 -0.00092 -0.00046 0.00005
N12 -0.00054 -0.00099 0.00017
N13 0.00063 0.00006 -0.00007
N14 0.00145 0.00041 -0.00005
N15 0.00138 -0.00030 -0.00276
N16 0.00383 0.00446 0.03337
N17 -0.00067 -0.00012 0.00022
N18 0.00028 0.00067 -0.00030
N19 -0.00047 -0.00097 -0.00025
N20 0.00023 0.00030 -0.00014
N21 0.00016 0.00029 0.00022
N22 0.01464 -0.01688 0.04737
N23 -0.00139 -0.00026 0.00021
N24 -0.00015 -0.00056 0.00000
Se1 -0.00009 -0.00063 0.00067
Se2 0.00384 -0.00234 0.00906
Se3 0.00061 0.00052 -0.00069
Se4 0.00023 0.00004 0.00164
Se5 -0.00095 0.00078 0.00723
Se6 0.00036 0.00014 0.00013
Yb1 0.00141 0.01654 -0.00591
Yb2 -0.00003 0.00095 0.00273
Yb3 0.00136 0.00682 -0.02387
Yb4 -0.00089 0.00060 0.00214
Yb5 0.00583 -0.00562 -0.00617
Yb6 -0.00276 -0.00011 0.00346
Yb7 -0.01290 -0.02880 -0.16627
Yb8 0.00044 -0.00044 0.00202
Pb1 0.01374 0.00710 -0.00098
Pb2 -0.00083 -0.00056 0.00148
Pb3 -0.00271 0.00452 0.00726
Pb4 -0.00657 -0.00289 -0.00105
Pb5 -0.00034 -0.00009 0.00124
Pb6 0.00295 -0.00371 0.00617

Yb7 moved by -0.00038 -0.00169 -0.01490; energy -224045.901437
N1 0.00097 0.00010 -0.00003
N2 0.00141 0.00016 0.00001
N3 0.00075 0.00024 0.00106
N4 0.00513 0.00218 -0.03639
N5 -0.00120 -0.00017 0.00013
N6 0.00017 0.00054 0.00007
N7 -0.00034 -0.00044 0.00001
N8 0.00039 0.00107 -0.00019
N9 0.00045 0.00143 -0.00024
N10 0.01491 -0.02197 -0.04951
N11 -0.00121 -0.00041 0.00016
N12 -0.00054 -0.00099 0.00017
N13 0.00063 0.00006 -0.00007
N14 0.00174 0.00036 0.00007
N15 0.00101 0.00042 0.00060
N16 -0.00471 -0.00490 -0.03137
N17 -0.00067 -0.00012 0.00023
N18 0.00022 0.00033 -0.00024
N19 -0.00045 -0.00066 -0.00020
N20 0.00023 0.00030 -0.00013
N21 0.00117 -0.00010 -0.00150
N22 -0.01405 0.01464 -0.04584
N23 -0.00168 -0.00022 0.00022
N24 -0.00015 -0.00056 0.00000
Se1 -0.00049 -0.00039 -0.00162
Se2 -0.00241 0.00208 -0.00965
Se3 0.00064 0.00059 0.00057
Se4 -0.00048 0.00019 -0.00191
Se5 0.00179 -0.00220 -0.00758
Se6 0.00027 0.00005 0.00126
Yb1 -0.00107 -0.01801 0.00568
Yb2 -0.00179 0.00066 -0.00193
Yb3 -0.00101 -0.00441 0.02468
Yb4 -0.00048 -0.00007 -0.00054
Yb5 -0.00710 0.00604 0.00459
Yb6 -0.00117 -0.00019 -0.00261
Yb7 0.01569 0.03017 0.16697
Yb8 -0.00032 0.00003 -0.00116
Pb1 -0.01395 -0.00840 0.00137
Pb2 -0.00081 -0.00059 -0.00088
Pb3 0.00394 -0.00295 -0.00805
Pb4 0.00704 0.00261 0.00099
Pb5 -0.00033 -0.00004 -0.00111
Pb6 -0.00219 0.00361 -0.00608

Yb8 moved by 0.01500 -0.00003 -0.00002; energy -224045.901252
N1 0.00098 0.00010 -0.00003
N2 0.00126 0.00017 0.00001
N3 0.00916 -0.00341 0.00009
N4 0.00033 -0.00102 0.00297
N5 -0.00121 -0.00018 0.00012
N6 0.00023 0.00066 0.00023
N7 -0.00047 -0.00052 0.00010
N8 0.00038 0.00107 -0.00019
N9 0.01923 -0.00753 0.00779
N10 -0.00004 -0.00066 0.00028
N11 -0.00106 -0.00044 0.00011
N12 -0.00054 -0.00099 0.00017
N13 0.00064 0.00006 -0.00007
N14 0.00159 0.00039 0.00001
N15 0.01367 -0.00134 -0.00348
N16 -0.00020 -0.00055 -0.00300
N17 -0.00067 -0.00012 0.00023
N18 0.00017 0.00069 -0.00043
N19 -0.00041 -0.00086 -0.00042
N20 0.00023 0.00030 -0.00014
N21 0.02437 -0.01043 -0.01115
N22 -0.00031 -0.00036 0.00007
N23 -0.00153 -0.00024 0.00021
N24 -0.00015 -0.00056 0.00000
Se1 -0.00034 -0.00056 -0.00041
Se2 0.00094 -0.00081 0.00010
Se3 -0.00139 0.00081 -0.00274
Se4 -0.00011 0.00012 -0.00019
Se5 0.00047 -0.00098 -0.00012
Se6 -0.00271 0.00179 0.00112
Yb1 -0.00111 0.00047 0.00009
Yb2 -0.02862 0.02612 0.00064
Yb3 0.00200 0.00229 0.00080
Yb4 0.03589 -0.01043 0.00078
Yb5 0.00051 -0.00132 -0.00067
Yb6 0.10854 -0.00570 -0.00390
Yb7 -0.00086 0.00030 0.00136
Yb8 -0.19538 0.00037 0.00695
Pb1 -0.00017 -0.00011 -0.00780
Pb2 0.00761 0.00621 -0.01823
Pb3 0.00068 0.00078 -0.00041
Pb4 0.00018 -0.00010 0.00989
Pb5 0.00779 0.00653 0.01917
Pb6 0.00040 0.00001 0.00007

Yb8 moved by -0.01500 0.00003 0.00002; energy -224045.901245
N1 0.00098 0.00010 -0.00004
N2 0.00127 0.00017 0.00002
N3 -0.00668 0.00545 -0.00181
N4 -0.00049 -0.00001 -0.00668
N5 -0.00120 -0.00018 0.00013
N6 0.00014 0.00072 -0.00014
N7 -0.00027 -0.00072 -0.00013
N8 0.00038 0.00107 -0.00019
N9 -0.01813 0.00770 -0.00662
N10 -0.00011 -0.00052 0.00023
N11 -0.00107 -0.00043 0.00011
N12 -0.00054 -0.00099 0.00017
N13 0.00063 0.00006 -0.00006
N14 0.00160 0.00038 0.00001
N15 -0.01356 -0.00032 0.00134
N16 -0.00064 0.00015 0.00535
N17 -0.00067 -0.00012 0.00022
N18 0.00033 0.00032 -0.00011
N19 -0.00051 -0.00078 -0.00003
N20 0.00023 0.00030 -0.00014
N21 -0.02394 0.01203 0.01068
N22 -0.00030 -0.00020 0.00044
N23 -0.00154 -0.00024 0.00022
N24 -0.00015 -0.00056 0.00000
Se1 -0.00030 -0.00051 -0.00055
Se2 0.00079 0.00022 -0.00030
Se3 0.00284 0.00017 0.00252
Se4 -0.00006 0.00018 -0.00008
Se5 0.00010 -0.00003 0.00023
Se6 0.00307 -0.00154 0.00020
Yb1 0.00134 -0.00231 -0.00006
Yb2 0.02686 -0.02441 0.00013
Yb3 -0.00163 0.00013 -0.00010
Yb4 -0.03716 0.01104 0.00087
Yb5 -0.00189 0.00177 -0.00064
Yb6 -0.11268 0.00538 0.00617
Yb7 0.00291 0.00191 0.00028
Yb8 0.19637 -0.00068 -0.00880
Pb1 0.00028 -0.00094 0.00823
Pb2 -0.00921 -0.00727 0.01866
Pb3 0.00061 0.00073 -0.00046
Pb4 0.00016 -0.00034 -0.01005
Pb5 -0.00853 -0.00676 -0.01920
Pb6 0.00032 -0.00005 -0.00001

Yb8 moved by 0.00334 0.01462 0.00003; energy -224045.901242
N1 0.00098 0.00010 -0.00004
N2 0.00126 0.00017 0.00002
N3 0.00053 0.01101 -0.00053
N4 -0.00071 -0.00019 -0.00598
N5 -0.00121 -0.00018 0.00013
N6 0.00015 0.00071 0.00028
N7 -0.00032 -0.00067 0.00024
N8 0.00038 0.00106 -0.00019
N9 -0.00367 0.02103 -0.00682
N10 -0.00017 -0.00055 0.00030
N11 -0.00107 -0.00043 0.00011
N12 -0.00054 -0.00098 0.00017
N13 0.00063 0.00006 -0.00007
N14 0.00160 0.00038 0.00001
N15 0.00245 0.01072 -0.00139
N16 -0.00091 -0.00007 0.00463
N17 -0.00067 -0.00012 0.00022
N18 0.00028 0.00043 -0.00052
N19 -0.00051 -0.00081 -0.00046
N20 0.00023 0.00030 -0.00014
N21 -0.00664 0.02693 0.01108
N22 -0.00035 -0.00025 0.00035
N23 -0.00154 -0.00024 0.00022
N24 -0.00015 -0.00056 0.00000
Se1 -0.00029 -0.00050 -0.00050
Se2 0.00081 0.00002 -0.00022
Se3 0.00123 0.00529 0.00121
Se4 -0.00006 0.00018 -0.00009
Se5 -0.00013 -0.00038 -0.00031
Se6 0.00174 0.00483 0.00036
Yb1 0.00122 -0.00194 -0.00001
Yb2 0.01655 0.10521 0.00674
Yb3 -0.00065 -0.00016 0.00005
Yb4 -0.00067 0.03780 0.00004
Yb5 -0.00169 0.00146 -0.00062
Yb6 0.01790 -0.03302 0.00099
Yb7 0.00239 0.00248 0.00050
Yb8 -0.04307 -0.19179 -0.00846
Pb1 0.00030 -0.00080 0.00842
Pb2 0.00650 0.00157 -0.01861
Pb3 0.00061 0.00072 -0.00048
Pb4 0.00023 -0.00041 -0.00950
Pb5 0.00668 0.00173 0.01883
Pb6 0.00032 -0.00005 -0.00002

Yb8 moved by -0.00334 -0.01462 -0.00003; energy -224045.901249
N1 0.00098 0.00010 -0.00003
N2 0.00126 0.00017 0.00001
N3 0.00208 -0.00843 -0.00116
N4 0.00054 -0.00084 0.00232
N5 -0.00121 -0.00018 0.00012
N6 0.00022 0.00068 -0.00019
N7 -0.00042 -0.00057 -0.00027
N8 0.00038 0.00107 -0.00019
N9 0.00468 -0.02075 0.00797
N10 0.00003 -0.00063 0.00022
N11 -0.00106 -0.00044 0.00011
N12 -0.00054 -0.00099 0.00017
N13 0.00063 0.00006 -0.00007
N14 0.00159 0.00039 0.00001
N15 -0.00208 -0.01251 -0.00062
N16 0.00006 -0.00034 -0.00226
N17 -0.00067 -0.00012 0.00023
N18 0.00023 0.00059 -0.00002
N19 -0.00041 -0.00083 0.00001
N20 0.00023 0.00030 -0.00014
N21 0.00684 -0.02556 -0.01145
N22 -0.00026 -0.00031 0.00017
N23 -0.00153 -0.00024 0.00021
N24 -0.00015 -0.00056 0.00000
Se1 -0.00035 -0.00057 -0.00045
Se2 0.00090 -0.00060 -0.00002
Se3 0.00005 -0.00431 -0.00127
Se4 -0.00011 0.00012 -0.00018
Se5 0.00071 -0.00067 0.00038
Se6 -0.00120 -0.00452 0.00096
Yb1 -0.00100 0.00010 0.00003
Yb2 -0.01832 -0.10329 -0.00443
Yb3 0.00102 0.00258 0.00065
Yb4 -0.00063 -0.03728 0.00160
Yb5 0.00032 -0.00101 -0.00071
Yb6 -0.02180 0.03268 -0.00029
Yb7 -0.00034 -0.00027 0.00114
Yb8 0.04378 0.19109 0.00632
Pb1 -0.00020 -0.00025 -0.00799
Pb2 -0.00799 -0.00276 0.01900
Pb3 0.00068 0.00079 -0.00039
Pb4 0.00013 -0.00001 0.00935
Pb5 -0.00752 -0.00182 -0.01892
Pb6 0.00040 0.00002 0.00006

Yb8 moved by 0.00038 0.00169 0.01490; energy -224045.901367
N1 0.00099 0.00010 -0.00004
N2 0.00111 0.00018 -0.00001
N3 0.00426 0.00591 0.03274
N4 -0.00028 -0.00022 -0.00326
N5 -0.00122 -0.00018 0.00012
N6 0.00011 0.00051 0.00010
N7 -0.00032 -0.00044 0.00001
N8 0.00038 0.00106 -0.00019
N9 0.01369 -0.01493 0.04300
N10 -0.00006 -0.00067 -0.00100
N11 -0.00091 -0.00044 0.00008
N12 -0.00054 -0.00098 0.00017
N13 0.00063 0.00006 -0.00007
N14 0.00146 0.00041 -0.00001
N15 -0.00260 -0.00301 0.03235
N16 -0.00029 -0.00046 0.00082
N17 -0.00067 -0.00012 0.00022
N18 0.00021 0.00033 -0.00029
N19 -0.00040 -0.00063 -0.00023
N20 0.00023 0.00030 -0.00014
N21 -0.01665 0.02417 0.04668
N22 -0.00031 -0.00022 -0.00103
N23 -0.00140 -0.00027 0.00019
N24 -0.00015 -0.00056 0.00000
Se1 -0.00032 -0.00053 -0.00099
Se2 0.00104 0.00002 -0.00036
Se3 -0.00394 0.00775 0.02236
Se4 -0.00007 0.00016 -0.00062
Se5 -0.00006 -0.00065 -0.00051
Se6 0.00302 -0.00421 0.01937
Yb1 0.00027 -0.00110 0.00076
Yb2 0.00137 0.01732 -0.00548
Yb3 0.00008 0.00097 0.00192
Yb4 -0.00138 0.00536 -0.02352
Yb5 -0.00085 0.00044 0.00024
Yb6 -0.00324 -0.00328 -0.00866
Yb7 0.00119 0.00133 0.00234
Yb8 0.00234 -0.03191 -0.17814
Pb1 -0.00082 0.00064 0.00439
Pb2 -0.01079 -0.01161 0.00255
Pb3 0.00064 0.00074 0.00053
Pb4 0.00222 -0.00297 0.00511
Pb5 0.01166 0.01170 0.00748
Pb6 0.00036 -0.00002 0.00099

Yb8 moved by -0.00038 -0.00169 -0.01490; energy -224045.901351
N1 0.00097 0.00010 -0.00003
N2 0.00142 0.00016 0.00004
N3 -0.00351 -0.00513 -0.03471
N4 0.00009 -0.00083 -0.00043
N5 -0.00120 -0.00018 0.00013
N6 0.00027 0.00088 -0.00001
N7 -0.00042 -0.00079 -0.00004
N8 0.00039 0.00107 -0.00019
N9 -0.01231 0.01472 -0.04192
N10 -0.00007 -0.00052 0.00152
N11 -0.00122 -0.00043 0.00014
N12 -0.00054 -0.00099 0.00017
N13 0.00063 0.00006 -0.00006
N14 0.00173 0.00036 0.00004
N15 0.00521 0.00329 -0.03480
N16 -0.00056 0.00005 0.00157
N17 -0.00067 -0.00012 0.00023
N18 0.00029 0.00069 -0.00025
N19 -0.00053 -0.00102 -0.00022
N20 0.00023 0.00031 -0.00014
N21 0.01631 -0.02197 -0.04676
N22 -0.00030 -0.00033 0.00154
N23 -0.00167 -0.00022 0.00024
N24 -0.00015 -0.00057 0.00000
Se1 -0.00032 -0.00054 0.00004
Se2 0.00066 -0.00058 0.00021
Se3 0.00587 -0.00728 -0.02345
Se4 -0.00009 0.00014 0.00033
Se5 0.00062 -0.00042 0.00065
Se6 -0.00285 0.00488 -0.01863
Yb1 -0.00003 -0.00075 -0.00076
Yb2 -0.00309 -0.01539 0.00596
Yb3 0.00029 0.00144 -0.00126
Yb4 -0.00003 -0.00480 0.02526
Yb5 -0.00053 0.00001 -0.00155
Yb6 -0.00061 0.00293 0.00915
Yb7 0.00086 0.00088 -0.00073
Yb8 -0.00195 0.03082 0.17975
Pb1 0.00092 -0.00167 -0.00400
Pb2 0.00940 0.01072 -0.00194
Pb3 0.00066 0.00077 -0.00139
Pb4 -0.00181 0.00250 -0.00527
Pb5 -0.01275 -0.01219 -0.00753
Pb6 0.00036 -0.00001 -0.00093

Pb1 moved by 0.01500 -0.00003 -0.00002; energy -224045.902220
N1 0.00098 0.00010 -0.00003
N2 0.00127 0.00018 0.00001
N3 0.00027 0.00048 -0.00023
N4 0.00833 0.00069 0.00364
N5 -0.00120 -0.00018 0.00013
N6 0.00019 0.00068 0.00005
N7 -0.00037 -0.00061 -0.00002
N8 0.00038 0.00106 -0.00019
N9 -0.00127 0.00050 0.00027
N10 0.00021 -0.00091 -0.00026
N11 -0.00107 -0.00044 0.00011
N12 -0.00054 -0.00098 0.00017
N13 0.00063 0.00006 -0.00007
N14 0.00159 0.00038 0.00002
N15 0.00115 -0.00012 -0.00057
N16 -0.00208 0.00013 0.00066
N17 -0.00067 -0.00012 0.00022
N18 0.00025 0.00050 -0.00027
N19 -0.00046 -0.00081 -0.00023
N20 0.00023 0.00030 -0.00014
N21 0.00208 -0.00007 -0.00381
N22 -0.00022 -0.00004 -0.00028
N23 -0.00153 -0.00024 0.00022
N24 -0.00015 -0.00056 0.00000
Se1 -0.00058 -0.00065 -0.00039
Se2 -0.00032 0.00291 -0.00004
Se3 0.00070 0.00062 -0.00012
Se4 0.00003 0.00014 -0.00007
Se5 0.03327 0.00059 0.00017
Se6 0.00018 0.00000 0.00050
Yb1 0.00005 -0.00074 0.00203
Yb2 0.00149 0.00463 -0.00739
Yb3 0.00650 0.00778 -0.00908
Yb4 0.00000 -0.00044 0.00217
Yb5 0.00031 -0.00094 -0.00340
Yb6 0.00145 0.00295 0.00465
Yb7 0.00720 0.00820 0.01391
Yb8 -0.00016 0.00011 -0.00048
Pb1 -0.06672 -0.01482 -0.00235
Pb2 -0.00076 -0.00060 0.00018
Pb3 0.00064 0.00079 -0.00033
Pb4 0.00869 -0.01039 0.00058
Pb5 -0.00036 0.00000 -0.00008
Pb6 0.00037 -0.00006 0.00011

Pb1 moved by -0.01500 0.00003 0.00002; energy -224045.902225
N1 0.00098 0.00010 -0.00003
N2 0.00126 0.00017 0.00002
N3 0.00064 0.00038 -0.00137
N4 -0.00854 -0.00178 -0.00734
N5 -0.00120 -0.00018 0.00013
N6 0.00019 0.00070 0.00004
N7 -0.00037 -0.00063 -0.00001
N8 0.00038 0.00106 -0.00019
N9 0.00159 0.00072 -0.00009
N10 -0.00034 -0.00027 0.00075
N11 -0.00107 -0.00043 0.00011
N12 -0.00054 -0.00098 0.00017
N13 0.00063 0.00006 -0.00007
N14 0.00161 0.00038 0.00001
N15 0.00123 0.00025 -0.00156
N16 0.00122 -0.00054 0.00161
N17 -0.00067 -0.00012 0.00022
N18 0.00025 0.00051 -0.00026
N19 -0.00047 -0.00083 -0.00022
N20 0.00023 0.00030 -0.00014
N21 -0.00075 0.00024 0.00246
N22 -0.00038 -0.00051 0.00072
N23 -0.00155 -0.00025 0.00021
N24 -0.00015 -0.00056 0.00000
Se1 -0.00006 -0.00041 -0.00054
Se2 0.00194 -0.00325 -0.00013
Se3 0.00056 0.00050 -0.00002
Se4 -0.00019 0.00016 -0.00020
Se5 -0.03121 -0.00211 -0.00001
Se6 0.00045 0.00019 0.00087
Yb1 0.00008 -0.00103 -0.00207
Yb2 -0.00347 -0.00285 0.00804
Yb3 -0.00591 -0.00548 0.01002
Yb4 -0.00136 0.00096 -0.00051
Yb5 -0.00161 0.00130 0.00200
Yb6 -0.00520 -0.00336 -0.00395
Yb7 -0.00534 -0.00582 -0.01200
Yb8 0.00025 -0.00052 0.00137
Pb1 0.06541 0.01391 0.00263
Pb2 -0.00089 -0.00055 0.00041
Pb3 0.00066 0.00072 -0.00053
Pb4 -0.00836 0.01002 -0.00071
Pb5 -0.00031 -0.00014 0.00020
Pb6 0.00035 0.00003 -0.00005

Pb1 moved by 0.00334 0.01462 0.00003; energy -224045.902207
N1 0.00098 0.00010 -0.00003
N2 0.00127 0.00017 0.00001
N3 0.00035 0.00038 -0.00138
N4 0.00298 0.00752 -0.00694
N5 -0.00120 -0.00018 0.00013
N6 0.00019 0.00070 0.00005
N7 -0.00037 -0.00063 -0.00001
N8 0.00038 0.00106 -0.00019
N9 -0.00028 -0.00074 -0.00012
N10 0.00015 -0.00055 0.00072
N11 -0.00107 -0.00043 0.00011
N12 -0.00054 -0.00098 0.00017
N13 0.00063 0.00006 -0.00007
N14 0.00161 0.00038 0.00000
N15 0.00118 -0.00015 -0.00172
N16 -0.00047 -0.00187 0.00156
N17 -0.00067 -0.00012 0.00022
N18 0.00025 0.00052 -0.00026
N19 -0.00046 -0.00083 -0.00023
N20 0.00023 0.00030 -0.00014
N21 0.00070 0.00141 0.00240
N22 -0.00055 -0.00002 0.00070
N23 -0.00155 -0.00024 0.00021
N24 -0.00015 -0.00056 0.00000
Se1 -0.00037 -0.00068 -0.00075
Se2 0.00903 0.03135 -0.00009
Se3 0.00061 0.00057 -0.00001
Se4 -0.00015 0.00020 -0.00022
Se5 0.00318 -0.00228 0.00003
Se6 0.00037 0.00010 0.00093
Yb1 0.00030 -0.00088 -0.00218
Yb2 0.00322 0.00364 -0.00436
Yb3 0.00787 0.00526 -0.01221
Yb4 -0.00125 0.00116 -0.00049
Yb5 -0.00148 0.00140 0.00195
Yb6 0.00196 0.00114 0.00771
Yb7 0.00942 0.00607 0.01086
Yb8 0.00039 -0.00049 0.00143
Pb1 -0.02865 -0.06254 0.00285
Pb2 -0.00086 -0.00059 0.00046
Pb3 0.00063 0.00070 -0.00051
Pb4 -0.00784 0.01070 -0.00073
Pb5 -0.00033 -0.00008 0.00020
Pb6 0.00031 0.00000 -0.00008

Pb1 moved by -0.00334 -0.01462 -0.00003; energy -224045.902214
N1 0.00098 0.00010 -0.00003
N2 0.00126 0.00017 0.00002
N3 0.00055 0.00047 -0.00028
N4 -0.00312 -0.00856 0.00323
N5 -0.00120 -0.00018 0.00013
N6 0.00019 0.00069 0.00004
N7 -0.00037 -0.00061 -0.00002
N8 0.00038 0.00106 -0.00019
N9 0.00053 0.00191 0.00030
N10 -0.00030 -0.00062 -0.00028
N11 -0.00106 -0.00044 0.00011
N12 -0.00054 -0.00098 0.00017
N13 0.00063 0.00006 -0.00007
N14 0.00159 0.00038 0.00002
N15 0.00119 0.00028 -0.00036
N16 -0.00043 0.00142 0.00071
N17 -0.00067 -0.00012 0.00022
N18 0.00025 0.00050 -0.00027
N19 -0.00046 -0.00082 -0.00022
N20 0.00023 0.00030 -0.00014
N21 0.00063 -0.00125 -0.00374
N22 -0.00005 -0.00055 -0.00021
N23 -0.00153 -0.00024 0.00022
N24 -0.00015 -0.00056 0.00000
Se1 -0.00027 -0.00039 -0.00018
Se2 -0.00728 -0.03371 -0.00007
Se3 0.00064 0.00055 -0.00013
Se4 -0.00001 0.00009 -0.00005
Se5 -0.00280 0.00131 0.00010
Se6 0.00026 0.00009 0.00044
Yb1 -0.00012 -0.00085 0.00214
Yb2 -0.00493 -0.00220 0.00504
Yb3 -0.00761 -0.00263 0.01318
Yb4 -0.00013 -0.00064 0.00214
Yb5 0.00016 -0.00105 -0.00335
Yb6 -0.00597 -0.00123 -0.00703
Yb7 -0.00729 -0.00409 -0.00897
Yb8 -0.00027 0.00010 -0.00054
Pb1 0.02899 0.06316 -0.00256
Pb2 -0.00079 -0.00056 0.00014
Pb3 0.00066 0.00082 -0.00035
Pb4 0.00814 -0.01104 0.00060
Pb5 -0.00035 -0.00005 -0.00008
Pb6 0.00041 -0.00003 0.00014

Pb1 moved by 0.00038 0.00169 0.01490; energy -224045.902060
N1 0.00099 0.00010 -0.00004
N2 0.00105 0.00019 -0.00001
N3 0.00039 0.00044 -0.00062
N4 0.00202 -0.00116 0.03727
N5 -0.00122 -0.00018 0.00012
N6 0.00019 0.00085 -0.00001
N7 -0.00041 -0.00081 -0.00007
N8 0.00038 0.00106 -0.00019
N9 -0.00042 0.00083 0.01528
N10 -0.00053 -0.00083 0.00073
N11 -0.00086 -0.00044 0.00006
N12 -0.00054 -0.00098 0.00017
N13 0.00064 0.00006 -0.00007
N14 0.00143 0.00041 -0.00003
N15 0.00141 0.00012 -0.00085
N16 0.00011 -0.00141 0.01628
N17 -0.00067 -0.00012 0.00022
N18 0.00028 0.00072 -0.00031
N19 -0.00045 -0.00099 -0.00027
N20 0.00023 0.00030 -0.00014
N21 0.00076 -0.00024 -0.01050
N22 -0.00038 -0.00066 0.00072
N23 -0.00137 -0.00029 0.00018
N24 -0.00015 -0.00056 0.00000
Se1 -0.00021 -0.00046 -0.00225
Se2 0.00192 0.00345 0.01565
Se3 0.00088 0.00067 -0.00074
Se4 -0.00042 -0.00002 -0.00110
Se5 0.00085 -0.00075 0.01592
Se6 0.00004 -0.00008 -0.00123
Yb1 0.01005 -0.01276 0.00594
Yb2 -0.01697 -0.01114 0.00077
Yb3 -0.01970 -0.01550 -0.00345
Yb4 0.00724 -0.00998 0.00595
Yb5 -0.01004 0.01273 0.00799
Yb6 0.01394 0.01330 0.00237
Yb7 0.02362 0.01831 -0.00164
Yb8 -0.00801 0.00973 0.00383
Pb1 -0.00599 -0.00413 -0.08855
Pb2 -0.00065 -0.00063 0.00155
Pb3 0.00064 0.00057 0.00102
Pb4 -0.00001 0.00016 -0.02279
Pb5 -0.00032 0.00014 0.00134
Pb6 0.00023 0.00004 0.00148

Pb1 moved by -0.00038 -0.00169 -0.01490; energy -224045.902077
N1 0.00097 0.00010 -0.00003
N2 0.00148 0.00015 0.00004
N3 0.00052 0.00042 -0.00106
N4 -0.00200 -0.00008 -0.03652
N5 -0.00120 -0.00017 0.00013
N6 0.00018 0.00053 0.00010
N7 -0.00033 -0.00042 0.00004
N8 0.00039 0.00107 -0.00019
N9 0.00072 0.00037 -0.01532
N10 0.00039 -0.00035 -0.00022
N11 -0.00127 -0.00043 0.00016
N12 -0.00054 -0.00100 0.00017
N13 0.00063 0.00006 -0.00007
N14 0.00176 0.00035 0.00006
N15 0.00096 0.00001 -0.00131
N16 -0.00096 0.00096 -0.01390
N17 -0.00067 -0.00012 0.00023
N18 0.00022 0.00029 -0.00023
N19 -0.00047 -0.00065 -0.00018
N20 0.00023 0.00031 -0.00013
N21 0.00060 0.00040 0.00886
N22 -0.00023 0.00011 -0.00021
N23 -0.00170 -0.00020 0.00025
N24 -0.00015 -0.00057 0.00000
Se1 -0.00044 -0.00061 0.00131
Se2 -0.00024 -0.00398 -0.01575
Se3 0.00036 0.00044 0.00062
Se4 0.00024 0.00032 0.00079
Se5 -0.00032 -0.00029 -0.01572
Se6 0.00059 0.00027 0.00262
Yb1 -0.00981 0.01090 -0.00583
Yb2 0.01545 0.01299 0.00008
Yb3 0.01988 0.01774 0.00406
Yb4 -0.00875 0.01067 -0.00442
Yb5 0.00864 -0.01226 -0.00914
Yb6 -0.01822 -0.01389 -0.00159
Yb7 -0.02124 -0.01589 0.00331
Yb8 0.00826 -0.01031 -0.00302
Pb1 0.00582 0.00332 0.08461
Pb2 -0.00100 -0.00053 -0.00096
Pb3 0.00066 0.00095 -0.00188
Pb4 0.00039 -0.00059 0.02286
Pb5 -0.00035 -0.00027 -0.00122
Pb6 0.00050 -0.00007 -0.00141

Pb2 moved by 0.01500 -0.00003 -0.00002; energy -224045.902306
N1 0.00091 0.00006 -0.00002
N2 0.00126 0.00017 0.00001
N3 0.01242 0.00152 0.00367
N4 -0.00015 -0.00051 -0.00204
N5 -0.00114 -0.00014 0.00014
N6 0.00030 0.00082 0.00003
N7 -0.00025 -0.00088 -0.00021
N8 0.00038 0.00106 -0.00019
N9 -0.00011 0.00106 -0.00021
N10 -0.00008 -0.00058 0.00025
N11 -0.00106 -0.00044 0.00011
N12 -0.00054 -0.00098 0.00017
N13 0.00068 0.00010 -0.00007
N14 0.00159 0.00038 0.00001
N15 0.00089 0.00098 -0.00212
N16 -0.00045 -0.00021 0.00126
N17 -0.00072 -0.00016 0.00021
N18 0.00040 0.00096 -0.00051
N19 -0.00041 -0.00063 0.00029
N20 0.00023 0.00030 -0.00014
N21 0.00070 -0.00009 -0.00185
N22 -0.00030 -0.00028 0.00025
N23 -0.00153 -0.00024 0.00021
N24 -0.00015 -0.00056 0.00000
Se1 -0.00032 -0.00053 -0.00049
Se2 0.00083 -0.00031 0.00000
Se3 -0.00213 -0.00160 0.00177
Se4 -0.00009 0.00015 -0.00014
Se5 0.00016 -0.00057 0.00015
Se6 0.02333 -0.00364 -0.00109
Yb1 0.00015 -0.00097 0.00000
Yb2 0.00089 -0.00057 -0.00276
Yb3 0.00013 0.00117 0.00035
Yb4 0.00311 0.00838 0.01545
Yb5 -0.00073 0.00027 -0.00066
Yb6 -0.00248 0.00009 0.00338
Yb7 0.00106 0.00112 0.00079
Yb8 0.00851 0.00520 -0.01043
Pb1 0.00013 -0.00059 0.00040
Pb2 -0.05465 0.00060 -0.00564
Pb3 0.00065 0.00076 -0.00042
Pb4 0.00016 -0.00021 -0.00009
Pb5 0.00803 -0.01038 0.00014
Pb6 0.00036 -0.00001 0.00004

Pb2 moved by -0.01500 0.00003 0.00002; energy -224045.902345
N1 0.00104 0.00013 -0.00005
N2 0.00126 0.00017 0.00002
N3 -0.01139 -0.00067 -0.00505
N4 -0.00003 -0.00052 -0.00170
N5 -0.00126 -0.00021 0.00011
N6 0.00007 0.00058 0.00004
N7 -0.00049 -0.00038 0.00016
N8 0.00038 0.00106 -0.00019
N9 0.00042 0.00013 0.00037
N10 -0.00006 -0.00060 0.00027
N11 -0.00107 -0.00044 0.00011
N12 -0.00054 -0.00099 0.00017
N13 0.00058 0.00002 -0.00006
N14 0.00159 0.00038 0.00001
N15 0.00150 -0.00082 -0.00023
N16 -0.00043 -0.00022 0.00113
N17 -0.00061 -0.00008 0.00024
N18 0.00011 0.00007 -0.00002
N19 -0.00052 -0.00103 -0.00074
N20 0.00023 0.00030 -0.00014
N21 0.00062 0.00026 0.00044
N22 -0.00030 -0.00028 0.00026
N23 -0.00154 -0.00024 0.00022
N24 -0.00015 -0.00056 0.00000
Se1 -0.00032 -0.00053 -0.00046
Se2 0.00084 -0.00027 -0.00013
Se3 0.00350 0.00273 -0.00190
Se4 -0.00008 0.00015 -0.00014
Se5 0.00044 -0.00049 0.00004
Se6 -0.01988 0.00363 0.00273
Yb1 0.00009 -0.00088 0.00000
Yb2 -0.00253 0.00206 0.00350
Yb3 0.00022 0.00125 0.00033
Yb4 -0.00478 -0.00762 -0.01344
Yb5 -0.00065 0.00018 -0.00068
Yb6 -0.00163 -0.00027 -0.00256
Yb7 0.00100 0.00109 0.00082
Yb8 -0.00809 -0.00576 0.01161
Pb1 0.00000 -0.00048 0.00004
Pb2 0.04998 -0.00153 0.00527
Pb3 0.00065 0.00076 -0.00045
Pb4 0.00018 -0.00018 -0.00006
Pb5 -0.00874 0.01015 0.00007
Pb6 0.00036 -0.00002 0.00002

Pb2 moved by 0.00334 0.01462 0.00003; energy -224045.902313
N1 0.00096 0.00008 -0.00003
N2 0.00127 0.00017 0.00002
N3 0.00428 0.01123 -0.00481
N4 -0.00008 -0.00051 -0.00191
N5 -0.00119 -0.00015 0.00013
N6 -0.00003 0.00023 0.00040
N7 -0.00057 -0.00077 -0.00015
N8 0.00038 0.00106 -0.00019
N9 0.00000 0.00112 0.00098
N10 -0.00007 -0.00060 0.00026
N11 -0.00107 -0.00044 0.00011
N12 -0.00053 -0.00098 0.00017
N13 0.00064 0.00008 -0.00007
N14 0.00160 0.00038 0.00001
N15 0.00198 -0.00042 -0.00023
N16 -0.00047 -0.00020 0.00136
N17 -0.00068 -0.00014 0.00021
N18 0.00070 0.00081 -0.00070
N19 0.00001 -0.00019 0.00002
N20 0.00023 0.00030 -0.00014
N21 0.00088 -0.00023 -0.00034
N22 -0.00030 -0.00028 0.00024
N23 -0.00154 -0.00024 0.00021
N24 -0.00015 -0.00056 0.00000
Se1 -0.00032 -0.00054 -0.00047
Se2 0.00077 -0.00034 -0.00008
Se3 0.00171 0.02162 0.00188
Se4 -0.00008 0.00015 -0.00013
Se5 0.00029 -0.00072 -0.00008
Se6 -0.00245 -0.00187 -0.00127
Yb1 0.00015 -0.00097 -0.00001
Yb2 -0.00201 0.00252 0.00311
Yb3 0.00015 0.00113 0.00034
Yb4 0.00713 0.00740 0.01276
Yb5 -0.00073 0.00027 -0.00067
Yb6 -0.00200 -0.00022 -0.00226
Yb7 0.00104 0.00118 0.00082
Yb8 0.00831 0.00182 -0.01303
Pb1 0.00005 -0.00055 0.00020
Pb2 -0.01132 -0.05147 0.00391
Pb3 0.00065 0.00076 -0.00044
Pb4 0.00019 -0.00027 -0.00026
Pb5 -0.00814 0.01042 0.00009
Pb6 0.00036 -0.00001 0.00002

Pb2 moved by -0.00334 -0.01462 -0.00003; energy -224045.902321
N1 0.00099 0.00012 -0.00004
N2 0.00126 0.00017 0.00001
N3 -0.00336 -0.01049 0.00340
N4 -0.00009 -0.00053 -0.00180
N5 -0.00121 -0.00020 0.00012
N6 0.00040 0.00119 -0.00033
N7 -0.00017 -0.00048 0.00010
N8 0.00039 0.00107 -0.00019
N9 0.00031 0.00008 -0.00091
N10 -0.00008 -0.00058 0.00026
N11 -0.00106 -0.00044 0.00011
N12 -0.00054 -0.00099 0.00017
N13 0.00061 0.00004 -0.00007
N14 0.00159 0.00038 0.00001
N15 0.00035 0.00054 -0.00210
N16 -0.00040 -0.00023 0.00100
N17 -0.00065 -0.00010 0.00023
N18 -0.00020 0.00022 0.00018
N19 -0.00094 -0.00147 -0.00046
N20 0.00022 0.00029 -0.00014
N21 0.00045 0.00038 -0.00098
N22 -0.00030 -0.00028 0.00027
N23 -0.00153 -0.00024 0.00021
N24 -0.00014 -0.00055 0.00000
Se1 -0.00032 -0.00053 -0.00048
Se2 0.00090 -0.00025 -0.00005
Se3 -0.00086 -0.02322 -0.00177
Se4 -0.00008 0.00015 -0.00015
Se5 0.00031 -0.00034 0.00027
Se6 0.00305 0.00196 0.00266
Yb1 0.00008 -0.00087 0.00000
Yb2 0.00031 -0.00106 -0.00238
Yb3 0.00021 0.00129 0.00035
Yb4 -0.00841 -0.00718 -0.01081
Yb5 -0.00065 0.00017 -0.00067
Yb6 -0.00200 0.00012 0.00306
Yb7 0.00101 0.00103 0.00081
Yb8 -0.00835 -0.00191 0.01430
Pb1 0.00008 -0.00052 0.00021
Pb2 0.01008 0.05321 -0.00428
Pb3 0.00065 0.00075 -0.00043
Pb4 0.00015 -0.00012 0.00012
Pb5 0.00755 -0.01053 0.00010
Pb6 0.00036 -0.00001 0.00003

Pb2 moved by 0.00038 0.00169 0.01490; energy -224045.902097
N1 0.00093 0.00009 -0.00007
N2 0.00108 0.00018 -0.00001
N3 0.00212 0.00036 0.04238
N4 -0.00005 -0.00057 -0.00325
N5 -0.00114 -0.00017 0.00012
N6 -0.00007 0.00025 0.00021
N7 -0.00013 -0.00015 -0.00007
N8 0.00038 0.00105 -0.00019
N9 0.00010 0.00018 0.00058
N10 -0.00004 -0.00062 -0.00106
N11 -0.00089 -0.00044 0.00008
N12 -0.00053 -0.00097 0.00017
N13 0.00057 0.00006 -0.00008
N14 0.00144 0.00041 -0.00002
N15 0.00264 -0.00148 0.00859
N16 -0.00048 -0.00018 0.00006
N17 -0.00062 -0.00012 0.00019
N18 -0.00020 -0.00035 0.00049
N19 0.00006 0.00018 0.00061
N20 0.00023 0.00029 -0.00014
N21 0.00139 0.00011 0.00090
N22 -0.00034 -0.00024 -0.00110
N23 -0.00138 -0.00027 0.00018
N24 -0.00015 -0.00055 -0.00001
Se1 -0.00031 -0.00052 -0.00108
Se2 0.00067 -0.00036 -0.00124
Se3 0.00133 0.00148 0.00858
Se4 -0.00009 0.00014 -0.00071
Se5 0.00031 -0.00061 -0.00112
Se6 0.00126 -0.00107 0.00846
Yb1 0.00016 -0.00098 0.00095
Yb2 -0.00777 0.00864 0.00778
Yb3 0.00019 0.00112 0.00155
Yb4 0.01961 0.01682 0.00720
Yb5 -0.00072 0.00028 0.00026
Yb6 0.00476 -0.00824 0.00531
Yb7 0.00102 0.00119 0.00198
Yb8 -0.01754 -0.01516 0.00327
Pb1 -0.00005 -0.00035 0.00144
Pb2 -0.00771 -0.00106 -0.08403
Pb3 0.00066 0.00074 0.00062
Pb4 0.00026 -0.00032 0.00134
Pb5 -0.00132 0.00129 -0.01021
Pb6 0.00035 -0.00001 0.00108

Pb2 moved by -0.00038 -0.00169 -0.01490; energy -224045.902114
N1 0.00102 0.00011 0.00000
N2 0.00144 0.00016 0.00004
N3 -0.00109 0.00041 -0.03977
N4 -0.00012 -0.00047 -0.00048
N5 -0.00127 -0.00018 0.00013
N6 0.00044 0.00115 -0.00014
N7 -0.00061 -0.00110 0.00001
N8 0.00039 0.00107 -0.00018
N9 0.00019 0.00102 -0.00039
N10 -0.00010 -0.00056 0.00158
N11 -0.00124 -0.00043 0.00014
N12 -0.00054 -0.00099 0.00017
N13 0.00069 0.00006 -0.00006
N14 0.00174 0.00035 0.00004
N15 -0.00025 0.00159 -0.01060
N16 -0.00039 -0.00025 0.00232
N17 -0.00071 -0.00012 0.00026
N18 0.00071 0.00139 -0.00103
N19 -0.00100 -0.00185 -0.00108
N20 0.00023 0.00031 -0.00013
N21 -0.00007 0.00009 -0.00218
N22 -0.00026 -0.00031 0.00161
N23 -0.00169 -0.00022 0.00025
N24 -0.00015 -0.00057 0.00001
Se1 -0.00033 -0.00054 0.00013
Se2 0.00100 -0.00023 0.00110
Se3 -0.00010 -0.00024 -0.00863
Se4 -0.00008 0.00016 0.00043
Se5 0.00029 -0.00044 0.00130
Se6 -0.00067 0.00130 -0.00699
Yb1 0.00008 -0.00087 -0.00095
Yb2 0.00589 -0.00693 -0.00686
Yb3 0.00017 0.00129 -0.00087
Yb4 -0.02055 -0.01598 -0.00549
Yb5 -0.00066 0.00017 -0.00160
Yb6 -0.00861 0.00785 -0.00441
Yb7 0.00103 0.00102 -0.00036
Yb8 0.01740 0.01451 -0.00249
Pb1 0.00018 -0.00072 -0.00103
Pb2 0.00580 -0.00017 0.07989
Pb3 0.00064 0.00077 -0.00148
Pb4 0.00009 -0.00007 -0.00148
Pb5 0.00068 -0.00147 0.01026
Pb6 0.00037 -0.00002 -0.00102

Pb3 moved by 0.01500 -0.00003 -0.00002; energy -224045.902338
N1 0.00098 0.00010 -0.00003
N2 0.00162 0.00054 0.00047
N3 0.00045 0.00044 -0.00084
N4 -0.00040 -0.00007 -0.00216
N5 -0.00121 -0.00018 0.00013
N6 0.00018 0.00069 0.00004
N7 -0.00037 -0.00062 -0.00002
N8 0.00036 0.00106 -0.00020
N9 0.00009 0.00061 -0.00009
N10 0.01209 0.00043 0.00468
N11 -0.00124 -0.00057 0.00026
N12 -0.00051 -0.00098 0.00017
N13 0.00062 0.00006 -0.00007
N14 0.00114 0.00030 -0.00033
N15 0.00118 0.00007 -0.00107
N16 -0.00035 -0.00032 0.00009
N17 -0.00066 -0.00012 0.00022
N18 0.00025 0.00051 -0.00027
N19 -0.00046 -0.00082 -0.00023
N20 0.00025 0.00031 -0.00014
N21 0.00065 0.00009 -0.00058
N22 -0.00056 0.00056 -0.00062
N23 -0.00087 0.00008 -0.00004
N24 -0.00017 -0.00057 0.00001
Se1 -0.00319 -0.00275 0.00135
Se2 0.00068 -0.00034 0.00002
Se3 0.00063 0.00056 -0.00008
Se4 0.02066 -0.00335 -0.00208
Se5 0.00029 -0.00055 0.00013
Se6 0.00031 0.00009 0.00068
Yb1 0.00836 0.00466 -0.01131
Yb2 -0.00086 0.00082 0.00037
Yb3 -0.00024 0.00141 0.00329
Yb4 -0.00073 0.00031 0.00082
Yb5 0.00332 0.00802 0.01343
Yb6 -0.00201 -0.00019 0.00040
Yb7 0.00251 -0.00011 -0.00243
Yb8 0.00010 -0.00025 0.00044
Pb1 0.00005 -0.00055 0.00020
Pb2 -0.00082 -0.00058 0.00031
Pb3 -0.05078 0.00188 -0.00517
Pb4 0.00024 -0.00024 0.00010
Pb5 -0.00033 -0.00007 0.00007
Pb6 0.00875 -0.01029 0.00001

Pb3 moved by -0.01500 0.00003 0.00002; energy -224045.902303
N1 0.00097 0.00010 -0.00004
N2 0.00092 -0.00020 -0.00046
N3 0.00046 0.00043 -0.00082
N4 0.00020 -0.00095 -0.00155
N5 -0.00120 -0.00017 0.00012
N6 0.00018 0.00069 0.00004
N7 -0.00037 -0.00062 -0.00002
N8 0.00041 0.00107 -0.00018
N9 0.00020 0.00059 0.00028
N10 -0.01235 -0.00158 -0.00443
N11 -0.00090 -0.00030 -0.00002
N12 -0.00056 -0.00098 0.00017
N13 0.00063 0.00006 -0.00007
N14 0.00208 0.00046 0.00037
N15 0.00119 0.00006 -0.00107
N16 -0.00051 -0.00010 0.00240
N17 -0.00067 -0.00012 0.00023
N18 0.00025 0.00050 -0.00027
N19 -0.00046 -0.00082 -0.00023
N20 0.00021 0.00029 -0.00014
N21 0.00068 0.00009 -0.00072
N22 -0.00005 -0.00115 0.00133
N23 -0.00223 -0.00056 0.00046
N24 -0.00012 -0.00054 -0.00001
Se1 0.00243 0.00167 -0.00231
Se2 0.00099 -0.00025 -0.00017
Se3 0.00063 0.00056 -0.00006
Se4 -0.02368 0.00385 0.00153
Se5 0.00030 -0.00051 0.00003
Se6 0.00031 0.00010 0.00069
Yb1 -0.00841 -0.00637 0.01101
Yb2 -0.00094 0.00081 0.00039
Yb3 0.00078 0.00088 -0.00264
Yb4 -0.00065 0.00022 0.00080
Yb5 -0.00442 -0.00780 -0.01515
Yb6 -0.00190 -0.00011 0.00039
Yb7 -0.00061 0.00246 0.00408
Yb8 0.00002 -0.00016 0.00044
Pb1 0.00007 -0.00052 0.00022
Pb2 -0.00083 -0.00058 0.00029
Pb3 0.05514 -0.00059 0.00527
Pb4 0.00010 -0.00014 -0.00027
Pb5 -0.00034 -0.00007 0.00006
Pb6 -0.00799 0.01036 -0.00002

Pb3 moved by 0.00334 0.01462 0.00003; energy -224045.902328
N1 0.00098 0.00010 -0.00003
N2 0.00174 0.00021 0.00028
N3 0.00046 0.00043 -0.00083
N4 -0.00030 -0.00001 -0.00088
N5 -0.00120 -0.00017 0.00013
N6 0.00018 0.00069 0.00004
N7 -0.00037 -0.00062 -0.00002
N8 0.00033 0.00101 -0.00020
N9 0.00015 0.00062 0.00002
N10 0.00379 0.01008 -0.00390
N11 -0.00130 -0.00023 0.00032
N12 -0.00049 -0.00093 0.00016
N13 0.00063 0.00006 -0.00007
N14 0.00174 0.00048 0.00004
N15 0.00118 0.00007 -0.00108
N16 -0.00017 -0.00046 0.00153
N17 -0.00066 -0.00012 0.00022
N18 0.00025 0.00050 -0.00027
N19 -0.00046 -0.00082 -0.00023
N20 0.00027 0.00034 -0.00013
N21 0.00062 0.00010 -0.00047
N22 0.00058 -0.00082 0.00125
N23 -0.00135 -0.00022 -0.00027
N24 -0.00020 -0.00061 0.00002
Se1 0.00102 0.02271 0.00134
Se2 0.00083 -0.00048 -0.00023
Se3 0.00062 0.00055 -0.00007
Se4 -0.00280 -0.00172 -0.00212
Se5 0.00024 -0.00058 0.00006
Se6 0.00031 0.00010 0.00070
Yb1 0.00862 0.00081 -0.01397
Yb2 -0.00088 0.00088 0.00039
Yb3 0.00015 0.00103 -0.00234
Yb4 -0.00073 0.00032 0.00081
Yb5 0.00694 0.00760 0.01073
Yb6 -0.00200 -0.00023 0.00039
Yb7 -0.00024 0.00310 0.00357
Yb8 0.00010 -0.00026 0.00043
Pb1 0.00009 -0.00061 0.00002
Pb2 -0.00082 -0.00057 0.00029
Pb3 -0.01023 -0.05243 0.00438
Pb4 0.00016 -0.00021 -0.00007
Pb5 -0.00033 -0.00007 0.00006
Pb6 -0.00748 0.01045 -0.00004

Pb3 moved by -0.00334 -0.01462 -0.00003; energy -224045.902316
N1 0.00097 0.00010 -0.00004
N2 0.00081 0.00013 -0.00026
N3 0.00045 0.00044 -0.00083
N4 0.00012 -0.00103 -0.00274
N5 -0.00120 -0.00018 0.00012
N6 0.00019 0.00070 0.00004
N7 -0.00037 -0.00062 -0.00002
N8 0.00043 0.00111 -0.00018
N9 0.00014 0.00059 0.00014
N10 -0.00394 -0.01113 0.00415
N11 -0.00085 -0.00063 -0.00008
N12 -0.00059 -0.00103 0.00018
N13 0.00063 0.00006 -0.00007
N14 0.00146 0.00028 0.00000
N15 0.00119 0.00007 -0.00106
N16 -0.00071 0.00006 0.00088
N17 -0.00067 -0.00012 0.00023
N18 0.00025 0.00051 -0.00027
N19 -0.00046 -0.00083 -0.00023
N20 0.00018 0.00025 -0.00015
N21 0.00070 0.00008 -0.00082
N22 -0.00114 0.00027 -0.00055
N23 -0.00174 -0.00027 0.00070
N24 -0.00010 -0.00051 -0.00002
Se1 -0.00126 -0.02110 -0.00254
Se2 0.00084 -0.00010 0.00008
Se3 0.00063 0.00056 -0.00008
Se4 0.00265 0.00212 0.00182
Se5 0.00036 -0.00048 0.00010
Se6 0.00031 0.00010 0.00067
Yb1 -0.00822 -0.00300 0.01358
Yb2 -0.00091 0.00075 0.00037
Yb3 0.00029 0.00119 0.00301
Yb4 -0.00065 0.00021 0.00082
Yb5 -0.00842 -0.00683 -0.01240
Yb6 -0.00192 -0.00007 0.00040
Yb7 0.00220 -0.00071 -0.00192
Yb8 0.00003 -0.00016 0.00045
Pb1 0.00003 -0.00047 0.00038
Pb2 -0.00082 -0.00058 0.00031
Pb3 0.01113 0.05108 -0.00426
Pb4 0.00018 -0.00018 -0.00008
Pb5 -0.00034 -0.00007 0.00007
Pb6 0.00812 -0.01051 0.00004

Pb3 moved by 0.00038 0.00169 0.01490; energy -224045.902112
N1 0.00099 0.00010 -0.00004
N2 0.00235 0.00051 0.00088
N3 0.00049 0.00039 -0.00215
N4 -0.00021 -0.00100 -0.00141
N5 -0.00121 -0.00018 0.00012
N6 0.00019 0.00084 0.00001
N7 -0.00040 -0.00080 -0.00004
N8 0.00039 0.00110 -0.00023
N9 0.00019 0.00056 -0.00129
N10 0.00168 -0.00050 0.03931
N11 -0.00166 -0.00053 0.00017
N12 -0.00055 -0.00104 0.00016
N13 0.00064 0.00006 -0.00007
N14 0.00200 0.00051 0.00013
N15 0.00115 0.00010 -0.00243
N16 0.00020 -0.00024 0.00273
N17 -0.00067 -0.00012 0.00022
N18 0.00028 0.00068 -0.00030
N19 -0.00047 -0.00097 -0.00026
N20 0.00025 0.00037 -0.00014
N21 0.00064 0.00013 -0.00180
N22 0.00105 -0.00192 0.00981
N23 -0.00246 -0.00050 0.00097
N24 -0.00017 -0.00061 -0.00004
Se1 0.00037 0.00028 0.00799
Se2 0.00086 -0.00037 -0.00127
Se3 0.00063 0.00057 -0.00068
Se4 0.00092 -0.00107 0.00764
Se5 0.00014 -0.00061 -0.00107
Se6 0.00030 0.00009 0.00011
Yb1 -0.01734 -0.01571 0.00308
Yb2 -0.00092 0.00089 0.00157
Yb3 0.00686 -0.00675 0.00514
Yb4 -0.00072 0.00033 0.00174
Yb5 0.01898 0.01628 0.00539
Yb6 -0.00196 -0.00025 0.00161
Yb7 -0.00564 0.00903 0.00797
Yb8 0.00011 -0.00026 0.00139
Pb1 0.00017 -0.00065 0.00165
Pb2 -0.00081 -0.00059 0.00135
Pb3 -0.00574 0.00059 -0.08005
Pb4 0.00007 0.00000 0.00116
Pb5 -0.00034 -0.00006 0.00112
Pb6 -0.00064 0.00137 -0.01018

Pb3 moved by -0.00038 -0.00169 -0.01490; energy -224045.902099
N1 0.00096 0.00010 -0.00003
N2 0.00022 -0.00016 -0.00084
N3 0.00042 0.00048 0.00049
N4 0.00004 -0.00003 -0.00232
N5 -0.00119 -0.00017 0.00013
N6 0.00018 0.00054 0.00008
N7 -0.00034 -0.00044 0.00001
N8 0.00037 0.00103 -0.00015
N9 0.00010 0.00064 0.00147
N10 -0.00194 -0.00058 -0.04307
N11 -0.00049 -0.00034 0.00007
N12 -0.00053 -0.00093 0.00018
N13 0.00062 0.00006 -0.00006
N14 0.00120 0.00025 -0.00009
N15 0.00122 0.00003 0.00029
N16 -0.00107 -0.00020 -0.00038
N17 -0.00066 -0.00012 0.00023
N18 0.00022 0.00033 -0.00024
N19 -0.00045 -0.00067 -0.00020
N20 0.00021 0.00023 -0.00013
N21 0.00069 0.00006 0.00051
N22 -0.00167 0.00139 -0.00943
N23 -0.00064 0.00001 -0.00054
N24 -0.00013 -0.00051 0.00004
Se1 -0.00099 -0.00148 -0.00904
Se2 0.00081 -0.00021 0.00113
Se3 0.00062 0.00055 0.00053
Se4 -0.00104 0.00133 -0.00802
Se5 0.00046 -0.00045 0.00125
Se6 0.00032 0.00010 0.00126
Yb1 0.01784 0.01411 -0.00299
Yb2 -0.00088 0.00074 -0.00080
Yb3 -0.00657 0.00925 -0.00457
Yb4 -0.00066 0.00020 -0.00012
Yb5 -0.02079 -0.01614 -0.00681
Yb6 -0.00196 -0.00005 -0.00082
Yb7 0.00777 -0.00691 -0.00650
Yb8 0.00001 -0.00015 -0.00051
Pb1 -0.00004 -0.00041 -0.00124
Pb2 -0.00084 -0.00057 -0.00075
Pb3 0.00729 0.00100 0.08393
Pb4 0.00027 -0.00039 -0.00130
Pb5 -0.00033 -0.00008 -0.00099
Pb6 0.00133 -0.00136 0.01032

Pb4 moved by 0.01500 -0.00003 -0.00002; energy -224045.902233
N1 0.00098 0.00010 -0.00003
N2 0.00127 0.00017 0.00001
N3 0.00070 0.00013 -0.00129
N4 -0.00152 -0.00062 -0.00191
N5 -0.00120 -0.00018 0.00013
N6 0.00019 0.00070 0.00004
N7 -0.00037 -0.00062 -0.00001
N8 0.00038 0.00106 -0.00019
N9 0.00843 0.00191 0.00455
N10 -0.00029 -0.00056 0.00070
N11 -0.00107 -0.00043 0.00011
N12 -0.00054 -0.00098 0.00017
N13 0.00063 0.00006 -0.00007
N14 0.00161 0.00038 0.00001
N15 0.00122 0.00027 -0.00148
N16 0.00078 -0.00038 -0.00135
N17 -0.00067 -0.00012 0.00022
N18 0.00025 0.00051 -0.00026
N19 -0.00046 -0.00083 -0.00023
N20 0.00023 0.00030 -0.00014
N21 -0.00100 0.00040 -0.00109
N22 -0.00035 -0.00044 0.00070
N23 -0.00155 -0.00024 0.00021
N24 -0.00015 -0.00056 0.00000
Se1 -0.00025 -0.00049 -0.00054
Se2 0.03239 0.00115 0.00012
Se3 0.00038 0.00045 -0.00002
Se4 -0.00020 0.00006 -0.00029
Se5 -0.00106 0.00281 0.00007
Se6 0.00042 0.00008 0.00076
Yb1 0.00009 -0.00077 -0.00089
Yb2 0.00537 0.00783 0.01301
Yb3 0.00335 0.00432 0.00493
Yb4 0.00020 -0.00076 -0.00188
Yb5 -0.00017 -0.00029 0.00070
Yb6 0.00430 0.00647 -0.00943
Yb7 0.00363 0.00488 -0.00647
Yb8 0.00013 -0.00013 0.00249
Pb1 0.00860 -0.01070 0.00096
Pb2 -0.00084 -0.00055 0.00038
Pb3 0.00071 0.00073 -0.00053
Pb4 -0.06459 -0.01499 -0.00225
Pb5 -0.00033 -0.00011 0.00012
Pb6 0.00033 0.00005 -0.00010

Pb4 moved by -0.01500 0.00003 0.00002; energy -224045.902221
N1 0.00098 0.00010 -0.00003
N2 0.00126 0.00017 0.00002
N3 0.00019 0.00074 -0.00034
N4 0.00131 -0.00045 -0.00182
N5 -0.00120 -0.00018 0.00013
N6 0.00018 0.00069 0.00004
N7 -0.00037 -0.00062 -0.00002
N8 0.00038 0.00106 -0.00019
N9 -0.00813 -0.00067 -0.00439
N10 0.00014 -0.00062 -0.00024
N11 -0.00107 -0.00044 0.00011
N12 -0.00054 -0.00098 0.00017
N13 0.00063 0.00006 -0.00007
N14 0.00158 0.00038 0.00002
N15 0.00115 -0.00014 -0.00059
N16 -0.00167 -0.00003 0.00376
N17 -0.00067 -0.00012 0.00022
N18 0.00025 0.00051 -0.00028
N19 -0.00046 -0.00082 -0.00022
N20 0.00023 0.00030 -0.00014
N21 0.00229 -0.00024 -0.00012
N22 -0.00026 -0.00012 -0.00020
N23 -0.00153 -0.00024 0.00022
N24 -0.00015 -0.00056 0.00000
Se1 -0.00040 -0.00058 -0.00041
Se2 -0.03210 -0.00127 -0.00025
Se3 0.00087 0.00066 -0.00014
Se4 0.00003 0.00023 0.00000
Se5 0.00172 -0.00410 0.00014
Se6 0.00020 0.00011 0.00060
Yb1 0.00018 -0.00108 0.00088
Yb2 -0.00696 -0.00635 -0.01253
Yb3 -0.00315 -0.00179 -0.00415
Yb4 -0.00166 0.00138 0.00356
Yb5 -0.00123 0.00075 -0.00207
Yb6 -0.00843 -0.00664 0.00996
Yb7 -0.00138 -0.00281 0.00820
Yb8 0.00009 -0.00037 -0.00158
Pb1 -0.00845 0.00962 -0.00057
Pb2 -0.00081 -0.00060 0.00022
Pb3 0.00058 0.00078 -0.00032
Pb4 0.06629 0.01443 0.00224
Pb5 -0.00034 -0.00003 0.00000
Pb6 0.00039 -0.00008 0.00017

Pb4 moved by 0.00334 0.01462 0.00003; energy -224045.902197
N1 0.00098 0.00010 -0.00003
N2 0.00126 0.00017 0.00001
N3 0.00062 0.00046 -0.00027
N4 -0.00042 -0.00179 -0.00203
N5 -0.00120 -0.00018 0.00013
N6 0.00019 0.00070 0.00005
N7 -0.00037 -0.00061 -0.00002
N8 0.00038 0.00106 -0.00019
N9 0.00325 0.00868 -0.00505
N10 -0.00020 -0.00064 -0.00030
N11 -0.00106 -0.00044 0.00011
N12 -0.00054 -0.00098 0.00017
N13 0.00063 0.00006 -0.00007
N14 0.00158 0.00038 0.00002
N15 0.00088 0.00035 -0.00061
N16 -0.00038 0.00113 0.00420
N17 -0.00067 -0.00012 0.00022
N18 0.00025 0.00050 -0.00028
N19 -0.00046 -0.00082 -0.00023
N20 0.00023 0.00030 -0.00014
N21 0.00066 -0.00155 -0.00008
N22 -0.00034 -0.00049 -0.00047
N23 -0.00152 -0.00024 0.00022
N24 -0.00015 -0.00056 0.00000
Se1 -0.00035 -0.00053 -0.00041
Se2 0.00391 -0.00232 0.00001
Se3 0.00057 0.00042 -0.00037
Se4 -0.00003 0.00016 0.00010
Se5 0.00849 0.03395 0.00009
Se6 0.00023 0.00015 0.00059
Yb1 0.00044 -0.00122 0.00101
Yb2 0.00762 0.00642 0.01024
Yb3 0.00424 0.00208 0.00775
Yb4 -0.00157 0.00164 0.00350
Yb5 -0.00123 0.00113 -0.00200
Yb6 0.00576 0.00327 -0.01234
Yb7 0.00507 0.00428 -0.00383
Yb8 0.00036 -0.00039 -0.00176
Pb1 -0.00795 0.01033 -0.00055
Pb2 -0.00084 -0.00064 0.00021
Pb3 0.00061 0.00074 -0.00026
Pb4 -0.02897 -0.06476 0.00249
Pb5 -0.00039 -0.00006 -0.00005
Pb6 0.00037 -0.00003 0.00019

Pb4 moved by -0.00334 -0.01462 -0.00003; energy -224045.902211
N1 0.00098 0.00010 -0.00003
N2 0.00127 0.00017 0.00001
N3 0.00028 0.00040 -0.00133
N4 0.00029 0.00079 -0.00170
N5 -0.00120 -0.00018 0.00013
N6 0.00018 0.00069 0.00004
N7 -0.00038 -0.00063 -0.00001
N8 0.00038 0.00106 -0.00019
N9 -0.00299 -0.00748 0.00521
N10 0.00005 -0.00053 0.00081
N11 -0.00108 -0.00044 0.00010
N12 -0.00054 -0.00098 0.00017
N13 0.00063 0.00006 -0.00007
N14 0.00161 0.00038 0.00001
N15 0.00148 -0.00021 -0.00151
N16 -0.00051 -0.00153 -0.00179
N17 -0.00067 -0.00012 0.00022
N18 0.00025 0.00052 -0.00026
N19 -0.00046 -0.00083 -0.00022
N20 0.00023 0.00030 -0.00014
N21 0.00069 0.00175 -0.00112
N22 -0.00027 -0.00008 0.00093
N23 -0.00155 -0.00024 0.00021
N24 -0.00015 -0.00056 0.00000
Se1 -0.00030 -0.00054 -0.00054
Se2 -0.00202 0.00166 -0.00010
Se3 0.00068 0.00070 0.00022
Se4 -0.00014 0.00014 -0.00038
Se5 -0.00794 -0.03311 0.00010
Se6 0.00039 0.00004 0.00077
Yb1 -0.00021 -0.00065 -0.00102
Yb2 -0.00949 -0.00455 -0.00975
Yb3 -0.00379 0.00012 -0.00697
Yb4 0.00013 -0.00101 -0.00182
Yb5 -0.00016 -0.00066 0.00063
Yb6 -0.00958 -0.00378 0.01287
Yb7 -0.00310 -0.00188 0.00554
Yb8 -0.00018 -0.00013 0.00267
Pb1 0.00811 -0.01144 0.00094
Pb2 -0.00081 -0.00051 0.00039
Pb3 0.00069 0.00077 -0.00060
Pb4 0.02907 0.06255 -0.00252
Pb5 -0.00029 -0.00008 0.00019
Pb6 0.00035 0.00000 -0.00012

Pb4 moved by 0.00038 0.00169 0.01490; energy -224045.902081
N1 0.00098 0.00010 -0.00004
N2 0.00106 0.00017 -0.00004
N3 -0.00014 0.00015 -0.00032
N4 -0.00017 -0.00019 0.01348
N5 -0.00121 -0.00018 0.00012
N6 0.00018 0.00086 0.00001
N7 -0.00040 -0.00083 -0.00004
N8 0.00038 0.00106 -0.00019
N9 0.00151 -0.00006 0.03438
N10 -0.00005 -0.00047 0.00049
N11 -0.00085 -0.00046 0.00007
N12 -0.00053 -0.00098 0.00017
N13 0.00063 0.00006 -0.00007
N14 0.00143 0.00043 -0.00003
N15 0.00101 -0.00046 -0.00055
N16 -0.00018 -0.00020 -0.00821
N17 -0.00067 -0.00012 0.00022
N18 0.00029 0.00070 -0.00032
N19 -0.00047 -0.00098 -0.00028
N20 0.00023 0.00030 -0.00014
N21 0.00081 -0.00118 0.01458
N22 0.00002 -0.00015 0.00049
N23 -0.00138 -0.00027 0.00016
N24 -0.00015 -0.00056 0.00000
Se1 -0.00008 -0.00043 -0.00117
Se2 0.00159 -0.00057 0.01578
Se3 0.00075 0.00065 -0.00186
Se4 -0.00036 -0.00004 -0.00206
Se5 0.00133 0.00326 0.01578
Se6 0.00000 -0.00006 -0.00026
Yb1 -0.00809 0.00905 0.00358
Yb2 0.02155 0.01826 -0.00235
Yb3 0.01639 0.01457 0.00240
Yb4 -0.00988 0.01272 0.00905
Yb5 0.00721 -0.01011 0.00443
Yb6 -0.02159 -0.01635 -0.00330
Yb7 -0.01541 -0.01132 0.00104
Yb8 0.01004 -0.01201 0.00649
Pb1 -0.00029 -0.00003 -0.02274
Pb2 -0.00084 -0.00078 0.00172
Pb3 0.00083 0.00071 0.00082
Pb4 -0.00540 -0.00439 -0.08411
Pb5 -0.00049 -0.00003 0.00149
Pb6 0.00038 0.00020 0.00129

Pb4 moved by -0.00038 -0.00169 -0.01490; energy -224045.902062
N1 0.00097 0.00010 -0.00003
N2 0.00146 0.00017 0.00007
N3 0.00106 0.00072 -0.00133
N4 0.00000 -0.00084 -0.01699
N5 -0.00120 -0.00017 0.00013
N6 0.00019 0.00052 0.00008
N7 -0.00034 -0.00041 0.00001
N8 0.00039 0.00107 -0.00019
N9 -0.00133 0.00144 -0.03865
N10 -0.00010 -0.00070 0.00004
N11 -0.00128 -0.00042 0.00015
N12 -0.00054 -0.00099 0.00017
N13 0.00063 0.00006 -0.00007
N14 0.00176 0.00033 0.00006
N15 0.00137 0.00059 -0.00157
N16 -0.00070 -0.00018 0.01093
N17 -0.00066 -0.00012 0.00023
N18 0.00021 0.00031 -0.00022
N19 -0.00045 -0.00066 -0.00018
N20 0.00023 0.00030 -0.00014
N21 0.00051 0.00140 -0.01588
N22 -0.00062 -0.00041 0.00003
N23 -0.00169 -0.00021 0.00027
N24 -0.00015 -0.00056 0.00000
Se1 -0.00056 -0.00064 0.00022
Se2 0.00011 -0.00003 -0.01594
Se3 0.00051 0.00047 0.00170
Se4 0.00019 0.00034 0.00177
Se5 -0.00073 -0.00438 -0.01565
Se6 0.00064 0.00025 0.00165
Yb1 0.00820 -0.01074 -0.00352
Yb2 -0.02369 -0.01686 0.00307
Yb3 -0.01569 -0.01188 -0.00169
Yb4 0.00852 -0.01221 -0.00760
Yb5 -0.00846 0.01040 -0.00568
Yb6 0.01786 0.01622 0.00414
Yb7 0.01716 0.01330 0.00049
Yb8 -0.00993 0.01161 -0.00573
Pb1 0.00037 -0.00099 0.02293
Pb2 -0.00081 -0.00038 -0.00112
Pb3 0.00046 0.00080 -0.00168
Pb4 0.00597 0.00378 0.08829
Pb5 -0.00019 -0.00011 -0.00137
Pb6 0.00034 -0.00023 -0.00122

Pb5 moved by 0.01500 -0.00003 -0.00002; energy -224045.902332
N1 0.00104 0.00013 -0.00005
N2 0.00126 0.00017 0.00002
N3 0.00014 0.00139 -0.00014
N4 -0.00009 -0.00051 -0.00194
N5 -0.00127 -0.00021 0.00011
N6 0.00025 0.00088 -0.00043
N7 -0.00022 -0.00018 0.00026
N8 0.00038 0.00106 -0.00019
N9 0.00053 0.00038 0.00092
N10 -0.00007 -0.00059 0.00026
N11 -0.00107 -0.00044 0.00011
N12 -0.00054 -0.00099 0.00017
N13 0.00057 0.00002 -0.00005
N14 0.00159 0.00038 0.00001
N15 0.01242 0.00146 -0.00487
N16 -0.00046 -0.00021 0.00133
N17 -0.00061 -0.00008 0.00023
N18 0.00039 0.00025 -0.00008
N19 -0.00033 -0.00071 -0.00022
N20 0.00023 0.00030 -0.00014
N21 0.00041 0.00045 -0.00030
N22 -0.00031 -0.00027 0.00026
N23 -0.00154 -0.00024 0.00022
N24 -0.00015 -0.00056 0.00000
Se1 -0.00032 -0.00054 -0.00047
Se2 0.00068 -0.00033 -0.00015
Se3 0.02000 -0.00290 0.00197
Se4 -0.00008 0.00015 -0.00013
Se5 0.00029 -0.00057 0.00004
Se6 -0.00235 -0.00199 -0.00120
Yb1 0.00015 -0.00097 0.00000
Yb2 0.00040 -0.00062 0.00322
Yb3 0.00012 0.00116 0.00033
Yb4 0.00360 0.00811 -0.01279
Yb5 -0.00073 0.00027 -0.00067
Yb6 -0.00193 -0.00031 -0.00225
Yb7 0.00107 0.00112 0.00080
Yb8 0.00831 0.00541 0.01205
Pb1 0.00004 -0.00052 0.00021
Pb2 0.00759 -0.01052 0.00025
Pb3 0.00065 0.00076 -0.00044
Pb4 0.00017 -0.00024 -0.00021
Pb5 -0.05061 0.00072 0.00388
Pb6 0.00036 -0.00002 0.00002

Pb5 moved by -0.01500 0.00003 0.00002; energy -224045.902329
N1 0.00091 0.00007 -0.00002
N2 0.00126 0.00017 0.00001
N3 0.00076 -0.00055 -0.00172
N4 -0.00008 -0.00052 -0.00178
N5 -0.00114 -0.00014 0.00014
N6 0.00012 0.00052 0.00052
N7 -0.00053 -0.00108 -0.00029
N8 0.00038 0.00106 -0.00019
N9 -0.00024 0.00083 -0.00085
N10 -0.00007 -0.00059 0.00026
N11 -0.00106 -0.00044 0.00011
N12 -0.00054 -0.00098 0.00017
N13 0.00068 0.00010 -0.00008
N14 0.00159 0.00038 0.00001
N15 -0.01017 -0.00129 0.00300
N16 -0.00041 -0.00022 0.00103
N17 -0.00072 -0.00016 0.00021
N18 0.00011 0.00078 -0.00048
N19 -0.00059 -0.00094 -0.00025
N20 0.00023 0.00030 -0.00014
N21 0.00089 -0.00025 -0.00102
N22 -0.00029 -0.00029 0.00025
N23 -0.00153 -0.00024 0.00021
N24 -0.00015 -0.00056 0.00000
Se1 -0.00032 -0.00053 -0.00047
Se2 0.00098 -0.00026 0.00004
Se3 -0.02130 0.00422 -0.00186
Se4 -0.00008 0.00015 -0.00015
Se5 0.00030 -0.00049 0.00013
Se6 0.00289 0.00218 0.00259
Yb1 0.00008 -0.00088 0.00000
Yb2 -0.00234 0.00238 -0.00249
Yb3 0.00024 0.00125 0.00035
Yb4 -0.00469 -0.00782 0.01481
Yb5 -0.00065 0.00018 -0.00067
Yb6 -0.00182 -0.00011 0.00306
Yb7 0.00097 0.00110 0.00082
Yb8 -0.00847 -0.00566 -0.01086
Pb1 0.00009 -0.00055 0.00019
Pb2 -0.00919 0.00945 0.00041
Pb3 0.00065 0.00075 -0.00042
Pb4 0.00017 -0.00014 0.00008
Pb5 0.05267 -0.00110 -0.00474
Pb6 0.00036 -0.00002 0.00004

Pb5 moved by 0.00334 0.01462 0.00003; energy -224045.902301
N1 0.00098 0.00012 -0.00004
N2 0.00126 0.00017 0.00001
N3 0.00124 -0.00005 -0.00202
N4 -0.00015 -0.00052 -0.00210
N5 -0.00122 -0.00020 0.00012
N6 0.00065 0.00130 -0.00019
N7 0.00008 -0.00036 0.00046
N8 0.00039 0.00107 -0.00019
N9 0.00047 0.00027 -0.00022
N10 -0.00007 -0.00059 0.00027
N11 -0.00106 -0.00044 0.00011
N12 -0.00054 -0.00099 0.00017
N13 0.00061 0.00004 -0.00006
N14 0.00159 0.00038 0.00001
N15 0.00494 0.01169 0.00377
N16 -0.00043 -0.00021 0.00125
N17 -0.00065 -0.00010 0.00023
N18 0.00007 0.00037 -0.00015
N19 -0.00065 -0.00127 -0.00059
N20 0.00022 0.00029 -0.00014
N21 0.00045 0.00025 -0.00188
N22 -0.00029 -0.00029 0.00025
N23 -0.00153 -0.00024 0.00021
N24 -0.00014 -0.00055 0.00000
Se1 -0.00032 -0.00053 -0.00049
Se2 0.00082 -0.00047 0.00010
Se3 -0.00219 -0.00147 0.00183
Se4 -0.00009 0.00015 -0.00014
Se5 0.00026 -0.00061 0.00013
Se6 0.00198 0.02512 -0.00085
Yb1 0.00016 -0.00098 0.00000
Yb2 -0.00193 0.00296 -0.00275
Yb3 0.00015 0.00113 0.00034
Yb4 0.00686 0.00772 -0.01027
Yb5 -0.00074 0.00028 -0.00066
Yb6 -0.00175 -0.00082 0.00347
Yb7 0.00104 0.00118 0.00078
Yb8 0.00852 0.00116 0.01473
Pb1 0.00013 -0.00057 0.00042
Pb2 -0.00899 0.00995 0.00047
Pb3 0.00065 0.00076 -0.00043
Pb4 0.00013 -0.00019 -0.00007
Pb5 -0.01129 -0.05485 -0.00598
Pb6 0.00036 -0.00001 0.00004

Pb5 moved by -0.00334 -0.01462 -0.00003; energy -224045.902321
N1 0.00097 0.00008 -0.00003
N2 0.00126 0.00017 0.00002
N3 -0.00030 0.00092 0.00015
N4 -0.00003 -0.00052 -0.00164
N5 -0.00119 -0.00015 0.00013
N6 -0.00027 0.00011 0.00029
N7 -0.00082 -0.00089 -0.00048
N8 0.00038 0.00106 -0.00019
N9 -0.00019 0.00095 0.00038
N10 -0.00007 -0.00059 0.00025
N11 -0.00107 -0.00044 0.00011
N12 -0.00053 -0.00098 0.00017
N13 0.00065 0.00008 -0.00008
N14 0.00159 0.00038 0.00001
N15 -0.00257 -0.01144 -0.00564
N16 -0.00044 -0.00021 0.00113
N17 -0.00068 -0.00014 0.00022
N18 0.00043 0.00066 -0.00042
N19 -0.00027 -0.00039 0.00011
N20 0.00023 0.00030 -0.00014
N21 0.00086 -0.00007 0.00047
N22 -0.00031 -0.00027 0.00026
N23 -0.00154 -0.00024 0.00022
N24 -0.00015 -0.00056 0.00000
Se1 -0.00032 -0.00053 -0.00046
Se2 0.00085 -0.00012 -0.00022
Se3 0.00350 0.00270 -0.00197
Se4 -0.00008 0.00015 -0.00014
Se5 0.00034 -0.00045 0.00004
Se6 -0.00089 -0.02197 0.00251
Yb1 0.00008 -0.00087 -0.00001
Yb2 0.00004 -0.00115 0.00349
Yb3 0.00021 0.00128 0.00034
Yb4 -0.00832 -0.00689 0.01220
Yb5 -0.00065 0.00017 -0.00068
Yb6 -0.00209 0.00033 -0.00265
Yb7 0.00102 0.00104 0.00084
Yb8 -0.00824 -0.00191 -0.01348
Pb1 0.00000 -0.00051 0.00001
Pb2 0.00725 -0.01113 0.00021
Pb3 0.00065 0.00076 -0.00044
Pb4 0.00021 -0.00020 -0.00008
Pb5 0.01012 0.05157 0.00513
Pb6 0.00036 -0.00002 0.00002

Pb5 moved by 0.00038 0.00169 0.01490; energy -224045.902075
N1 0.00092 0.00010 -0.00004
N2 0.00108 0.00018 -0.00001
N3 -0.00057 0.00204 0.00862
N4 -0.00005 -0.00056 -0.00329
N5 -0.00116 -0.00017 0.00008
N6 -0.00020 -0.00005 0.00082
N7 0.00023 0.00032 0.00087
N8 0.00038 0.00105 -0.00019
N9 -0.00016 0.00081 0.00045
N10 -0.00004 -0.00061 -0.00110
N11 -0.00089 -0.00044 0.00008
N12 -0.00053 -0.00097 0.00016
N13 0.00058 0.00005 -0.00010
N14 0.00144 0.00041 -0.00002
N15 0.00094 0.00287 0.04355
N16 -0.00046 -0.00017 0.00004
N17 -0.00060 -0.00011 0.00022
N18 -0.00001 -0.00003 -0.00023
N19 -0.00029 -0.00055 -0.00019
N20 0.00022 0.00029 -0.00014
N21 0.00097 0.00070 0.00071
N22 -0.00034 -0.00024 -0.00107
N23 -0.00138 -0.00027 0.00018
N24 -0.00014 -0.00055 0.00000
Se1 -0.00031 -0.00052 -0.00108
Se2 0.00082 -0.00033 -0.00122
Se3 -0.00115 0.00116 0.00856
Se4 -0.00009 0.00014 -0.00072
Se5 0.00041 -0.00046 -0.00107
Se6 -0.00011 0.00445 0.00851
Yb1 0.00016 -0.00098 0.00095
Yb2 0.00480 -0.00737 0.00691
Yb3 0.00010 0.00120 0.00155
Yb4 -0.01885 -0.01378 0.00344
Yb5 -0.00074 0.00028 0.00027
Yb6 -0.00847 0.00809 0.00609
Yb7 0.00110 0.00108 0.00198
Yb8 0.02042 0.01509 0.00746
Pb1 -0.00007 -0.00036 0.00150
Pb2 -0.00176 0.00067 -0.00995
Pb3 0.00066 0.00074 0.00063
Pb4 0.00023 -0.00033 0.00137
Pb5 0.00252 -0.01281 -0.08570
Pb6 0.00035 -0.00001 0.00108

Pb5 moved by -0.00038 -0.00169 -0.01490; energy -224045.902098
N1 0.00104 0.00010 -0.00003
N2 0.00144 0.00016 0.00004
N3 0.00147 -0.00116 -0.01017
N4 -0.00012 -0.00048 -0.00044
N5 -0.00124 -0.00018 0.00017
N6 0.00058 0.00146 -0.00074
N7 -0.00100 -0.00160 -0.00091
N8 0.00039 0.00107 -0.00019
N9 0.00044 0.00040 -0.00026
N10 -0.00010 -0.00057 0.00161
N11 -0.00125 -0.00043 0.00014
N12 -0.00054 -0.00099 0.00018
N13 0.00068 0.00007 -0.00003
N14 0.00175 0.00035 0.00005
N15 0.00138 -0.00261 -0.04135
N16 -0.00041 -0.00025 0.00234
N17 -0.00073 -0.00013 0.00023
N18 0.00052 0.00107 -0.00034
N19 -0.00063 -0.00110 -0.00029
N20 0.00023 0.00031 -0.00013
N21 0.00037 -0.00053 -0.00198
N22 -0.00027 -0.00032 0.00158
N23 -0.00169 -0.00022 0.00025
N24 -0.00015 -0.00057 0.00000
Se1 -0.00033 -0.00054 0.00013
Se2 0.00085 -0.00026 0.00109
Se3 0.00246 -0.00009 -0.00862
Se4 -0.00008 0.00016 0.00044
Se5 0.00020 -0.00060 0.00123
Se6 0.00078 -0.00419 -0.00705
Yb1 0.00007 -0.00087 -0.00096
Yb2 -0.00654 0.00890 -0.00603
Yb3 0.00026 0.00121 -0.00087
Yb4 0.01720 0.01409 -0.00194
Yb5 -0.00064 0.00017 -0.00160
Yb6 0.00447 -0.00830 -0.00516
Yb7 0.00095 0.00113 -0.00036
Yb8 -0.01987 -0.01519 -0.00648
Pb1 0.00019 -0.00070 -0.00108
Pb2 0.00008 -0.00178 0.01049
Pb3 0.00064 0.00077 -0.00149
Pb4 0.00011 -0.00006 -0.00152
Pb5 -0.00333 0.01237 0.08105
Pb6 0.00037 -0.00002 -0.00103

Pb6 moved by 0.01500 -0.00003 -0.00002; energy -224045.902334
N1 0.00097 0.00010 -0.00004
N2 0.00107 0.00001 -0.00012
N3 0.00045 0.00043 -0.00082
N4 0.00033 -0.00077 -0.00096
N5 -0.00120 -0.00017 0.00012
N6 0.00019 0.00069 0.00005
N7 -0.00037 -0.00062 -0.00002
N8 0.00041 0.00106 -0.00019
N9 0.00014 0.00061 0.00000
N10 -0.00039 0.00037 0.00113
N11 -0.00068 -0.00007 -0.00032
N12 -0.00056 -0.00099 0.00018
N13 0.00063 0.00006 -0.00006
N14 0.00232 0.00070 0.00026
N15 0.00118 0.00008 -0.00106
N16 -0.00067 0.00014 0.00154
N17 -0.00067 -0.00012 0.00023
N18 0.00025 0.00051 -0.00027
N19 -0.00046 -0.00082 -0.00023
N20 0.00020 0.00028 -0.00015
N21 0.00063 0.00010 -0.00050
N22 0.01081 0.00117 -0.00368
N23 -0.00204 -0.00034 0.00057
N24 -0.00013 -0.00055 0.00000
Se1 0.02111 -0.00413 0.00133
Se2 0.00082 -0.00032 -0.00012
Se3 0.00062 0.00055 -0.00007
Se4 -0.00264 -0.00181 -0.00200
Se5 0.00017 -0.00056 0.00000
Se6 0.00031 0.00010 0.00070
Yb1 0.00856 0.00452 0.01123
Yb2 -0.00085 0.00083 0.00038
Yb3 0.00010 0.00111 -0.00227
Yb4 -0.00073 0.00031 0.00081
Yb5 0.00338 0.00831 -0.01473
Yb6 -0.00201 -0.00020 0.00038
Yb7 0.00257 -0.00047 0.00355
Yb8 0.00010 -0.00025 0.00044
Pb1 0.00007 -0.00059 0.00007
Pb2 -0.00082 -0.00057 0.00029
Pb3 0.00899 -0.00922 -0.00053
Pb4 0.00015 -0.00018 -0.00006
Pb5 -0.00033 -0.00007 0.00005
Pb6 -0.05198 0.00085 0.00487

Pb6 moved by -0.01500 0.00003 0.00002; energy -224045.902336
N1 0.00098 0.00010 -0.00003
N2 0.00148 0.00033 0.00017
N3 0.00046 0.00043 -0.00084
N4 -0.00050 -0.00027 -0.00266
N5 -0.00121 -0.00018 0.00013
N6 0.00019 0.00070 0.00004
N7 -0.00037 -0.00062 -0.00002
N8 0.00036 0.00106 -0.00019
N9 0.00015 0.00059 0.00016
N10 0.00025 -0.00151 -0.00042
N11 -0.00148 -0.00081 0.00053
N12 -0.00051 -0.00098 0.00016
N13 0.00062 0.00006 -0.00007
N14 0.00090 0.00007 -0.00025
N15 0.00119 0.00005 -0.00108
N16 -0.00017 -0.00058 0.00087
N17 -0.00066 -0.00012 0.00022
N18 0.00025 0.00051 -0.00027
N19 -0.00046 -0.00082 -0.00023
N20 0.00025 0.00031 -0.00013
N21 0.00070 0.00009 -0.00079
N22 -0.01129 -0.00176 0.00391
N23 -0.00107 -0.00014 -0.00012
N24 -0.00017 -0.00057 0.00000
Se1 -0.01926 0.00287 -0.00253
Se2 0.00085 -0.00026 -0.00002
Se3 0.00063 0.00056 -0.00007
Se4 0.00256 0.00210 0.00170
Se5 0.00044 -0.00050 0.00014
Se6 0.00031 0.00010 0.00067
Yb1 -0.00803 -0.00653 -0.01155
Yb2 -0.00094 0.00080 0.00038
Yb3 0.00009 0.00142 0.00295
Yb4 -0.00065 0.00022 0.00082
Yb5 -0.00505 -0.00761 0.01299
Yb6 -0.00191 -0.00010 0.00040
Yb7 -0.00037 0.00255 -0.00189
Yb8 0.00003 -0.00016 0.00044
Pb1 0.00006 -0.00048 0.00033
Pb2 -0.00083 -0.00058 0.00031
Pb3 -0.00774 0.01065 -0.00039
Pb4 0.00020 -0.00021 -0.00009
Pb5 -0.00034 -0.00007 0.00008
Pb6 0.05004 -0.00063 -0.00383

Pb6 moved by 0.00334 0.01462 0.00003; energy -224045.902315
N1 0.00097 0.00010 -0.00004
N2 0.00103 0.00034 -0.00017
N3 0.00045 0.00043 -0.00082
N4 0.00023 -0.00087 -0.00217
N5 -0.00120 -0.00018 0.00012
N6 0.00019 0.00069 0.00004
N7 -0.00037 -0.00062 -0.00002
N8 0.00043 0.00111 -0.00018
N9 0.00010 0.00060 -0.00014
N10 0.00071 -0.00106 -0.00071
N11 -0.00059 -0.00039 -0.00013
N12 -0.00059 -0.00103 0.00019
N13 0.00063 0.00006 -0.00007
N14 0.00179 0.00039 0.00052
N15 0.00119 0.00005 -0.00107
N16 -0.00059 -0.00006 0.00005
N17 -0.00067 -0.00012 0.00022
N18 0.00025 0.00051 -0.00027
N19 -0.00046 -0.00082 -0.00023
N20 0.00018 0.00025 -0.00016
N21 0.00067 0.00009 -0.00060
N22 0.00341 0.01146 0.00488
N23 -0.00138 -0.00016 0.00020
N24 -0.00010 -0.00052 -0.00001
Se1 -0.00331 -0.00267 0.00146
Se2 0.00078 -0.00037 -0.00003
Se3 0.00063 0.00056 -0.00009
Se4 0.00120 0.02276 -0.00190
Se5 0.00028 -0.00071 0.00026
Se6 0.00031 0.00009 0.00068
Yb1 0.00840 0.00072 0.01388
Yb2 -0.00090 0.00088 0.00036
Yb3 0.00034 0.00066 0.00342
Yb4 -0.00073 0.00032 0.00082
Yb5 0.00698 0.00744 -0.01217
Yb6 -0.00199 -0.00022 0.00039
Yb7 0.00012 0.00295 -0.00237
Yb8 0.00010 -0.00026 0.00044
Pb1 0.00002 -0.00053 0.00024
Pb2 -0.00082 -0.00058 0.00031
Pb3 -0.00749 0.01134 -0.00035
Pb4 0.00022 -0.00022 0.00014
Pb5 -0.00034 -0.00007 0.00007
Pb6 -0.01012 -0.05232 -0.00506

Pb6 moved by -0.00334 -0.01462 -0.00003; energy -224045.902297
N1 0.00098 0.00010 -0.00003
N2 0.00151 0.00000 0.00022
N3 0.00046 0.00044 -0.00085
N4 -0.00039 -0.00020 -0.00153
N5 -0.00120 -0.00017 0.00013
N6 0.00018 0.00069 0.00004
N7 -0.00037 -0.00062 -0.00002
N8 0.00033 0.00101 -0.00020
N9 0.00019 0.00060 0.00033
N10 -0.00088 -0.00013 0.00144
N11 -0.00156 -0.00048 0.00034
N12 -0.00049 -0.00093 0.00016
N13 0.00063 0.00006 -0.00007
N14 0.00141 0.00037 -0.00050
N15 0.00118 0.00008 -0.00107
N16 -0.00026 -0.00036 0.00244
N17 -0.00066 -0.00012 0.00022
N18 0.00025 0.00050 -0.00027
N19 -0.00046 -0.00082 -0.00023
N20 0.00028 0.00035 -0.00012
N21 0.00066 0.00009 -0.00071
N22 -0.00401 -0.01214 -0.00465
N23 -0.00171 -0.00032 0.00024
N24 -0.00019 -0.00060 0.00001
Se1 0.00261 0.00149 -0.00242
Se2 0.00088 -0.00022 -0.00011
Se3 0.00063 0.00056 -0.00006
Se4 -0.00184 -0.02548 0.00133
Se5 0.00032 -0.00035 -0.00011
Se6 0.00032 0.00010 0.00069
Yb1 -0.00832 -0.00224 -0.01425
Yb2 -0.00090 0.00074 0.00040
Yb3 -0.00006 0.00195 -0.00276
Yb4 -0.00065 0.00021 0.00081
Yb5 -0.00829 -0.00730 0.01053
Yb6 -0.00193 -0.00007 0.00040
Yb7 0.00202 -0.00092 0.00402
Yb8 0.00002 -0.00016 0.00044
Pb1 0.00010 -0.00054 0.00018
Pb2 -0.00083 -0.00058 0.00029
Pb3 0.00888 -0.00980 -0.00059
Pb4 0.00012 -0.00016 -0.00031
Pb5 -0.00034 -0.00007 0.00006
Pb6 0.01135 0.05550 0.00610

Pb6 moved by 0.00038 0.00169 0.01490; energy -224045.902100
N1 0.00099 0.00010 -0.00004
N2 0.00180 0.00034 -0.00003
N3 0.00049 0.00040 -0.00218
N4 -0.00050 -0.00034 -0.00154
N5 -0.00121 -0.00018 0.00012
N6 0.00019 0.00084 0.00001
N7 -0.00040 -0.00080 -0.00004
N8 0.00041 0.00113 -0.00020
N9 0.00020 0.00057 -0.00130
N10 -0.00124 0.00093 0.00958
N11 -0.00204 -0.00074 0.00091
N12 -0.00056 -0.00103 0.00013
N13 0.00064 0.00006 -0.00007
N14 0.00263 0.00062 0.00088
N15 0.00115 0.00010 -0.00239
N16 -0.00018 0.00032 0.00256
N17 -0.00067 -0.00012 0.00022
N18 0.00028 0.00068 -0.00030
N19 -0.00047 -0.00097 -0.00026
N20 0.00024 0.00034 -0.00018
N21 0.00065 0.00014 -0.00182
N22 -0.00030 0.00258 0.04041
N23 -0.00193 -0.00035 0.00036
N24 -0.00016 -0.00062 -0.00001
Se1 -0.00219 0.00014 0.00823
Se2 0.00095 -0.00023 -0.00121
Se3 0.00064 0.00057 -0.00067
Se4 -0.00052 0.00453 0.00748
Se5 0.00030 -0.00057 -0.00108
Se6 0.00030 0.00009 0.00011
Yb1 0.01996 0.01396 0.00681
Yb2 -0.00085 0.00077 0.00156
Yb3 -0.00615 0.00937 0.00587
Yb4 -0.00073 0.00031 0.00174
Yb5 -0.01871 -0.01366 0.00220
Yb6 -0.00205 -0.00015 0.00161
Yb7 0.00680 -0.00686 0.00726
Yb8 0.00011 -0.00025 0.00139
Pb1 0.00014 -0.00067 0.00167
Pb2 -0.00081 -0.00059 0.00135
Pb3 -0.00029 0.00194 -0.01063
Pb4 0.00005 -0.00001 0.00119
Pb5 -0.00035 -0.00006 0.00112
Pb6 0.00338 -0.01256 -0.08084

Pb6 moved by -0.00038 -0.00169 -0.01490; energy -224045.902075
N1 0.00097 0.00010 -0.00003
N2 0.00075 0.00000 0.00008
N3 0.00042 0.00047 0.00052
N4 0.00033 -0.00070 -0.00220
N5 -0.00119 -0.00017 0.00013
N6 0.00018 0.00054 0.00008
N7 -0.00034 -0.00044 0.00001
N8 0.00036 0.00100 -0.00018
N9 0.00009 0.00063 0.00148
N10 0.00111 -0.00212 -0.00919
N11 -0.00012 -0.00014 -0.00069
N12 -0.00052 -0.00094 0.00021
N13 0.00062 0.00006 -0.00006
N14 0.00059 0.00015 -0.00084
N15 0.00122 0.00003 0.00026
N16 -0.00070 -0.00074 -0.00020
N17 -0.00066 -0.00012 0.00023
N18 0.00022 0.00033 -0.00024
N19 -0.00045 -0.00067 -0.00020
N20 0.00022 0.00026 -0.00010
N21 0.00067 0.00005 0.00052
N22 -0.00025 -0.00327 -0.04423
N23 -0.00115 -0.00012 0.00009
N24 -0.00014 -0.00050 0.00001
Se1 0.00150 -0.00117 -0.00926
Se2 0.00072 -0.00035 0.00108
Se3 0.00062 0.00055 0.00053
Se4 0.00031 -0.00431 -0.00785
Se5 0.00030 -0.00049 0.00125
Se6 0.00032 0.00010 0.00126
Yb1 -0.02014 -0.01612 -0.00691
Yb2 -0.00095 0.00085 -0.00080
Yb3 0.00659 -0.00705 -0.00533
Yb4 -0.00065 0.00022 -0.00012
Yb5 0.01760 0.01434 -0.00342
Yb6 -0.00187 -0.00014 -0.00082
Yb7 -0.00481 0.00916 -0.00576
Yb8 0.00001 -0.00016 -0.00051
Pb1 -0.00002 -0.00040 -0.00126
Pb2 -0.00084 -0.00057 -0.00075
Pb3 0.00162 -0.00046 0.00983
Pb4 0.00030 -0.00038 -0.00133
Pb5 -0.00033 -0.00008 -0.00099
Pb6 -0.00254 0.01284 0.08567
```

The force constants are Φ(iα, jβ) = −ΔF(jβ)/Δu(iα), with the forces at rest taken off. In the first cell the force on N1 changes by -2.07592 eV/Å along its shift, so its spring that way is 2.07592/0.015 = 138.394 eV/Å² from this one sense. The two senses are averaged, and symmetry supplies the other atoms.

An exact Φ is symmetric, and each row sums to zero over the atoms, since moving the whole crystal costs nothing. The raw one is asymmetric by 0.01 eV/Å² in root mean square and 0.16 at most, and its sums miss zero by up to 0.0026. Both faults were taken out. That repair, weighted by the masses and applied to a mode's eigenvector, measures the mode's noise, which is taken as no less than the root-mean-square asymmetry divided by the mode's mean mass, weighted by the squared displacements. For the lowest mode its size is 0.000536 eV/Å²/amu, which is worth 521.47 × √0.000536 = 12.1 cm⁻¹. A mode whose frequency is under its own noise can't be told from zero.

Each site's own block of Φ gives the springs that hold it when all other atoms stand still, and the frequencies at which it would rattle alone:

| Site | Atoms | Principal springs (eV/Å²) | Lone frequencies (cm⁻¹) |
| --- | --- | --- | --- |
| N1 | 1 | 0.19 0.32 150.01 | 61 78 1707 |
| N2 | 1 | 0.17 0.35 148.98 | 58 82 1701 |
| N3 | 1 | 9.46 9.50 11.26 | 429 430 467 |
| N4 | 1 | 5.81 10.14 11.33 | 336 444 469 |
| N5 | 1 | 0.19 0.31 150.00 | 61 78 1707 |
| N6 | 1 | 0.17 0.32 149.11 | 57 79 1701 |
| N7 | 1 | 0.17 0.35 148.96 | 58 83 1701 |
| N8 | 1 | 0.19 0.31 150.00 | 61 78 1706 |
| N9 | 1 | 5.78 10.19 11.31 | 335 445 469 |
| N10 | 1 | 9.51 9.59 11.24 | 430 431 467 |
| N11 | 1 | 0.18 0.36 148.96 | 59 83 1701 |
| N12 | 1 | 0.19 0.32 150.00 | 61 78 1706 |
| N13 | 1 | 0.19 0.30 149.99 | 60 77 1706 |
| N14 | 1 | 0.18 0.32 149.11 | 59 79 1701 |
| N15 | 1 | 9.50 9.67 11.14 | 430 433 465 |
| N16 | 1 | 8.55 8.71 11.92 | 407 411 481 |
| N17 | 1 | 0.19 0.31 149.99 | 60 77 1706 |
| N18 | 1 | 0.18 0.36 148.95 | 59 83 1700 |
| N19 | 1 | 0.18 0.32 149.11 | 59 79 1701 |
| N20 | 1 | 0.19 0.30 150.00 | 61 77 1706 |
| N21 | 1 | 8.52 8.82 11.83 | 407 414 479 |
| N22 | 1 | 9.51 9.66 11.14 | 430 433 465 |
| N23 | 1 | 0.17 0.32 149.11 | 57 79 1701 |
| N24 | 1 | 0.19 0.30 150.00 | 61 76 1706 |
| Se1 | 1 | 2.52 4.31 4.43 | 93 122 124 |
| Se2 | 1 | 2.77 3.02 3.31 | 98 102 107 |
| Se3 | 1 | 2.55 4.33 4.43 | 94 122 123 |
| Se4 | 1 | 2.53 4.09 4.20 | 93 119 120 |
| Se5 | 1 | 2.82 3.06 3.30 | 99 103 107 |
| Se6 | 1 | 2.49 4.08 4.19 | 93 119 120 |
| Yb1 | 1 | 11.44 13.09 13.57 | 134 143 146 |
| Yb2 | 1 | 10.17 11.97 13.08 | 126 137 143 |
| Yb3 | 1 | 8.91 12.10 12.42 | 118 138 140 |
| Yb4 | 1 | 12.08 12.89 13.74 | 138 142 147 |
| Yb5 | 1 | 12.05 12.86 13.83 | 138 142 147 |
| Yb6 | 1 | 8.91 12.11 12.43 | 118 138 140 |
| Yb7 | 1 | 10.08 12.06 13.13 | 126 138 144 |
| Yb8 | 1 | 11.55 13.06 13.49 | 135 143 146 |
| Pb1 | 1 | 3.23 5.22 5.87 | 65 83 88 |
| Pb2 | 1 | 3.42 3.53 5.67 | 67 68 86 |
| Pb3 | 1 | 3.46 3.49 5.67 | 67 68 86 |
| Pb4 | 1 | 3.22 5.24 5.83 | 65 83 88 |
| Pb5 | 1 | 3.41 3.56 5.68 | 67 68 86 |
| Pb6 | 1 | 3.36 3.60 5.68 | 66 69 86 |

### The modes

Dividing Φ by the square roots of the two masses gives the dynamical matrix, whose eigenvalues are the squared frequencies. Three are the crystal's rigid translations, which leaves 129 optical modes. The matrix was first split by the point group's representations, so that each mode has a label however close two frequencies lie. By symmetry the optical modes are 129A, allowed in both Raman and infrared spectra.

For the highest mode the eigenvalue is 21.4151 eV/Å²/amu, and 521.47 × √21.4151 = 2413.2 cm⁻¹. These are transverse frequencies, without the field of a long polar wave. The number of atoms that take part is the inverse of the sum of the squares of their shares of the kinetic energy.

| Mode | cm⁻¹ | THz | Symmetry | Allowed in | Atoms taking part | Kinetic energy and motion |
| --- | --- | --- | --- | --- | --- | --- |
| 1 | 9.6 | 0.29 | A | Raman and infrared | 16.4 | Yb 52%, Pb 31% |
| 2 | 12.2 | 0.36 | A | Raman and infrared | 4.8 | Pb 65%, Se 21% |
| 3 | 13.6 | 0.41 | A | Raman and infrared | 17.2 | N 92%; shifts N₂ groups |
| 4 | 18.9 | 0.57 | A | Raman and infrared | 16.8 | N 92%; shifts N₂ groups |
| 5 | 21.5 | 0.64 | A | Raman and infrared | 19.2 | Yb 38%, Pb 35% |
| 6 | 26.8 | 0.80 | A | Raman and infrared | 11.3 | N 97%; turns N₂ groups |
| 7 | 27.4 | 0.82 | A | Raman and infrared | 11.4 | N 97%; turns N₂ groups |
| 8 | 27.6 | 0.83 | A | Raman and infrared | 16.3 | N 95% |
| 9 | 31.9 | 0.96 | A | Raman and infrared | 15.7 | N 95%; shifts N₂ groups |
| 10 | 32.5 | 0.97 | A | Raman and infrared | 12.3 | Pb 53%, Yb 30% |
| 11 | 33.9 | 1.02 | A | Raman and infrared | 13.0 | N 94%; shifts N₂ groups |
| 12 | 37.1 | 1.11 | A | Raman and infrared | 11.3 | N 99%; shifts N₂ groups |
| 13 | 37.1 | 1.11 | A | Raman and infrared | 11.5 | N 99%; shifts N₂ groups |
| 14 | 40.2 | 1.21 | A | Raman and infrared | 17.3 | N 87%; shifts N₂ groups |
| 15 | 40.9 | 1.23 | A | Raman and infrared | 12.8 | N 98%; shifts N₂ groups |
| 16 | 41.0 | 1.23 | A | Raman and infrared | 12.8 | N 99%; shifts N₂ groups |
| 17 | 41.6 | 1.25 | A | Raman and infrared | 8.2 | Pb 45%, Se 41% |
| 18 | 43.5 | 1.30 | A | Raman and infrared | 16.8 | N 60%, Pb 23% |
| 19 | 43.7 | 1.31 | A | Raman and infrared | 16.9 | N 54%, Pb 27%, Yb 17% |
| 20 | 44.0 | 1.32 | A | Raman and infrared | 8.9 | N 88%; turns N₂ groups |
| 21 | 44.2 | 1.33 | A | Raman and infrared | 12.4 | Pb 53%, Yb 32% |
| 22 | 47.3 | 1.42 | A | Raman and infrared | 15.1 | N 94%; shifts N₂ groups |
| 23 | 47.5 | 1.42 | A | Raman and infrared | 6.0 | Pb 68% |
| 24 | 48.7 | 1.46 | A | Raman and infrared | 13.0 | N 98%; turns N₂ groups |
| 25 | 54.3 | 1.63 | A | Raman and infrared | 16.2 | N 92%; shifts N₂ groups |
| 26 | 54.4 | 1.63 | A | Raman and infrared | 19.7 | N 55%, Pb 32% |
| 27 | 55.0 | 1.65 | A | Raman and infrared | 21.9 | N 59%, Pb 30% |
| 28 | 57.3 | 1.72 | A | Raman and infrared | 4.6 | Pb 92% |
| 29 | 57.8 | 1.73 | A | Raman and infrared | 5.8 | Pb 89% |
| 30 | 58.7 | 1.76 | A | Raman and infrared | 14.2 | N 98%; turns N₂ groups |
| 31 | 59.3 | 1.78 | A | Raman and infrared | 15.8 | N 87%; turns N₂ groups |
| 32 | 59.7 | 1.79 | A | Raman and infrared | 11.0 | Pb 69%, Se 19% |
| 33 | 59.8 | 1.79 | A | Raman and infrared | 16.0 | N 99%; shifts N₂ groups |
| 34 | 61.1 | 1.83 | A | Raman and infrared | 9.5 | Pb 61%, Se 21%, N 15% |
| 35 | 63.7 | 1.91 | A | Raman and infrared | 21.8 | N 81%; shifts N₂ groups |
| 36 | 65.1 | 1.95 | A | Raman and infrared | 8.4 | Pb 67%, Se 19% |
| 37 | 66.8 | 2.00 | A | Raman and infrared | 3.8 | Pb 83% |
| 38 | 66.8 | 2.00 | A | Raman and infrared | 3.8 | Pb 84% |
| 39 | 70.1 | 2.10 | A | Raman and infrared | 14.0 | N 97%; shifts N₂ groups |
| 40 | 71.2 | 2.13 | A | Raman and infrared | 19.8 | Yb 41%, Se 32%, Pb 17% |
| 41 | 71.7 | 2.15 | A | Raman and infrared | 19.5 | N 86%; shifts N₂ groups |
| 42 | 72.1 | 2.16 | A | Raman and infrared | 16.9 | N 92%; shifts N₂ groups |
| 43 | 72.7 | 2.18 | A | Raman and infrared | 20.5 | Yb 44%, Pb 26%, Se 20% |
| 44 | 74.7 | 2.24 | A | Raman and infrared | 14.1 | N 99%; turns N₂ groups |
| 45 | 76.6 | 2.30 | A | Raman and infrared | 9.9 | Pb 57%, Se 24%, N 16% |
| 46 | 77.1 | 2.31 | A | Raman and infrared | 11.0 | N 99%; shifts N₂ groups |
| 47 | 77.3 | 2.32 | A | Raman and infrared | 11.9 | N 97%; shifts N₂ groups |
| 48 | 80.9 | 2.42 | A | Raman and infrared | 17.9 | N 86% |
| 49 | 82.1 | 2.46 | A | Raman and infrared | 21.4 | N 47%, Se 25%, Yb 21% |
| 50 | 82.2 | 2.46 | A | Raman and infrared | 19.4 | Se 31%, Pb 26%, N 24% |
| 51 | 82.3 | 2.47 | A | Raman and infrared | 18.7 | N 41%, Se 27%, Yb 23% |
| 52 | 82.4 | 2.47 | A | Raman and infrared | 9.5 | N 97%; shifts N₂ groups |
| 53 | 83.5 | 2.50 | A | Raman and infrared | 17.6 | Se 43%, Pb 29%, Yb 18% |
| 54 | 84.5 | 2.53 | A | Raman and infrared | 18.2 | N 83%; shifts N₂ groups |
| 55 | 87.3 | 2.62 | A | Raman and infrared | 15.0 | N 95%; turns N₂ groups |
| 56 | 88.4 | 2.65 | A | Raman and infrared | 13.1 | N 95%; turns N₂ groups |
| 57 | 89.6 | 2.69 | A | Raman and infrared | 12.2 | N 98%; turns N₂ groups |
| 58 | 91.0 | 2.73 | A | Raman and infrared | 15.6 | Se 43%, Yb 36%, Pb 17% |
| 59 | 94.7 | 2.84 | A | Raman and infrared | 7.9 | Se 53%, Yb 26%, Pb 17% |
| 60 | 95.6 | 2.87 | A | Raman and infrared | 12.5 | N 97%; turns N₂ groups |
| 61 | 96.3 | 2.89 | A | Raman and infrared | 26.7 | N 43%, Yb 38% |
| 62 | 96.6 | 2.90 | A | Raman and infrared | 29.0 | N 52%, Yb 31% |
| 63 | 98.9 | 2.96 | A | Raman and infrared | 12.3 | N 92%; turns N₂ groups |
| 64 | 99.0 | 2.97 | A | Raman and infrared | 20.0 | Se 36%, Yb 35%, Pb 16% |
| 65 | 100.0 | 3.00 | A | Raman and infrared | 11.3 | Yb 83% |
| 66 | 100.4 | 3.01 | A | Raman and infrared | 12.2 | N 97%; turns N₂ groups |
| 67 | 103.5 | 3.10 | A | Raman and infrared | 16.9 | Yb 45%, Se 33% |
| 68 | 104.3 | 3.13 | A | Raman and infrared | 12.0 | N 97%; turns N₂ groups |
| 69 | 105.2 | 3.15 | A | Raman and infrared | 10.3 | Se 49%, Yb 35% |
| 70 | 106.1 | 3.18 | A | Raman and infrared | 8.7 | Yb 43%, Pb 31%, Se 25% |
| 71 | 107.4 | 3.22 | A | Raman and infrared | 10.6 | Yb 48%, Se 26%, Pb 25% |
| 72 | 108.9 | 3.27 | A | Raman and infrared | 10.4 | Pb 49%, Yb 29%, Se 21% |
| 73 | 109.9 | 3.30 | A | Raman and infrared | 3.8 | Se 76% |
| 74 | 110.1 | 3.30 | A | Raman and infrared | 3.9 | Se 75% |
| 75 | 113.0 | 3.39 | A | Raman and infrared | 10.0 | Se 58%, Yb 21%, Pb 19% |
| 76 | 113.2 | 3.39 | A | Raman and infrared | 10.2 | Yb 47%, Pb 29%, Se 23% |
| 77 | 115.3 | 3.46 | A | Raman and infrared | 6.3 | Se 82% |
| 78 | 115.9 | 3.47 | A | Raman and infrared | 8.6 | Se 61%, Yb 33% |
| 79 | 116.7 | 3.50 | A | Raman and infrared | 8.3 | Se 53%, Yb 42% |
| 80 | 116.8 | 3.50 | A | Raman and infrared | 7.5 | Yb 61%, Se 36% |
| 81 | 118.4 | 3.55 | A | Raman and infrared | 6.8 | Se 79% |
| 82 | 120.5 | 3.61 | A | Raman and infrared | 12.6 | Se 55%, Yb 32% |
| 83 | 127.2 | 3.81 | A | Raman and infrared | 4.3 | Se 68%, Pb 24% |
| 84 | 129.4 | 3.88 | A | Raman and infrared | 7.9 | Se 65%, Yb 28% |
| 85 | 132.4 | 3.97 | A | Raman and infrared | 5.5 | Se 56%, Yb 26%, Pb 18% |
| 86 | 139.5 | 4.18 | A | Raman and infrared | 11.5 | Yb 79%, Se 19% |
| 87 | 139.9 | 4.19 | A | Raman and infrared | 11.8 | Yb 77%, Se 20% |
| 88 | 146.5 | 4.39 | A | Raman and infrared | 5.3 | Yb 50%, Se 45% |
| 89 | 146.5 | 4.39 | A | Raman and infrared | 5.3 | Yb 49%, Se 46% |
| 90 | 152.9 | 4.59 | A | Raman and infrared | 9.0 | Yb 57%, Se 41% |
| 91 | 154.2 | 4.62 | A | Raman and infrared | 11.7 | Yb 69%, Se 26% |
| 92 | 155.6 | 4.66 | A | Raman and infrared | 11.1 | Yb 83% |
| 93 | 157.4 | 4.72 | A | Raman and infrared | 8.7 | Yb 96% |
| 94 | 196.4 | 5.89 | A | Raman and infrared | 7.8 | Yb 99% |
| 95 | 196.6 | 5.89 | A | Raman and infrared | 8.1 | Yb 96% |
| 96 | 196.7 | 5.90 | A | Raman and infrared | 8.6 | Yb 97% |
| 97 | 200.2 | 6.00 | A | Raman and infrared | 8.4 | Yb 97% |
| 98 | 230.9 | 6.92 | A | Raman and infrared | 6.1 | N 89%; stretches Yb–N |
| 99 | 255.3 | 7.65 | A | Raman and infrared | 5.7 | N 93%; stretches Yb–N |
| 100 | 332.5 | 9.97 | A | Raman and infrared | 3.8 | N 98%; stretches Yb–N |
| 101 | 371.8 | 11.15 | A | Raman and infrared | 5.3 | N 99%; stretches Yb–N |
| 102 | 373.6 | 11.20 | A | Raman and infrared | 5.3 | N 99%; stretches Yb–N |
| 103 | 383.9 | 11.51 | A | Raman and infrared | 5.8 | N 96%; stretches Yb–N |
| 104 | 385.9 | 11.57 | A | Raman and infrared | 5.1 | N 97%; stretches Yb–N |
| 105 | 401.9 | 12.05 | A | Raman and infrared | 6.3 | N 98%; stretches Yb–N |
| 106 | 403.9 | 12.11 | A | Raman and infrared | 5.7 | N 98%; stretches Yb–N |
| 107 | 404.8 | 12.13 | A | Raman and infrared | 4.3 | N 99%; stretches Yb–N |
| 108 | 408.4 | 12.24 | A | Raman and infrared | 4.8 | N 99%; stretches Yb–N |
| 109 | 410.8 | 12.32 | A | Raman and infrared | 3.5 | N 98%; stretches Yb–N |
| 110 | 418.1 | 12.53 | A | Raman and infrared | 6.2 | N 98%; stretches Yb–N |
| 111 | 419.3 | 12.57 | A | Raman and infrared | 6.2 | N 99%; stretches Yb–N |
| 112 | 447.5 | 13.42 | A | Raman and infrared | 5.2 | N 99%; stretches Yb–N |
| 113 | 449.0 | 13.46 | A | Raman and infrared | 5.3 | N 99%; stretches Yb–N |
| 114 | 464.5 | 13.93 | A | Raman and infrared | 4.6 | N 99%; stretches Yb–N |
| 115 | 466.0 | 13.97 | A | Raman and infrared | 3.6 | N 99%; stretches Yb–N |
| 116 | 521.0 | 15.62 | A | Raman and infrared | 7.7 | N 95%; stretches Yb–N |
| 117 | 538.8 | 16.15 | A | Raman and infrared | 8.3 | N 97%; stretches Yb–N |
| 118 | 555.1 | 16.64 | A | Raman and infrared | 5.2 | N 99%; stretches Yb–N |
| 119 | 556.2 | 16.67 | A | Raman and infrared | 5.2 | N 98%; stretches Yb–N |
| 120 | 562.3 | 16.86 | A | Raman and infrared | 7.2 | N 99%; stretches Yb–N |
| 121 | 563.4 | 16.89 | A | Raman and infrared | 7.2 | N 100%; stretches Yb–N |
| 122 | 2404.4 | 72.08 | A | Raman and infrared | 2.2 | N 100%; stretches N–N |
| 123 | 2404.6 | 72.09 | A | Raman and infrared | 2.3 | N 100%; stretches N–N |
| 124 | 2405.8 | 72.12 | A | Raman and infrared | 2.2 | N 100%; stretches N–N |
| 125 | 2405.8 | 72.13 | A | Raman and infrared | 2.2 | N 100%; stretches N–N |
| 126 | 2411.8 | 72.30 | A | Raman and infrared | 8.1 | N 100%; stretches N–N |
| 127 | 2413.1 | 72.34 | A | Raman and infrared | 4.6 | N 100%; stretches N–N |
| 128 | 2413.2 | 72.34 | A | Raman and infrared | 4.4 | N 100%; stretches N–N |
| 129 | 2413.2 | 72.35 | A | Raman and infrared | 3.5 | N 100%; stretches N–N |

The modes at 10 cm⁻¹ (A), 14 cm⁻¹ (A), 27 cm⁻¹ (A), 27 cm⁻¹ (A), 28 cm⁻¹ (A), 43 cm⁻¹ (A), 44 cm⁻¹ (A), 44 cm⁻¹ (A) and 49 cm⁻¹ (A) can't be told from zero, as the noise in the force constants is worth up to 53 cm⁻¹ there.

The eigenvectors of the lowest and highest modes follow, weighted by mass and of unit length, with one partner of any degenerate set:

| Atom | 10 cm⁻¹ (A) | 12 cm⁻¹ (A) | 14 cm⁻¹ (A) | 2413 cm⁻¹ (A) | 2413 cm⁻¹ (A) |
| --- | --- | --- | --- | --- | --- |
| N1 | 0.002 -0.019 0.017 | 0.050 -0.007 -0.006 | 0.200 0.190 -0.026 | -0.111 -0.018 0.000 | 0.600 0.099 -0.001 |
| N2 | -0.033 0.033 0.008 | 0.043 -0.012 0.000 | 0.167 0.112 -0.008 | 0.002 0.000 0.000 | 0.016 0.005 0.000 |
| N3 | 0.044 -0.051 -0.001 | 0.012 -0.017 0.000 | -0.012 -0.010 0.001 | 0.000 0.000 0.000 | 0.000 0.000 0.000 |
| N4 | -0.043 0.052 -0.003 | 0.008 -0.013 -0.003 | -0.017 -0.008 0.001 | 0.000 0.000 0.000 | 0.000 0.000 0.000 |
| N5 | 0.002 -0.020 -0.018 | 0.051 -0.009 0.002 | 0.200 0.190 0.026 | 0.111 0.018 0.000 | -0.600 -0.099 0.001 |
| N6 | 0.030 -0.034 -0.009 | 0.036 -0.010 0.000 | 0.131 0.152 -0.005 | -0.002 -0.004 0.000 | -0.006 -0.014 0.000 |
| N7 | 0.027 -0.037 0.005 | 0.040 -0.010 -0.004 | 0.136 0.147 -0.007 | -0.002 -0.004 0.000 | 0.008 0.014 0.000 |
| N8 | -0.020 0.007 -0.017 | 0.057 -0.009 -0.001 | 0.224 0.166 0.029 | -0.194 -0.445 0.003 | -0.106 -0.242 0.001 |
| N9 | 0.043 -0.050 0.003 | 0.010 -0.016 -0.003 | -0.013 -0.011 0.001 | 0.000 0.000 0.000 | 0.000 0.000 0.000 |
| N10 | -0.044 0.052 0.001 | 0.011 -0.015 -0.001 | -0.016 -0.006 0.000 | 0.000 0.000 0.000 | 0.000 0.000 0.000 |
| N11 | -0.033 0.036 -0.006 | 0.043 -0.011 -0.002 | 0.168 0.107 0.008 | -0.002 0.000 0.000 | -0.016 -0.005 0.000 |
| N12 | -0.019 0.007 0.016 | 0.054 -0.008 -0.005 | 0.219 0.167 -0.028 | 0.194 0.445 -0.003 | 0.106 0.242 -0.001 |
| N13 | 0.003 -0.022 0.017 | 0.049 -0.010 -0.007 | 0.198 0.186 -0.031 | 0.101 0.019 0.001 | -0.229 -0.043 -0.002 |
| N14 | -0.029 0.036 0.008 | 0.047 -0.011 -0.002 | 0.168 0.101 0.004 | -0.002 0.000 0.000 | 0.010 0.002 0.000 |
| N15 | 0.044 -0.052 -0.001 | 0.011 -0.019 0.000 | -0.012 -0.009 0.000 | 0.000 0.000 0.000 | 0.000 0.000 0.000 |
| N16 | -0.044 0.054 0.005 | 0.014 -0.020 -0.001 | -0.018 -0.007 -0.001 | 0.000 0.000 0.000 | 0.000 0.000 0.000 |
| N17 | 0.003 -0.020 -0.018 | 0.049 -0.008 0.004 | 0.199 0.181 0.031 | -0.101 -0.019 -0.001 | 0.229 0.043 0.002 |
| N18 | 0.029 -0.037 -0.007 | 0.040 -0.010 -0.001 | 0.136 0.147 0.007 | 0.002 0.004 0.000 | -0.008 -0.014 0.000 |
| N19 | 0.031 -0.035 0.007 | 0.036 -0.010 0.000 | 0.129 0.153 0.005 | 0.002 0.004 0.000 | 0.006 0.014 0.000 |
| N20 | -0.021 0.007 -0.017 | 0.053 -0.009 0.001 | 0.212 0.162 0.029 | 0.186 0.455 0.002 | -0.027 -0.067 0.000 |
| N21 | 0.045 -0.052 -0.006 | 0.014 -0.023 0.002 | -0.013 -0.010 0.000 | 0.000 0.000 0.000 | 0.000 0.000 0.000 |
| N22 | -0.043 0.053 0.001 | 0.010 -0.016 -0.001 | -0.016 -0.006 0.000 | 0.000 0.000 0.000 | 0.000 0.000 0.000 |
| N23 | -0.029 0.035 -0.007 | 0.048 -0.012 -0.004 | 0.168 0.103 -0.005 | 0.002 0.000 0.000 | -0.010 -0.002 0.000 |
| N24 | -0.021 0.006 0.018 | 0.054 -0.009 -0.004 | 0.212 0.162 -0.030 | -0.186 -0.455 -0.002 | 0.027 0.067 0.000 |
| Se1 | -0.107 0.129 0.000 | 0.032 -0.043 -0.006 | -0.041 -0.016 0.006 | 0.000 0.000 0.000 | 0.000 0.000 0.000 |
| Se2 | 0.014 0.003 -0.011 | -0.211 0.240 0.017 | -0.011 -0.061 -0.003 | 0.000 0.000 0.000 | 0.000 0.000 0.000 |
| Se3 | 0.107 -0.127 -0.002 | 0.036 -0.049 -0.004 | -0.030 -0.022 0.005 | 0.000 0.000 0.000 | 0.000 0.000 0.000 |
| Se4 | -0.106 0.128 0.005 | 0.029 -0.040 -0.002 | -0.041 -0.017 -0.008 | 0.000 0.000 0.000 | 0.000 0.000 0.000 |
| Se5 | -0.006 -0.008 0.019 | -0.202 0.241 0.016 | -0.011 -0.061 0.000 | 0.000 0.000 0.000 | 0.000 0.000 0.000 |
| Se6 | 0.105 -0.127 -0.004 | 0.032 -0.046 0.002 | -0.032 -0.023 -0.005 | 0.000 0.000 0.000 | 0.000 0.000 0.000 |
| Yb1 | -0.164 0.191 0.008 | 0.056 -0.072 -0.018 | -0.061 -0.021 0.002 | 0.000 0.000 0.000 | 0.000 0.000 0.000 |
| Yb2 | 0.157 -0.199 -0.003 | 0.065 -0.109 -0.004 | -0.046 -0.033 0.000 | 0.000 0.000 0.000 | 0.000 0.000 0.000 |
| Yb3 | -0.176 0.202 0.004 | 0.081 -0.093 -0.005 | -0.065 -0.017 0.001 | 0.000 0.000 0.000 | 0.000 0.000 0.000 |
| Yb4 | 0.153 -0.186 0.000 | 0.047 -0.077 0.014 | -0.044 -0.034 0.000 | 0.000 0.000 0.000 | 0.000 0.000 0.000 |
| Yb5 | -0.152 0.192 -0.001 | 0.042 -0.066 0.009 | -0.060 -0.021 -0.002 | 0.000 0.000 0.000 | 0.000 0.000 0.000 |
| Yb6 | 0.175 -0.197 -0.005 | 0.082 -0.105 -0.006 | -0.049 -0.033 0.002 | 0.000 0.000 0.000 | 0.000 0.000 0.000 |
| Yb7 | -0.157 0.204 0.003 | 0.057 -0.100 -0.005 | -0.062 -0.018 0.000 | 0.000 0.000 0.000 | 0.000 0.000 0.000 |
| Yb8 | 0.164 -0.188 -0.008 | 0.058 -0.082 -0.015 | -0.045 -0.036 0.002 | 0.000 0.000 0.000 | 0.000 0.000 0.000 |
| Pb1 | -0.011 0.012 -0.006 | -0.350 0.421 0.013 | -0.012 -0.102 -0.004 | 0.000 0.000 0.000 | 0.000 0.000 0.000 |
| Pb2 | 0.182 -0.210 -0.006 | 0.064 -0.080 -0.003 | -0.040 -0.032 0.004 | 0.000 0.000 0.000 | 0.000 0.000 0.000 |
| Pb3 | -0.181 0.214 0.006 | 0.059 -0.068 -0.008 | -0.059 -0.015 -0.001 | 0.000 0.000 0.000 | 0.000 0.000 0.000 |
| Pb4 | 0.026 -0.023 0.006 | -0.359 0.426 0.022 | -0.010 -0.101 0.000 | 0.000 0.000 0.000 | 0.000 0.000 0.000 |
| Pb5 | 0.178 -0.214 -0.002 | 0.051 -0.091 0.001 | -0.036 -0.030 0.000 | 0.000 0.000 0.000 | 0.000 0.000 0.000 |
| Pb6 | -0.178 0.217 0.001 | 0.047 -0.078 -0.002 | -0.058 -0.014 0.001 | 0.000 0.000 0.000 | 0.000 0.000 0.000 |

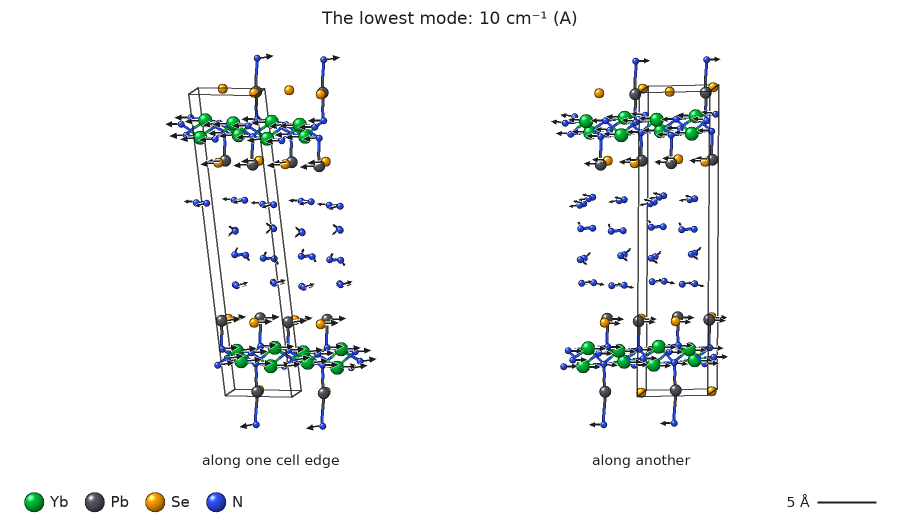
The lowest mode of polymorph F1 of Yb4Pb3Se3N12, at 10 cm⁻¹ (A). Its kinetic energy and motion: Yb 52%, Pb 31%. The arrows give the atoms' displacements, much enlarged and seen along two edges of the cell. Those under 15% of the largest are left out.

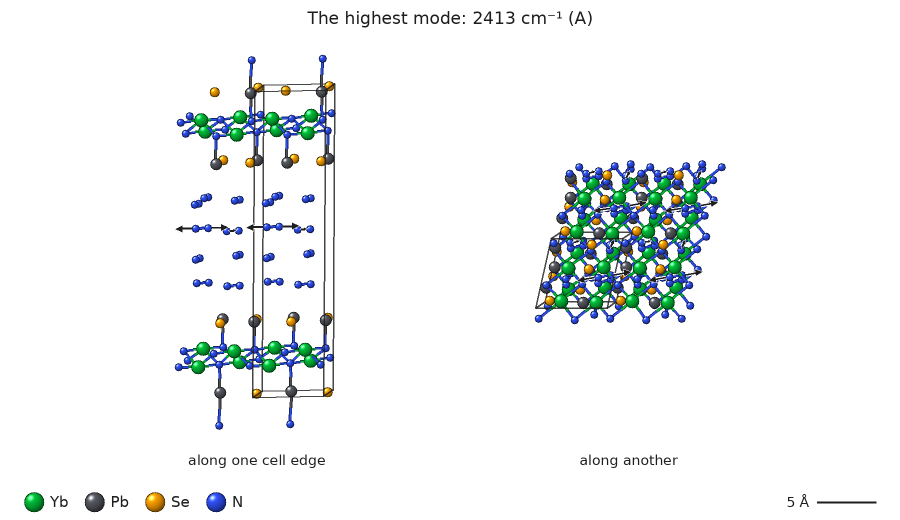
The highest mode of polymorph F1 of Yb4Pb3Se3N12, at 2413 cm⁻¹ (A). Its kinetic energy and motion: N 100%; stretches N–N. The arrows give the atoms' displacements, much enlarged and seen along two edges of the cell. Those under 15% of the largest are left out.

### Convergence and error bars

To test the settings, a mode was frozen in, by 0.03 Å for the atom that moves most, in both senses. The table has its normal coordinate Q in Å √amu, and the returned forces projected on it, in eV/(Å √amu). The frequency is 521.47 times the root of (F₋ − F₊)/2Q.

| Mode | k-mesh | Cutoff (eV) | Q | F₊ | F₋ | cm⁻¹ |
| --- | --- | --- | --- | --- | --- | --- |
| 12 cm⁻¹ (A) | 6×6×2 | 500 | 0.77422 | -0.000293 | 0.000523 | 11.97 |
| 12 cm⁻¹ (A) | 9×9×2 | 500 | 0.77422 | -0.000305 | 0.000462 | 11.61 |
| 12 cm⁻¹ (A) | 6×6×2 | 650 | 0.77422 | -0.000295 | 0.000526 | 12.00 |
| 2413 cm⁻¹ (A) | 6×6×2 | 500 | 0.18459 | -3.487055 | 4.579185 | 2437.50 |
| 2413 cm⁻¹ (A) | 9×9×2 | 500 | 0.18459 | -3.487055 | 4.579189 | 2437.50 |
| 2413 cm⁻¹ (A) | 6×6×2 | 650 | 0.18459 | -3.478118 | 4.564609 | 2433.95 |

So the mode at 12 cm⁻¹ (A) moves by 0.36 for the finer mesh, 0.03 for the higher cutoff, 0.19 for freezing the mode in place of single atoms and 3.91 for the noise in the force constants, which add in quadrature to ±4.0 cm⁻¹.

So the mode at 2413 cm⁻¹ (A) moves by 0.00 for the finer mesh, 3.56 for the higher cutoff, 24.32 for freezing the mode in place of single atoms and 0.59 for the noise in the force constants, which add in quadrature to ±24.6 cm⁻¹.

A frozen mode moves its atoms further than the force constants' step does, so in a stiff bond the change from freezing it is largely that longer step's anharmonicity, and overstates the error.

The error bars are numerical, and rounded up. They leave out the functional's own error, which is usually the larger, and all effects of temperature.

### Against the learned potential

The search for structures calculated the same modes in its learned interatomic potential, which is neither PET-MAD nor PET-OMat, and returned the frequencies in the last column.

| Place | DFT (cm⁻¹) | Potential (cm⁻¹) |
| --- | --- | --- |
| 1 | 10 | 22i |
| 2 | 12 | 11 |
| 3 | 14 | 12 |
| 4 | 19 | 14 |
| 5 | 21 | 16 |
| 6 | 27 | 22 |
| 7 | 27 | 23 |
| 8 | 28 | 27 |
| 9 | 32 | 30 |
| 10 | 32 | 30 |
| 11 | 34 | 34 |
| 12 | 37 | 35 |
| 13 | 37 | 35 |
| 14 | 40 | 36 |
| 15 | 41 | 36 |
| 16 | 41 | 38 |
| 17 | 42 | 38 |
| 18 | 43 | 38 |
| 19 | 44 | 44 |
| 20 | 44 | 44 |
| 21 | 44 | 46 |
| 22 | 47 | 46 |
| 23 | 47 | 47 |
| 24 | 49 | 47 |
| 25 | 54 | 47 |
| 26 | 54 | 50 |
| 27 | 55 | 52 |
| 28 | 57 | 53 |
| 29 | 58 | 55 |
| 30 | 59 | 55 |
| 31 | 59 | 56 |
| 32 | 60 | 57 |
| 33 | 60 | 57 |
| 34 | 61 | 58 |
| 35 | 64 | 59 |
| 36 | 65 | 60 |
| 37 | 67 | 65 |
| 38 | 67 | 65 |
| 39 | 70 | 66 |
| 40 | 71 | 66 |
| 41 | 72 | 66 |
| 42 | 72 | 67 |
| 43 | 73 | 70 |
| 44 | 75 | 70 |
| 45 | 77 | 70 |
| 46 | 77 | 72 |
| 47 | 77 | 73 |
| 48 | 81 | 73 |
| 49 | 82 | 74 |
| 50 | 82 | 74 |
| 51 | 82 | 76 |
| 52 | 82 | 77 |
| 53 | 84 | 77 |
| 54 | 85 | 79 |
| 55 | 87 | 79 |
| 56 | 88 | 81 |
| 57 | 90 | 83 |
| 58 | 91 | 86 |
| 59 | 95 | 89 |
| 60 | 96 | 89 |
| 61 | 96 | 89 |
| 62 | 97 | 91 |
| 63 | 99 | 91 |
| 64 | 99 | 94 |
| 65 | 100 | 98 |
| 66 | 100 | 99 |
| 67 | 103 | 100 |
| 68 | 104 | 101 |
| 69 | 105 | 103 |
| 70 | 106 | 104 |
| 71 | 107 | 105 |
| 72 | 109 | 106 |
| 73 | 110 | 108 |
| 74 | 110 | 108 |
| 75 | 113 | 108 |
| 76 | 113 | 109 |
| 77 | 115 | 113 |
| 78 | 116 | 114 |
| 79 | 117 | 115 |
| 80 | 117 | 115 |
| 81 | 118 | 120 |
| 82 | 121 | 121 |
| 83 | 127 | 121 |
| 84 | 129 | 130 |
| 85 | 132 | 132 |
| 86 | 139 | 139 |
| 87 | 140 | 139 |
| 88 | 147 | 146 |
| 89 | 147 | 146 |
| 90 | 153 | 156 |
| 91 | 154 | 157 |
| 92 | 156 | 158 |
| 93 | 157 | 158 |
| 94 | 196 | 196 |
| 95 | 197 | 196 |
| 96 | 197 | 197 |
| 97 | 200 | 200 |
| 98 | 231 | 272 |
| 99 | 255 | 277 |
| 100 | 333 | 333 |
| 101 | 372 | 371 |
| 102 | 374 | 372 |
| 103 | 384 | 383 |
| 104 | 386 | 384 |
| 105 | 402 | 402 |
| 106 | 404 | 403 |
| 107 | 405 | 406 |
| 108 | 408 | 414 |
| 109 | 411 | 414 |
| 110 | 418 | 415 |
| 111 | 419 | 416 |
| 112 | 448 | 446 |
| 113 | 449 | 447 |
| 114 | 465 | 455 |
| 115 | 466 | 457 |
| 116 | 521 | 515 |
| 117 | 539 | 532 |
| 118 | 555 | 548 |
| 119 | 556 | 549 |
| 120 | 562 | 557 |
| 121 | 563 | 557 |
| 122 | 2404 | 2357 |
| 123 | 2405 | 2357 |
| 124 | 2406 | 2358 |
| 125 | 2406 | 2358 |
| 126 | 2412 | 2359 |
| 127 | 2413 | 2359 |
| 128 | 2413 | 2359 |
| 129 | 2413 | 2359 |

Paired in order of frequency, the learned potential's 129 optical modes differ from DFT's by 14 cm⁻¹ in root mean square, and by 54 at most. Above 100 cm⁻¹ the potential is 0.9% lower at the median. Its lowest is 22i cm⁻¹ and its highest 2359. Each method is on its own relaxed cell.

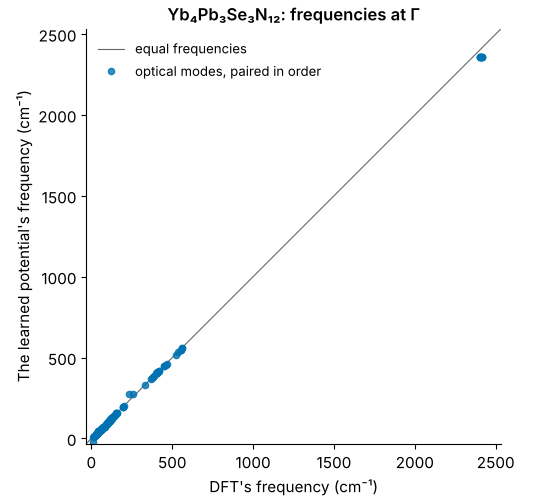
The optical frequencies at Γ of polymorph F1 of Yb4Pb3Se3N12, in the learned potential against DFT, paired in order of frequency and not by symmetry. An imaginary frequency is drawn as negative.


```
Our DFT code, r²SCAN+rVV10+U with spin, the search for a lower electronic state: 44 atoms (P1 at rest), 3×3×1 k-points, 500 eV, 5.6 min on one NVIDIA H100 GPU
Our DFT code, r²SCAN+rVV10+U with spin, a relaxation of the cell and the atoms: 44 atoms (P1 at rest), 6×6×2 k-points, 500 eV, 88.8 min on one NVIDIA H100 GPU
Our DFT code, r²SCAN+rVV10+U with spin, the forces and stress at rest: 44 atoms (P1 at rest), 6×6×2 k-points, 500 eV, 57 s on one NVIDIA H100 GPU
Our DFT code, r²SCAN+rVV10+U with spin, the forces of a displaced cell: 44 atoms (P1 at rest), 6×6×2 k-points, 500 eV, 53 s (median of 264 runs) on one NVIDIA H100 GPU
Our DFT code, r²SCAN+rVV10+U with spin, the forces of a frozen mode: 44 atoms (P1 at rest), 6×6×2 k-points, 500 eV, 165 s (median of 4 runs) on one NVIDIA H100 GPU
Our DFT code, r²SCAN+rVV10+U with spin, the forces of a frozen mode: 44 atoms (P1 at rest), 9×9×2 k-points, 500 eV, 89.2 min (median of 2 runs) on 12 CPU threads (AMD EPYC 7R13 Processor)
Our DFT code, r²SCAN+rVV10+U with spin, the forces of a frozen mode: 44 atoms (P1 at rest), 6×6×2 k-points, 650 eV, 4.3 min (median of 4 runs) on one NVIDIA H100 GPU
Our DFT code, r²SCAN+rVV10+U with spin, the forces of a frozen mode: 44 atoms (P1 at rest), 9×9×2 k-points, 500 eV, 100 s (median of 2 runs) on one NVIDIA H100 GPU
```

### Limits

Only Γ was calculated, so these modes say nothing of distortions that enlarge the cell. They are harmonic, at 0 K.

Further known sources of error: the electrons' incomplete convergence.

## Permittivity and Born charges: polymorph F1 of Yb4Pb3Se3N12

The state of this polymorph that was run is F1-1.

### The electrons' response

A steady field polarises the electrons while the nuclei stay where they are. Density-functional perturbation theory gives that response, local fields included, here in HSE06 in our DFT code, starting from a mesh of 5×5×1 k-points. The cell is the one that was relaxed for the vibrations, in r²SCAN+rVV10 with a Hubbard U of 4.36 eV on Yb, and the axes are its Cartesian ones. The gap in this run is 0.96 eV. Our DFT code warns that this mesh is coarse for a field, which can put ε∞ off by several percent.

It printed the following, with the sites numbered from 0 in the order N1, N2, N3, N4, N5, N6, N7, N8, N9, N10, N11, N12, N13, N14, N15, N16, N17, N18, N19, N20, N21, N22, N23, N24, Se1, Se2, Se3, Se4, Se5, Se6, Yb1, Yb2, Yb3, Yb4, Yb5, Yb6, Yb7, Yb8, Pb1, Pb2, Pb3, Pb4, Pb5, Pb6.

```
  ε∞ (high-frequency dielectric tensor):
        8.153897     0.404046    -0.011626
        0.404080     7.912661     0.008345
       -0.011682     0.008367     2.865445
  Born effective charges Z* (e; rows j = field, columns β = displacement):
    site 0:
        -0.00359    0.00128   -0.00153
         0.00047    0.00438   -0.00107
         0.00328    0.00081   -0.00138
    site 1:
        -0.01031   -0.00331   -0.01283
        -0.00055   -0.00313    0.01509
        -0.10913    0.01566   -0.02273
    site 2:
        -3.75328   -0.07896    0.41935
        -0.07837   -3.56572   -0.49130
         0.04150   -0.02058   -1.33510
    site 3:
        -3.33494    0.00893   -0.01986
         0.01291   -3.30725   -0.01621
        -0.00258    0.00122   -1.70059
    site 4:
        -0.00420    0.00085    0.00139
         0.00065    0.00431    0.00052
        -0.00330   -0.00162   -0.00109
    site 5:
        -0.00555    0.00569   -0.03327
        -0.00188   -0.00493    0.01758
        -0.00634    0.09424   -0.02830
    site 6:
        -0.00496   -0.00262    0.01299
        -0.00469   -0.00747   -0.01565
        -0.00925   -0.11105   -0.02295
    site 7:
         0.00462   -0.00117    0.00090
        -0.00105   -0.00421    0.00102
        -0.00201   -0.00267   -0.00085
    site 8:
        -3.29738    0.02880   -0.04058
         0.02390   -3.28182   -0.02486
         0.01527   -0.00060   -1.71044
    site 9:
        -3.75318   -0.08892    0.41942
        -0.06356   -3.55542   -0.47877
         0.03973   -0.03392   -1.34442
    site 10:
        -0.01148   -0.00294    0.01311
         0.00243   -0.00344   -0.01719
         0.10870   -0.01626   -0.02848
    site 11:
         0.00443   -0.00171   -0.00103
        -0.00083   -0.00397   -0.00087
         0.00191    0.00322   -0.00144
    site 12:
        -0.00429    0.00083   -0.00100
         0.00075    0.00477    0.00003
         0.00095    0.00052   -0.00142
    site 13:
        -0.00674   -0.00359   -0.00936
        -0.00031   -0.00953    0.03948
        -0.09189    0.02840   -0.02801
    site 14:
        -3.59302   -0.10001   -0.34989
        -0.11044   -3.72372    0.49232
        -0.02552    0.03304   -1.33667
    site 15:
        -3.80671   -0.06616    0.02105
        -0.06040   -3.76120   -0.03191
        -0.00249   -0.02003   -1.41163
    site 16:
        -0.00389    0.00112    0.00111
         0.00065    0.00472    0.00060
        -0.00137    0.00035   -0.00180
    site 17:
        -0.00400    0.00110   -0.01484
        -0.00504   -0.01233    0.01629
         0.00869    0.11065   -0.02795
    site 18:
        -0.01039   -0.00067    0.03564
        -0.00292   -0.00518   -0.01839
         0.00698   -0.09466   -0.02819
    site 19:
         0.00424   -0.00151    0.00076
        -0.00085   -0.00365    0.00114
        -0.00012   -0.00144   -0.00202
    site 20:
        -3.84105   -0.07620    0.01868
        -0.06854   -3.77890   -0.05116
         0.00515   -0.02061   -1.40419
    site 21:
        -3.59801   -0.08787   -0.35270
        -0.13545   -3.71160    0.50264
        -0.02267    0.01756   -1.33853
    site 22:
        -0.00363   -0.00299    0.00877
         0.00392   -0.00618   -0.03732
         0.09138   -0.02782   -0.02807
    site 23:
         0.00435   -0.00104   -0.00052
        -0.00110   -0.00398   -0.00118
         0.00063    0.00105   -0.00131
    site 24:
        -4.99979   -0.36643    0.52326
        -0.36812   -4.80660    0.43405
         0.02577    0.01017   -0.63053
    site 25:
        -5.15857   -0.10242    0.03195
        -0.10323   -5.02582   -0.00662
         0.01262   -0.03041   -0.76767
    site 26:
        -4.98202   -0.36397    0.52496
        -0.35990   -4.80283    0.43184
         0.02757    0.01031   -0.62367
    site 27:
        -4.98141   -0.31585   -0.54609
        -0.32340   -4.80420   -0.47670
        -0.00965   -0.02437   -0.60896
    site 28:
        -5.06529   -0.11749    0.01703
        -0.10509   -5.04563   -0.02866
         0.01884   -0.03302   -0.75647
    site 29:
        -4.99172   -0.32984   -0.54300
        -0.33080   -4.82121   -0.47853
        -0.01176   -0.02040   -0.61413
    site 30:
         4.46216   -0.62792   -0.01734
        -0.52178    3.79373    0.02521
         0.03355   -0.03709    0.97183
    site 31:
         4.13004   -0.13943   -0.00069
        -0.15641    4.49202   -0.00711
         0.01174    0.00901    1.11768
    site 32:
         4.23021   -0.01271   -0.00146
         0.01920    3.94838    0.01686
        -0.03508   -0.00879    1.18180
    site 33:
         3.52564   -0.26862    0.01524
        -0.37001    4.62083    0.00279
        -0.04120    0.06667    0.97626
    site 34:
         3.53059   -0.26666    0.00180
        -0.37257    4.62188    0.00482
        -0.04121    0.06165    0.97043
    site 35:
         4.21912   -0.01333    0.03892
         0.01445    3.95389    0.00988
        -0.03738   -0.01599    1.17894
    site 36:
         4.12625   -0.14067   -0.04818
        -0.15445    4.47417   -0.01982
         0.00827    0.02945    1.12591
    site 37:
         4.46326   -0.63730   -0.01130
        -0.52211    3.79559    0.02893
         0.03801   -0.03991    0.96699
    site 38:
         3.82675    0.49820   -0.04446
         0.49242    3.56418    0.06214
        -0.01339    0.01973    1.51964
    site 39:
         4.73651    0.80754    0.07812
         0.78058    4.29002   -0.08842
         0.00671   -0.01136    1.06857
    site 40:
         4.71907    0.81703    0.07918
         0.77524    4.30551   -0.08888
         0.00690   -0.00996    1.07176
    site 41:
         3.83011    0.48264   -0.03597
         0.47397    3.55649    0.06337
        -0.01701    0.02618    1.51649
    site 42:
         4.70026    0.78618   -0.09168
         0.81317    4.32111    0.10600
        -0.01302    0.02117    1.07295
    site 43:
         4.71178    0.78214   -0.08604
         0.80912    4.30396    0.10804
        -0.01778    0.02150    1.06977
  Z* charge neutrality: 1.696e-4 e pre-enforcement
```

The principal values of the electronic permittivity ε∞ are 2.865, 7.612 and 8.455, with a mean of 6.311. Their square roots, 1.693, 2.759 and 2.908, are the refractive indices well below the gap and above the vibrations.

The log of the vibrations tells of the spins and the U.

With spin, this code has no perturbation theory for an electric field in r²SCAN, so that is in the hybrid HSE06, without a U, on the same structure and in the same spin order.

### Born charges

A Born charge Z*(αβ) is the dipole along α that appears for each Å that the atom moves along β, which is also the force along β in a field along α. The charges have to sum to zero over the cell. Our DFT code's raw ones missed that by 0.00017 e, which it took off itself. The printed tensors come to the following in e, for one atom of each site:

| Site | Atoms | Mean | Principal values of the symmetric part |
| --- | --- | --- | --- |
| N1 | 1 | 0.000 | 0.00 0.00 0.00 |
| N2 | 1 | -0.012 | -0.08 0.00 0.05 |
| N3 | 1 | -2.885 | -3.79 -3.58 -1.28 |
| N4 | 1 | -2.781 | -3.34 -3.30 -1.70 |
| N5 | 1 | 0.000 | 0.00 0.00 0.00 |
| N6 | 1 | -0.013 | -0.08 0.00 0.04 |
| N7 | 1 | -0.012 | -0.08 -0.01 0.05 |
| N8 | 1 | 0.000 | 0.00 0.00 0.00 |
| N9 | 1 | -2.763 | -3.32 -3.26 -1.71 |
| N10 | 1 | -2.884 | -3.79 -3.57 -1.29 |
| N11 | 1 | -0.014 | -0.08 0.00 0.04 |
| N12 | 1 | 0.000 | 0.00 0.00 0.00 |
| N13 | 1 | 0.000 | 0.00 0.00 0.00 |
| N14 | 1 | -0.015 | -0.08 -0.01 0.05 |
| N15 | 1 | -2.884 | -3.79 -3.57 -1.29 |
| N16 | 1 | -2.993 | -3.85 -3.72 -1.41 |
| N17 | 1 | 0.000 | 0.00 0.00 0.00 |
| N18 | 1 | -0.015 | -0.08 0.00 0.04 |
| N19 | 1 | -0.015 | -0.08 -0.01 0.05 |
| N20 | 1 | 0.000 | 0.00 0.00 0.00 |
| N21 | 1 | -3.008 | -3.89 -3.73 -1.40 |
| N22 | 1 | -2.883 | -3.79 -3.57 -1.29 |
| N23 | 1 | -0.013 | -0.08 -0.01 0.04 |
| N24 | 1 | 0.000 | 0.00 0.00 0.00 |
| Se1 | 1 | -3.479 | -5.31 -4.52 -0.60 |
| Se2 | 1 | -3.651 | -5.21 -4.97 -0.77 |
| Se3 | 1 | -3.470 | -5.29 -4.52 -0.60 |
| Se4 | 1 | -3.465 | -5.25 -4.56 -0.58 |
| Se5 | 1 | -3.622 | -5.17 -4.94 -0.76 |
| Se6 | 1 | -3.476 | -5.28 -4.57 -0.58 |
| Yb1 | 1 | 3.076 | 0.97 3.46 4.79 |
| Yb2 | 1 | 3.247 | 1.12 4.08 4.54 |
| Yb3 | 1 | 3.120 | 1.18 3.95 4.23 |
| Yb4 | 1 | 3.041 | 0.98 3.44 4.71 |
| Yb5 | 1 | 3.041 | 0.97 3.44 4.71 |
| Yb6 | 1 | 3.117 | 1.18 3.95 4.22 |
| Yb7 | 1 | 3.242 | 1.13 4.07 4.53 |
| Yb8 | 1 | 3.075 | 0.97 3.46 4.80 |
| Pb1 | 1 | 2.970 | 1.52 3.18 4.21 |
| Pb2 | 1 | 3.365 | 1.07 3.69 5.34 |
| Pb3 | 1 | 3.365 | 1.07 3.69 5.33 |
| Pb4 | 1 | 2.968 | 1.51 3.20 4.19 |
| Pb5 | 1 | 3.365 | 1.07 3.69 5.33 |
| Pb6 | 1 | 3.362 | 1.07 3.69 5.33 |

The mean Born charges are -0.97 on N (nominally -3), -3.53 on Se (nominally +4), +3.12 on Yb (nominally +3) and +3.23 on Pb (nominally +4). A Born charge differs from the ion's own charge because electrons shift along the bonds as their lengths change. The nominal charges are only those assumed for the formula, and needn't be the ions' own.

### The lattice's part

In a slow field the ions move too, along the modes that were calculated for the vibrations at Γ. A mode with the mass-weighted eigenvector e has the dipole p(α) = Σ Z*(αβ) e(β)/√m, summed over the atoms, and adds 4π(e²/4πε₀) p(α) p(β)/(V ω²) to the permittivity, where e²/4πε₀ = 14.400 eV Å.

For the mode that adds most, at 12 cm⁻¹ (A), |p|² is 0.05005 e²/amu, ω² is 0.00054 eV/Å²/amu and V is 930.96 Å³. So it adds 4π × 14.400 × 0.05005/(930.96 × 0.00054) = 17.910 to the trace, or 5.970 to the mean. All the real modes that carry a dipole follow.

| cm⁻¹ | Symmetry | Dipole p (e/√amu) | Δε xx | yy | zz | yz | xz | xy | Mean |
| --- | --- | --- | --- | --- | --- | --- | --- | --- | --- |
| 12.2 | A | 0.1411 -0.1736 0.0010 | 7.124 | 10.786 | 0.000 | -0.060 | 0.048 | -8.766 | 5.970 |
| 18.9 | A | -0.0542 0.0609 -0.0001 | 0.434 | 0.548 | 0.000 | -0.001 | 0.001 | -0.488 | 0.327 |
| 21.5 | A | 0.0037 -0.0056 -0.0006 | 0.002 | 0.004 | 0.000 | 0.000 | 0.000 | -0.002 | 0.002 |
| 31.9 | A | -0.0064 -0.0059 -0.0004 | 0.002 | 0.002 | 0.000 | 0.000 | 0.000 | 0.002 | 0.001 |
| 32.5 | A | 0.0042 -0.0034 -0.0009 | 0.001 | 0.001 | 0.000 | 0.000 | 0.000 | -0.001 | 0.001 |
| 33.9 | A | -0.0049 -0.0041 -0.0183 | 0.001 | 0.001 | 0.015 | 0.003 | 0.004 | 0.001 | 0.006 |
| 37.1 | A | 0.0065 -0.0049 0.0001 | 0.002 | 0.001 | 0.000 | 0.000 | 0.000 | -0.001 | 0.001 |
| 37.1 | A | 0.0056 0.0004 0.0004 | 0.001 | 0.000 | 0.000 | 0.000 | 0.000 | 0.000 | 0.000 |
| 40.2 | A | 0.0513 0.0369 0.0000 | 0.086 | 0.045 | 0.000 | 0.000 | 0.000 | 0.062 | 0.044 |
| 40.9 | A | 0.0078 -0.0033 0.0000 | 0.002 | 0.000 | 0.000 | 0.000 | 0.000 | -0.001 | 0.001 |
| 41.0 | A | -0.0059 -0.0026 -0.0002 | 0.001 | 0.000 | 0.000 | 0.000 | 0.000 | 0.000 | 0.000 |
| 41.6 | A | 0.1180 0.0913 -0.0001 | 0.426 | 0.255 | 0.000 | 0.000 | 0.000 | 0.330 | 0.227 |
| 44.2 | A | 0.0075 0.0065 0.0008 | 0.002 | 0.001 | 0.000 | 0.000 | 0.000 | 0.001 | 0.001 |
| 47.3 | A | -0.0137 0.0126 0.0007 | 0.004 | 0.004 | 0.000 | 0.000 | 0.000 | -0.004 | 0.003 |
| 47.5 | A | 0.0026 0.0026 0.0001 | 0.000 | 0.000 | 0.000 | 0.000 | 0.000 | 0.000 | 0.000 |
| 54.3 | A | -0.0551 -0.0265 0.0036 | 0.054 | 0.013 | 0.000 | -0.002 | -0.004 | 0.026 | 0.022 |
| 54.4 | A | 0.0155 0.0036 -0.0027 | 0.004 | 0.000 | 0.000 | 0.000 | -0.001 | 0.001 | 0.002 |
| 55.0 | A | -0.0009 0.0050 0.0012 | 0.000 | 0.000 | 0.000 | 0.000 | 0.000 | 0.000 | 0.000 |
| 57.3 | A | -0.0305 0.0408 -0.0005 | 0.015 | 0.027 | 0.000 | 0.000 | 0.000 | -0.020 | 0.014 |
| 57.8 | A | -0.0026 0.0028 -0.0024 | 0.000 | 0.000 | 0.000 | 0.000 | 0.000 | 0.000 | 0.000 |
| 58.7 | A | 0.0234 0.0161 -0.0123 | 0.008 | 0.004 | 0.002 | -0.003 | -0.004 | 0.006 | 0.005 |
| 59.3 | A | 0.0214 0.0180 0.0205 | 0.007 | 0.005 | 0.006 | 0.006 | 0.007 | 0.006 | 0.006 |
| 59.7 | A | -0.0044 0.0067 -0.0005 | 0.000 | 0.001 | 0.000 | 0.000 | 0.000 | 0.000 | 0.000 |
| 59.8 | A | 0.0481 -0.0473 0.0005 | 0.034 | 0.033 | 0.000 | 0.000 | 0.000 | -0.034 | 0.022 |
| 61.1 | A | 0.0186 0.0185 -0.0263 | 0.005 | 0.005 | 0.010 | -0.007 | -0.007 | 0.005 | 0.007 |
| 63.7 | A | 0.0077 -0.0018 0.0002 | 0.001 | 0.000 | 0.000 | 0.000 | 0.000 | 0.000 | 0.000 |
| 65.1 | A | 0.0032 -0.0038 -0.0003 | 0.000 | 0.000 | 0.000 | 0.000 | 0.000 | 0.000 | 0.000 |
| 66.8 | A | 0.0510 -0.0131 -0.0002 | 0.031 | 0.002 | 0.000 | 0.000 | 0.000 | -0.008 | 0.011 |
| 66.8 | A | -0.0755 0.0667 -0.0007 | 0.068 | 0.053 | 0.000 | -0.001 | 0.001 | -0.060 | 0.040 |
| 70.1 | A | -0.1082 -0.0797 -0.0020 | 0.126 | 0.068 | 0.000 | 0.002 | 0.002 | 0.093 | 0.065 |
| 71.2 | A | -0.5922 -0.4334 -0.0121 | 3.658 | 1.959 | 0.002 | 0.055 | 0.075 | 2.677 | 1.873 |
| 71.7 | A | -0.0916 -0.0909 -0.0037 | 0.086 | 0.085 | 0.000 | 0.003 | 0.003 | 0.086 | 0.057 |
| 72.1 | A | 0.0880 0.0265 0.0009 | 0.079 | 0.007 | 0.000 | 0.000 | 0.001 | 0.024 | 0.029 |
| 72.7 | A | 0.0214 0.0034 -0.0015 | 0.005 | 0.000 | 0.000 | 0.000 | 0.000 | 0.001 | 0.002 |
| 74.7 | A | -0.0110 -0.0086 -0.0006 | 0.001 | 0.001 | 0.000 | 0.000 | 0.000 | 0.001 | 0.001 |
| 76.6 | A | 0.1642 0.0463 0.0185 | 0.243 | 0.019 | 0.003 | 0.008 | 0.027 | 0.069 | 0.089 |
| 77.1 | A | -0.0145 -0.0007 0.0005 | 0.002 | 0.000 | 0.000 | 0.000 | 0.000 | 0.000 | 0.001 |
| 77.3 | A | 0.0393 0.0071 -0.0001 | 0.014 | 0.000 | 0.000 | 0.000 | 0.000 | 0.002 | 0.005 |
| 80.9 | A | -0.1190 -0.0141 -0.0005 | 0.115 | 0.002 | 0.000 | 0.000 | 0.000 | 0.014 | 0.039 |
| 82.1 | A | 0.2445 0.1445 0.0047 | 0.468 | 0.164 | 0.000 | 0.005 | 0.009 | 0.277 | 0.211 |
| 82.2 | A | 0.8170 0.4677 0.0089 | 5.221 | 1.711 | 0.001 | 0.033 | 0.057 | 2.989 | 2.311 |
| 82.3 | A | 0.3306 0.2050 0.0078 | 0.852 | 0.328 | 0.000 | 0.012 | 0.020 | 0.529 | 0.393 |
| 82.4 | A | -0.0223 -0.0334 0.0010 | 0.004 | 0.009 | 0.000 | 0.000 | 0.000 | 0.006 | 0.004 |
| 83.5 | A | 0.0430 0.0572 -0.0012 | 0.014 | 0.025 | 0.000 | -0.001 | 0.000 | 0.019 | 0.013 |
| 84.5 | A | -0.0373 0.0047 0.0523 | 0.010 | 0.000 | 0.020 | 0.002 | -0.014 | -0.001 | 0.010 |
| 87.3 | A | 0.0645 0.0359 -0.0124 | 0.029 | 0.009 | 0.001 | -0.003 | -0.006 | 0.016 | 0.013 |
| 88.4 | A | -0.0433 0.0390 -0.0034 | 0.013 | 0.010 | 0.000 | -0.001 | 0.001 | -0.011 | 0.008 |
| 89.6 | A | -0.0115 -0.0276 0.0051 | 0.001 | 0.005 | 0.000 | -0.001 | 0.000 | 0.002 | 0.002 |
| 91.0 | A | -0.1771 -0.8507 0.0118 | 0.200 | 4.621 | 0.001 | -0.064 | -0.013 | 0.962 | 1.607 |
| 94.7 | A | -0.8350 0.3647 0.0322 | 4.109 | 0.784 | 0.006 | 0.069 | -0.159 | -1.794 | 1.633 |
| 95.6 | A | 0.1746 0.0136 -0.0062 | 0.176 | 0.001 | 0.000 | 0.000 | -0.006 | 0.014 | 0.059 |
| 96.3 | A | 0.0056 -0.0208 -0.0009 | 0.000 | 0.002 | 0.000 | 0.000 | 0.000 | -0.001 | 0.001 |
| 96.6 | A | -0.0265 0.0037 0.0011 | 0.004 | 0.000 | 0.000 | 0.000 | 0.000 | -0.001 | 0.001 |
| 98.9 | A | 0.0077 0.0023 0.0209 | 0.000 | 0.000 | 0.002 | 0.000 | 0.001 | 0.000 | 0.001 |
| 99.0 | A | 0.0888 -0.0453 0.0807 | 0.043 | 0.011 | 0.035 | -0.020 | 0.039 | -0.022 | 0.030 |
| 100.0 | A | 0.1969 -0.1940 0.0080 | 0.205 | 0.199 | 0.000 | -0.008 | 0.008 | -0.202 | 0.135 |
| 100.4 | A | -0.0834 -0.0288 -0.0099 | 0.036 | 0.004 | 0.001 | 0.001 | 0.004 | 0.013 | 0.014 |
| 103.5 | A | -0.0017 -0.0231 -0.0004 | 0.000 | 0.003 | 0.000 | 0.000 | 0.000 | 0.000 | 0.001 |
| 104.3 | A | 0.0015 0.0131 0.0002 | 0.000 | 0.001 | 0.000 | 0.000 | 0.000 | 0.000 | 0.000 |
| 105.2 | A | 0.0278 0.0522 0.0103 | 0.004 | 0.013 | 0.001 | 0.003 | 0.001 | 0.007 | 0.006 |
| 106.1 | A | 0.1710 0.4029 0.0509 | 0.137 | 0.762 | 0.012 | 0.096 | 0.041 | 0.323 | 0.304 |
| 107.4 | A | -0.0061 0.0392 -0.0013 | 0.000 | 0.007 | 0.000 | 0.000 | 0.000 | -0.001 | 0.002 |
| 108.9 | A | 0.2362 0.3888 -0.1147 | 0.249 | 0.673 | 0.059 | -0.199 | -0.121 | 0.409 | 0.327 |
| 109.9 | A | 0.3638 -0.5165 -0.0137 | 0.579 | 1.167 | 0.001 | 0.031 | -0.022 | -0.822 | 0.582 |
| 110.1 | A | -0.5240 0.7700 0.0160 | 1.198 | 2.587 | 0.001 | 0.054 | -0.037 | -1.760 | 1.262 |
| 113.0 | A | 0.0083 -0.0371 0.0085 | 0.000 | 0.006 | 0.000 | -0.001 | 0.000 | -0.001 | 0.002 |
| 113.2 | A | -0.2892 -0.1382 -0.0788 | 0.345 | 0.079 | 0.026 | 0.045 | 0.094 | 0.165 | 0.150 |
| 115.3 | A | -0.2009 -0.0099 0.0282 | 0.160 | 0.000 | 0.003 | -0.001 | -0.022 | 0.008 | 0.055 |
| 115.9 | A | -0.0416 0.0111 0.0049 | 0.007 | 0.000 | 0.000 | 0.000 | -0.001 | -0.002 | 0.002 |
| 116.7 | A | 0.0054 -0.0026 -0.0032 | 0.000 | 0.000 | 0.000 | 0.000 | 0.000 | 0.000 | 0.000 |
| 116.8 | A | -0.0129 -0.0565 -0.0083 | 0.001 | 0.012 | 0.000 | 0.002 | 0.000 | 0.003 | 0.004 |
| 118.4 | A | 0.1821 0.0892 0.0414 | 0.125 | 0.030 | 0.006 | 0.014 | 0.028 | 0.061 | 0.054 |
| 120.5 | A | -0.0106 -0.0172 0.0000 | 0.000 | 0.001 | 0.000 | 0.000 | 0.000 | 0.001 | 0.000 |
| 127.2 | A | 0.0023 0.0064 0.0028 | 0.000 | 0.000 | 0.000 | 0.000 | 0.000 | 0.000 | 0.000 |
| 129.4 | A | 0.0108 -0.0357 0.1496 | 0.000 | 0.004 | 0.071 | -0.017 | 0.005 | -0.001 | 0.025 |
| 132.4 | A | -0.0036 0.0087 0.0064 | 0.000 | 0.000 | 0.000 | 0.000 | 0.000 | 0.000 | 0.000 |
| 139.5 | A | 0.0728 -0.0831 -0.0049 | 0.014 | 0.019 | 0.000 | 0.001 | -0.001 | -0.016 | 0.011 |
| 139.9 | A | 0.0024 0.0031 -0.0032 | 0.000 | 0.000 | 0.000 | 0.000 | 0.000 | 0.000 | 0.000 |
| 146.5 | A | -0.0639 0.0791 0.0027 | 0.010 | 0.015 | 0.000 | 0.001 | 0.000 | -0.012 | 0.008 |
| 146.5 | A | 0.0553 -0.0612 -0.0036 | 0.008 | 0.009 | 0.000 | 0.001 | 0.000 | -0.008 | 0.006 |
| 152.9 | A | -0.0100 -0.0137 0.0000 | 0.000 | 0.000 | 0.000 | 0.000 | 0.000 | 0.000 | 0.000 |
| 154.2 | A | 0.2841 0.2145 0.0196 | 0.179 | 0.102 | 0.001 | 0.009 | 0.012 | 0.135 | 0.094 |
| 155.6 | A | 0.3929 0.3241 -0.0153 | 0.337 | 0.229 | 0.001 | -0.011 | -0.013 | 0.278 | 0.189 |
| 157.4 | A | 0.0009 -0.0004 -0.0011 | 0.000 | 0.000 | 0.000 | 0.000 | 0.000 | 0.000 | 0.000 |
| 196.4 | A | 0.0400 0.0271 0.0063 | 0.002 | 0.001 | 0.000 | 0.000 | 0.000 | 0.001 | 0.001 |
| 196.6 | A | -0.0166 -0.0122 -0.0008 | 0.000 | 0.000 | 0.000 | 0.000 | 0.000 | 0.000 | 0.000 |
| 196.7 | A | -0.0013 -0.0033 -0.0002 | 0.000 | 0.000 | 0.000 | 0.000 | 0.000 | 0.000 | 0.000 |
| 200.2 | A | 0.0150 -0.0054 0.0001 | 0.000 | 0.000 | 0.000 | 0.000 | 0.000 | 0.000 | 0.000 |
| 230.9 | A | -1.9805 -1.5895 0.0046 | 3.888 | 2.504 | 0.000 | -0.007 | -0.009 | 3.120 | 2.131 |
| 255.3 | A | -0.0414 -0.0330 0.0024 | 0.001 | 0.001 | 0.000 | 0.000 | 0.000 | 0.001 | 0.001 |
| 332.5 | A | 0.0192 0.0098 0.0004 | 0.000 | 0.000 | 0.000 | 0.000 | 0.000 | 0.000 | 0.000 |
| 371.8 | A | -0.2636 -0.1975 -0.0060 | 0.027 | 0.015 | 0.000 | 0.000 | 0.001 | 0.020 | 0.014 |
| 373.6 | A | -0.6544 -0.4585 -0.0128 | 0.162 | 0.080 | 0.000 | 0.002 | 0.003 | 0.114 | 0.081 |
| 383.9 | A | -1.0740 1.5095 -0.0047 | 0.414 | 0.817 | 0.000 | -0.003 | 0.002 | -0.581 | 0.410 |
| 385.9 | A | 0.1337 -0.1103 0.0014 | 0.006 | 0.004 | 0.000 | 0.000 | 0.000 | -0.005 | 0.004 |
| 401.9 | A | 1.2286 -0.7410 0.0271 | 0.494 | 0.180 | 0.000 | -0.007 | 0.011 | -0.298 | 0.225 |
| 403.9 | A | -0.1771 -0.0510 0.0095 | 0.010 | 0.001 | 0.000 | 0.000 | -0.001 | 0.003 | 0.004 |
| 404.8 | A | -0.0051 -0.8818 0.0377 | 0.000 | 0.251 | 0.000 | -0.011 | 0.000 | 0.001 | 0.084 |
| 408.4 | A | 0.1352 0.1487 -0.0331 | 0.006 | 0.007 | 0.000 | -0.002 | -0.001 | 0.006 | 0.004 |
| 410.8 | A | -0.4036 0.8511 0.1873 | 0.051 | 0.227 | 0.011 | 0.050 | -0.024 | -0.108 | 0.096 |
| 418.1 | A | 0.0403 -0.0222 0.0077 | 0.000 | 0.000 | 0.000 | 0.000 | 0.000 | 0.000 | 0.000 |
| 419.3 | A | 0.6603 -0.7284 0.0648 | 0.131 | 0.159 | 0.001 | -0.014 | 0.013 | -0.145 | 0.097 |
| 447.5 | A | -0.1528 0.1707 -0.0135 | 0.006 | 0.008 | 0.000 | -0.001 | 0.001 | -0.007 | 0.005 |
| 449.0 | A | -0.0461 0.0600 -0.0033 | 0.001 | 0.001 | 0.000 | 0.000 | 0.000 | -0.001 | 0.001 |
| 464.5 | A | 0.0458 -0.0015 -0.0049 | 0.001 | 0.000 | 0.000 | 0.000 | 0.000 | 0.000 | 0.000 |
| 466.0 | A | 0.0830 -0.0463 -0.0036 | 0.002 | 0.001 | 0.000 | 0.000 | 0.000 | -0.001 | 0.001 |
| 521.0 | A | -0.0698 -0.0413 1.0662 | 0.001 | 0.000 | 0.221 | -0.009 | -0.014 | 0.001 | 0.074 |
| 538.8 | A | -0.0067 -0.0040 -0.0082 | 0.000 | 0.000 | 0.000 | 0.000 | 0.000 | 0.000 | 0.000 |
| 555.1 | A | 0.1111 0.1013 0.2839 | 0.002 | 0.002 | 0.014 | 0.005 | 0.005 | 0.002 | 0.006 |
| 556.2 | A | 0.0562 0.0466 0.1213 | 0.001 | 0.000 | 0.003 | 0.001 | 0.001 | 0.000 | 0.001 |
| 562.3 | A | -0.0038 0.0062 0.0091 | 0.000 | 0.000 | 0.000 | 0.000 | 0.000 | 0.000 | 0.000 |
| 563.4 | A | 0.1509 -0.1867 0.0788 | 0.004 | 0.006 | 0.001 | -0.002 | 0.002 | -0.005 | 0.004 |
| 2404.4 | A | -0.0009 0.0007 -0.0477 | 0.000 | 0.000 | 0.000 | 0.000 | 0.000 | 0.000 | 0.000 |
| 2404.6 | A | -0.0001 0.0007 0.0396 | 0.000 | 0.000 | 0.000 | 0.000 | 0.000 | 0.000 | 0.000 |
| 2405.8 | A | 0.0007 0.0009 0.0231 | 0.000 | 0.000 | 0.000 | 0.000 | 0.000 | 0.000 | 0.000 |
| 2405.8 | A | 0.0014 0.0002 0.0221 | 0.000 | 0.000 | 0.000 | 0.000 | 0.000 | 0.000 | 0.000 |
| 2411.8 | A | -0.0001 0.0001 -0.0001 | 0.000 | 0.000 | 0.000 | 0.000 | 0.000 | 0.000 | 0.000 |
| 2413.1 | A | 0.0002 0.0000 0.0039 | 0.000 | 0.000 | 0.000 | 0.000 | 0.000 | 0.000 | 0.000 |
| 2413.2 | A | -0.0002 0.0001 0.0004 | 0.000 | 0.000 | 0.000 | 0.000 | 0.000 | 0.000 | 0.000 |
| 2413.2 | A | 0.0001 0.0000 -0.0014 | 0.000 | 0.000 | 0.000 | 0.000 | 0.000 | 0.000 | 0.000 |

The modes at 10 cm⁻¹ (A), 14 cm⁻¹ (A), 27 cm⁻¹ (A), 27 cm⁻¹ (A), 28 cm⁻¹ (A), 43 cm⁻¹ (A), 44 cm⁻¹ (A), 44 cm⁻¹ (A) and 49 cm⁻¹ (A) can't be told from zero, as the noise in the force constants is worth up to 53 cm⁻¹ there.

Since a mode that carries a dipole isn't safely real, the harmonic static permittivity isn't defined. ε∞ and the real modes alone give a mean of 27.96.

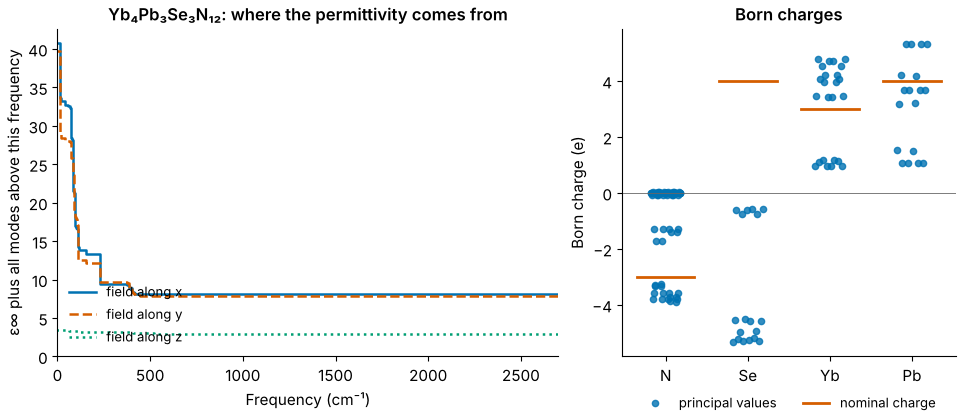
Left: the diagonal entries of the permittivity of polymorph F1 of Yb4Pb3Se3N12, as ε∞ plus what each real polar mode adds, summed from the highest mode down. Modes that aren't safely real are left out, so they don't reach a static value. Right: the three principal values of the Born charge of each site, by element.

### Longitudinal modes

A long longitudinal wave of polarisation carries its own field, which stiffens it. For a wave along the unit vector q, the dynamical matrix gains 4π(e²/4πε₀) (q·p)(q·p)′/(V q·ε∞·q) between any two polar modes. The table has the polar modes' frequencies in cm⁻¹, in order, without that field and for waves along each axis. A row needn't be one mode throughout, since the field mixes them.

| No field | q along x | q along y | q along z |
| --- | --- | --- | --- |
| 9.6 | 9.6 | 9.6 | 9.6 |
| 12.2 | 13.3 | 13.5 | 12.2 |
| 13.6 | 13.6 | 14.4 | 13.6 |
| 18.9 | 19.1 | 19.2 | 18.9 |
| 21.5 | 21.5 | 21.5 | 21.5 |
| 26.8 | 26.8 | 26.8 | 26.8 |
| 27.4 | 27.4 | 27.4 | 27.4 |
| 27.6 | 27.6 | 27.6 | 27.6 |
| 31.9 | 31.9 | 31.9 | 31.9 |
| 32.5 | 32.5 | 32.5 | 32.5 |
| 33.9 | 33.9 | 33.9 | 33.9 |
| 37.1 | 37.1 | 37.1 | 37.1 |
| 37.1 | 37.1 | 37.1 | 37.1 |
| 40.2 | 40.2 | 40.2 | 40.2 |
| 40.9 | 40.9 | 40.9 | 40.9 |
| 41.0 | 41.0 | 41.0 | 41.0 |
| 41.6 | 41.8 | 41.7 | 41.6 |
| 43.5 | 43.5 | 43.5 | 43.5 |
| 43.7 | 43.7 | 43.8 | 43.7 |
| 44.0 | 44.0 | 44.0 | 44.0 |
| 44.2 | 44.3 | 44.3 | 44.2 |
| 47.3 | 47.3 | 47.3 | 47.3 |
| 47.5 | 47.5 | 47.5 | 47.5 |
| 48.7 | 48.7 | 48.7 | 48.7 |
| 54.3 | 54.3 | 54.3 | 54.3 |
| 54.4 | 54.4 | 54.4 | 54.4 |
| 55.0 | 55.0 | 55.0 | 55.0 |
| 57.3 | 57.3 | 57.3 | 57.3 |
| 57.8 | 57.8 | 57.8 | 57.8 |
| 58.7 | 58.7 | 58.7 | 58.7 |
| 59.3 | 59.3 | 59.3 | 59.4 |
| 59.7 | 59.7 | 59.7 | 59.7 |
| 59.8 | 59.9 | 59.9 | 59.8 |
| 61.1 | 61.1 | 61.1 | 61.2 |
| 63.7 | 63.7 | 63.7 | 63.7 |
| 65.1 | 65.1 | 65.1 | 65.1 |
| 66.8 | 66.8 | 66.8 | 66.8 |
| 66.8 | 66.8 | 66.8 | 66.8 |
| 70.1 | 70.1 | 70.1 | 70.1 |
| 71.2 | 71.7 | 71.7 | 71.2 |
| 71.7 | 72.0 | 72.1 | 71.7 |
| 72.1 | 72.7 | 72.7 | 72.1 |
| 72.7 | 73.3 | 72.8 | 72.7 |
| 74.7 | 74.7 | 74.7 | 74.7 |
| 76.6 | 76.7 | 76.6 | 76.6 |
| 77.1 | 77.1 | 77.1 | 77.1 |
| 77.3 | 77.3 | 77.3 | 77.3 |
| 80.9 | 80.9 | 80.9 | 80.9 |
| 82.1 | 82.1 | 82.1 | 82.1 |
| 82.2 | 82.3 | 82.3 | 82.2 |
| 82.3 | 82.4 | 82.4 | 82.3 |
| 82.4 | 83.5 | 83.5 | 82.4 |
| 83.5 | 84.5 | 83.9 | 83.5 |
| 84.5 | 87.1 | 84.5 | 84.7 |
| 87.3 | 87.8 | 87.3 | 87.3 |
| 88.4 | 88.5 | 88.4 | 88.4 |
| 89.6 | 89.6 | 89.6 | 89.6 |
| 91.0 | 91.2 | 93.9 | 91.0 |
| 94.7 | 95.6 | 95.6 | 94.8 |
| 95.6 | 96.3 | 96.3 | 95.6 |
| 96.3 | 96.6 | 96.6 | 96.3 |
| 96.6 | 98.9 | 98.1 | 96.6 |
| 98.9 | 98.9 | 98.9 | 98.9 |
| 99.0 | 99.7 | 99.0 | 99.5 |
| 100.0 | 100.4 | 100.4 | 100.0 |
| 100.4 | 103.5 | 100.7 | 100.4 |
| 103.5 | 103.8 | 103.5 | 103.5 |
| 104.3 | 104.3 | 104.3 | 104.3 |
| 105.2 | 105.2 | 105.2 | 105.2 |
| 106.1 | 106.5 | 106.7 | 106.3 |
| 107.4 | 107.4 | 107.4 | 107.4 |
| 108.9 | 109.1 | 109.1 | 109.7 |
| 109.9 | 110.0 | 110.0 | 110.0 |
| 110.1 | 112.7 | 113.0 | 110.1 |
| 113.0 | 113.0 | 113.1 | 113.0 |
| 113.2 | 115.0 | 115.3 | 113.7 |
| 115.3 | 115.9 | 115.9 | 115.4 |
| 115.9 | 116.7 | 116.7 | 115.9 |
| 116.7 | 116.8 | 116.7 | 116.7 |
| 116.8 | 118.1 | 118.4 | 116.8 |
| 118.4 | 120.5 | 120.5 | 118.6 |
| 120.5 | 127.2 | 127.2 | 120.5 |
| 127.2 | 129.4 | 129.3 | 127.2 |
| 129.4 | 132.4 | 132.4 | 131.0 |
| 132.4 | 132.8 | 137.4 | 132.4 |
| 139.5 | 139.7 | 139.9 | 139.5 |
| 139.9 | 139.9 | 140.4 | 139.9 |
| 146.5 | 146.5 | 146.5 | 146.5 |
| 146.5 | 146.7 | 146.9 | 146.5 |
| 152.9 | 152.9 | 152.9 | 152.9 |
| 154.2 | 154.6 | 154.6 | 154.3 |
| 155.6 | 157.4 | 157.4 | 155.6 |
| 157.4 | 160.0 | 159.8 | 157.4 |
| 196.4 | 196.4 | 196.4 | 196.4 |
| 196.6 | 196.6 | 196.6 | 196.6 |
| 196.7 | 196.7 | 196.7 | 196.7 |
| 200.2 | 200.2 | 200.2 | 200.2 |
| 230.9 | 255.3 | 255.3 | 230.9 |
| 255.3 | 279.1 | 262.8 | 255.3 |
| 332.5 | 332.5 | 332.5 | 332.5 |
| 371.8 | 371.9 | 371.8 | 371.8 |
| 373.6 | 375.3 | 374.1 | 373.6 |
| 383.9 | 385.9 | 385.9 | 383.9 |
| 385.9 | 390.0 | 392.9 | 385.9 |
| 401.9 | 403.8 | 402.9 | 401.9 |
| 403.9 | 404.8 | 403.9 | 403.9 |
| 404.8 | 408.3 | 408.0 | 404.8 |
| 408.4 | 409.7 | 408.7 | 408.4 |
| 410.8 | 415.6 | 416.8 | 411.5 |
| 418.1 | 418.1 | 418.1 | 418.1 |
| 419.3 | 440.0 | 445.5 | 419.4 |
| 447.5 | 448.5 | 448.9 | 447.5 |
| 449.0 | 449.3 | 453.3 | 449.0 |
| 464.5 | 464.6 | 464.5 | 464.5 |
| 466.0 | 466.2 | 466.1 | 466.0 |
| 521.0 | 521.1 | 521.0 | 538.7 |
| 538.8 | 538.8 | 538.8 | 539.1 |
| 555.1 | 555.2 | 555.2 | 555.9 |
| 556.2 | 556.2 | 556.2 | 558.5 |
| 562.3 | 562.3 | 562.3 | 562.3 |
| 563.4 | 563.6 | 563.8 | 563.7 |
| 2404.4 | 2404.4 | 2404.4 | 2404.5 |
| 2404.6 | 2404.6 | 2404.6 | 2404.6 |
| 2405.8 | 2405.8 | 2405.8 | 2405.8 |
| 2405.8 | 2405.8 | 2405.8 | 2405.8 |
| 2411.8 | 2411.8 | 2411.8 | 2411.8 |
| 2413.1 | 2413.1 | 2413.1 | 2413.1 |
| 2413.2 | 2413.2 | 2413.2 | 2413.2 |
| 2413.2 | 2413.2 | 2413.2 | 2413.2 |

Over all directions the highest polar vibration reaches 2413 cm⁻¹, against 2413 without the field.

### Error bars

The response was calculated again on the same structure on a mesh of 4×4×1, to see how much rests on the k-points. That run printed:

```
  ε∞ (high-frequency dielectric tensor):
        7.825909     0.325373    -0.011320
        0.325404     7.627777     0.008854
       -0.011396     0.008808     2.866635
  Born effective charges Z* (e; rows j = field, columns β = displacement):
    site 0:
        -0.00359    0.00128   -0.00153
         0.00046    0.00437   -0.00107
         0.00329    0.00081   -0.00138
    site 1:
        -0.01027   -0.00349   -0.01248
        -0.00065   -0.00308    0.01473
        -0.10956    0.01542   -0.02270
    site 2:
        -3.74687   -0.07840    0.42182
        -0.07884   -3.56495   -0.50040
         0.04625   -0.01384   -1.32825
    site 3:
        -3.35250    0.02344   -0.00973
         0.02847   -3.32620   -0.03204
        -0.00683    0.00136   -1.70143
    site 4:
        -0.00420    0.00085    0.00140
         0.00064    0.00430    0.00052
        -0.00332   -0.00162   -0.00108
    site 5:
        -0.00547    0.00563   -0.03316
        -0.00192   -0.00494    0.01777
        -0.00590    0.09419   -0.02846
    site 6:
        -0.00493   -0.00268    0.01276
        -0.00481   -0.00726   -0.01520
        -0.00939   -0.11125   -0.02296
    site 7:
         0.00462   -0.00117    0.00090
        -0.00105   -0.00422    0.00103
        -0.00202   -0.00270   -0.00084
    site 8:
        -3.31622    0.04319   -0.02710
         0.03904   -3.30020   -0.04061
         0.01123   -0.00302   -1.71755
    site 9:
        -3.74599   -0.08470    0.42265
        -0.05981   -3.55198   -0.48258
         0.03720   -0.03474   -1.34319
    site 10:
        -0.01128   -0.00304    0.01278
         0.00238   -0.00324   -0.01676
         0.10917   -0.01604   -0.02841
    site 11:
         0.00444   -0.00171   -0.00103
        -0.00083   -0.00398   -0.00088
         0.00193    0.00325   -0.00143
    site 12:
        -0.00431    0.00083   -0.00100
         0.00075    0.00475    0.00003
         0.00095    0.00054   -0.00143
    site 13:
        -0.00686   -0.00367   -0.00948
        -0.00023   -0.00941    0.03949
        -0.09157    0.02812   -0.02818
    site 14:
        -3.58586   -0.09692   -0.35324
        -0.10885   -3.72193    0.49515
        -0.02202    0.03948   -1.33031
    site 15:
        -3.81672   -0.05700    0.00774
        -0.04852   -3.77048   -0.01557
        -0.00078   -0.02087   -1.41285
    site 16:
        -0.00391    0.00112    0.00110
         0.00066    0.00470    0.00060
        -0.00137    0.00034   -0.00181
    site 17:
        -0.00380    0.00114   -0.01454
        -0.00516   -0.01221    0.01582
         0.00882    0.11092   -0.02796
    site 18:
        -0.01032   -0.00072    0.03560
        -0.00306   -0.00524   -0.01856
         0.00657   -0.09460   -0.02826
    site 19:
         0.00423   -0.00151    0.00076
        -0.00085   -0.00368    0.00113
        -0.00013   -0.00145   -0.00203
    site 20:
        -3.84880   -0.06520    0.00400
        -0.05563   -3.78794   -0.03696
         0.00293   -0.02336   -1.40039
    site 21:
        -3.59242   -0.08194   -0.35819
        -0.13242   -3.70806    0.50858
        -0.02108    0.01729   -1.33726
    site 22:
        -0.00356   -0.00292    0.00895
         0.00384   -0.00613   -0.03730
         0.09105   -0.02749   -0.02828
    site 23:
         0.00435   -0.00104   -0.00051
        -0.00109   -0.00401   -0.00117
         0.00065    0.00106   -0.00132
    site 24:
        -5.01445   -0.34896    0.54446
        -0.35226   -4.82607    0.45067
         0.02354    0.00976   -0.63211
    site 25:
        -5.18111   -0.09112    0.03268
        -0.09238   -5.05470   -0.00816
         0.01155   -0.02974   -0.76211
    site 26:
        -4.99586   -0.34697    0.54560
        -0.34481   -4.82262    0.44780
         0.02543    0.01067   -0.62424
    site 27:
        -4.98563   -0.29421   -0.56514
        -0.30423   -4.81573   -0.49548
        -0.00652   -0.02350   -0.60995
    site 28:
        -5.08374   -0.10810    0.01523
        -0.08859   -5.07227   -0.02967
         0.02030   -0.03465   -0.75057
    site 29:
        -4.99657   -0.30820   -0.56333
        -0.31115   -4.83249   -0.49783
        -0.00832   -0.01925   -0.61474
    site 30:
         4.48717   -0.64084   -0.02035
        -0.50967    3.76812    0.02783
         0.03417   -0.03635    0.97655
    site 31:
         4.10622   -0.12821   -0.00408
        -0.15624    4.51125   -0.00416
         0.01104    0.00475    1.10185
    site 32:
         4.24307   -0.02067    0.00465
         0.01987    3.92629    0.01327
        -0.03425   -0.00825    1.18106
    site 33:
         3.51488   -0.24999    0.01605
        -0.37023    4.64980    0.00024
        -0.04288    0.06338    0.98457
    site 34:
         3.51873   -0.24781    0.00487
        -0.37368    4.64922    0.00083
        -0.04092    0.06129    0.97571
    site 35:
         4.23142   -0.02040    0.04347
         0.01378    3.92989    0.01467
        -0.03445   -0.01401    1.17507
    site 36:
         4.10715   -0.13149   -0.04697
        -0.15671    4.49233   -0.02869
         0.00752    0.03009    1.12013
    site 37:
         4.48858   -0.64858   -0.01340
        -0.50713    3.77037    0.03503
         0.03447   -0.04144    0.96988
    site 38:
         3.87863    0.46392   -0.04423
         0.45595    3.63001    0.06513
        -0.01263    0.01818    1.51334
    site 39:
         4.73390    0.78276    0.07013
         0.75114    4.30095   -0.07481
         0.00613   -0.01249    1.06818
    site 40:
         4.71619    0.79236    0.07124
         0.74544    4.31618   -0.07608
         0.00768   -0.01072    1.07129
    site 41:
         3.88156    0.44740   -0.03912
         0.43773    3.61722    0.06991
        -0.01627    0.02642    1.51253
    site 42:
         4.69903    0.75596   -0.08294
         0.78680    4.33017    0.09622
        -0.01231    0.02199    1.07203
    site 43:
         4.71109    0.75178   -0.07729
         0.78386    4.31312    0.09754
        -0.01933    0.02208    1.06931
  Z* charge neutrality: 3.203e-4 e pre-enforcement
```

Its mean ε∞ is 6.1068, and its Born charges differ from the first run's by at most 0.066 e. Our DFT code warns that this run's mesh is coarse for a field.

The mean of ε∞ is 6.31 ± 0.21. Worked out again, it changes by 0.204 with the field's response from the other k-mesh.

By our DFT code's own warning the response is unsettled on its k-mesh, so the true error from the mesh may be several times these bars.

The error bars are numerical, and rounded up. They leave out the functional's own error, which is usually the larger, and all effects of temperature.


```
Our DFT code, HSE06 with spin, ε∞ and the Born charges: 44 atoms (P1 at rest), 4×4×1 k-points, 500 eV, 100.5 min on one NVIDIA H100 GPU
Our DFT code, HSE06 with spin, ε∞ and the Born charges on the finer mesh: 44 atoms (P1 at rest), 5×5×1 k-points, 500 eV, 105.8 min on one NVIDIA H100 GPU
```

### Limits

The static value is harmonic, at 0 K and fixed cell shape, and leaves out any conduction by ions or electrons.

Further known sources of error: the mesh of k-points or wave vectors.

## Infrared spectrum and reflectivity: polymorph F1 of Yb4Pb3Se3N12

The state of this polymorph that was run is F1-1.

### The lines

A vibration absorbs infrared light if it moves charge. Its dipole p is the sum over the atoms of the Born charge times the mass-weighted eigenvector over the root of the mass. The modes are from r²SCAN+rVV10 with a Hubbard U of 4.36 eV on Yb and the Born charges from HSE06, both in our DFT code. A line's strength, averaged over directions, is 974.88 |p|² in km/mol of cells, with p in e/√amu. For the strongest, at 231 cm⁻¹ (A), that is 974.88 × 6.44884 = 6286.8 km/mol, or 3143.4 for each of the cell's 2 formula units.

The log of the vibrations tells of the spins and the U.

| cm⁻¹ | µm | Symmetry | Strength (km/mol per formula unit) | Share of all (%) | Share along x, y, z (%) | Kinetic energy and motion |
| --- | --- | --- | --- | --- | --- | --- |
| 12.2 | 822.8 | A | 24.4 | 0.2 | 40 60 0 | Pb 65%, Se 21% |
| 18.9 | 528.4 | A | 3.24 | 0.0 | 44 56 0 | N 92%; shifts N₂ groups |
| 21.5 | 465.5 | A | 0.0222 | 0.0 | 29 70 1 | Yb 38%, Pb 35% |
| 31.9 | 313.3 | A | 0.0373 | 0.0 | 54 46 0 | N 95%; shifts N₂ groups |
| 32.5 | 308.2 | A | 0.0148 | 0.0 | 59 39 3 | Pb 53%, Yb 30% |
| 33.9 | 295.2 | A | 0.182 | 0.0 | 6 4 89 | N 94%; shifts N₂ groups |
| 37.1 | 269.7 | A | 0.0322 | 0.0 | 64 36 0 | N 99%; shifts N₂ groups |
| 37.1 | 269.2 | A | 0.0153 | 0.0 | 99 1 0 | N 99%; shifts N₂ groups |
| 40.2 | 248.8 | A | 1.95 | 0.0 | 66 34 0 | N 87%; shifts N₂ groups |
| 40.9 | 244.4 | A | 0.0351 | 0.0 | 85 15 0 | N 98%; shifts N₂ groups |
| 41.0 | 243.9 | A | 0.0205 | 0.0 | 84 16 0 | N 99%; shifts N₂ groups |
| 41.6 | 240.5 | A | 10.9 | 0.1 | 63 37 0 | Pb 45%, Se 41% |
| 44.2 | 226.0 | A | 0.0485 | 0.0 | 57 43 1 | Pb 53%, Yb 32% |
| 47.3 | 211.6 | A | 0.169 | 0.0 | 54 46 0 | N 94%; shifts N₂ groups |
| 47.5 | 210.6 | A | 0.0066 | 0.0 | 52 48 0 | Pb 68% |
| 54.3 | 184.2 | A | 1.83 | 0.0 | 81 19 0 | N 92%; shifts N₂ groups |
| 54.4 | 183.8 | A | 0.127 | 0.0 | 92 5 3 | N 55%, Pb 32% |
| 55.0 | 181.9 | A | 0.0131 | 0.0 | 3 92 5 | N 59%, Pb 30% |
| 57.3 | 174.5 | A | 1.26 | 0.0 | 36 64 0 | Pb 92% |
| 57.8 | 173.1 | A | 0.0099 | 0.0 | 34 37 29 | Pb 89% |
| 58.7 | 170.5 | A | 0.467 | 0.0 | 57 27 16 | N 98%; turns N₂ groups |
| 59.3 | 168.6 | A | 0.587 | 0.0 | 38 27 35 | N 87%; turns N₂ groups |
| 59.7 | 167.6 | A | 0.0318 | 0.0 | 30 70 0 | Pb 69%, Se 19% |
| 59.8 | 167.1 | A | 2.22 | 0.0 | 51 49 0 | N 99%; shifts N₂ groups |
| 61.1 | 163.6 | A | 0.673 | 0.0 | 25 25 50 | Pb 61%, Se 21%, N 15% |
| 63.7 | 156.9 | A | 0.0302 | 0.0 | 94 5 0 | N 81%; shifts N₂ groups |
| 65.1 | 153.7 | A | 0.0120 | 0.0 | 41 59 0 | Pb 67%, Se 19% |
| 66.8 | 149.8 | A | 1.35 | 0.0 | 94 6 0 | Pb 83% |
| 66.8 | 149.8 | A | 4.94 | 0.0 | 56 44 0 | Pb 84% |
| 70.1 | 142.7 | A | 8.81 | 0.1 | 65 35 0 | N 97%; shifts N₂ groups |
| 71.2 | 140.5 | A | 263 | 2.4 | 65 35 0 | Yb 41%, Se 32%, Pb 17% |
| 71.7 | 139.5 | A | 8.13 | 0.1 | 50 50 0 | N 86%; shifts N₂ groups |
| 72.1 | 138.8 | A | 4.12 | 0.0 | 92 8 0 | N 92%; shifts N₂ groups |
| 72.7 | 137.5 | A | 0.231 | 0.0 | 97 2 0 | Yb 44%, Pb 26%, Se 20% |
| 74.7 | 133.9 | A | 0.0954 | 0.0 | 62 38 0 | N 99%; turns N₂ groups |
| 76.6 | 130.6 | A | 14.4 | 0.1 | 92 7 1 | Pb 57%, Se 24%, N 16% |
| 77.1 | 129.8 | A | 0.103 | 0.0 | 100 0 0 | N 99%; shifts N₂ groups |
| 77.3 | 129.4 | A | 0.777 | 0.0 | 97 3 0 | N 97%; shifts N₂ groups |
| 80.9 | 123.7 | A | 7.00 | 0.1 | 99 1 0 | N 86% |
| 82.1 | 121.8 | A | 39.3 | 0.4 | 74 26 0 | N 47%, Se 25%, Yb 21% |
| 82.2 | 121.6 | A | 432 | 3.9 | 75 25 0 | Se 31%, Pb 26%, N 24% |
| 82.3 | 121.5 | A | 73.8 | 0.7 | 72 28 0 | N 41%, Se 27%, Yb 23% |
| 82.4 | 121.3 | A | 0.787 | 0.0 | 31 69 0 | N 97%; shifts N₂ groups |
| 83.5 | 119.7 | A | 2.50 | 0.0 | 36 64 0 | Se 43%, Pb 29%, Yb 18% |
| 84.5 | 118.3 | A | 2.02 | 0.0 | 34 1 66 | N 83%; shifts N₂ groups |
| 87.3 | 114.6 | A | 2.73 | 0.0 | 74 23 3 | N 95%; turns N₂ groups |
| 88.4 | 113.1 | A | 1.66 | 0.0 | 55 45 0 | N 95%; turns N₂ groups |
| 89.6 | 111.6 | A | 0.449 | 0.0 | 14 83 3 | N 98%; turns N₂ groups |
| 91.0 | 109.9 | A | 368 | 3.3 | 4 96 0 | Se 43%, Yb 36%, Pb 17% |
| 94.7 | 105.6 | A | 405 | 3.6 | 84 16 0 | Se 53%, Yb 26%, Pb 17% |
| 95.6 | 104.6 | A | 15.0 | 0.1 | 99 1 0 | N 97%; turns N₂ groups |
| 96.3 | 103.8 | A | 0.226 | 0.0 | 7 93 0 | N 43%, Yb 38% |
| 96.6 | 103.5 | A | 0.349 | 0.0 | 98 2 0 | N 52%, Yb 31% |
| 98.9 | 101.2 | A | 0.245 | 0.0 | 12 1 87 | N 92%; turns N₂ groups |
| 99.0 | 101.0 | A | 8.03 | 0.1 | 48 12 40 | Se 36%, Yb 35%, Pb 16% |
| 100.0 | 100.0 | A | 37.3 | 0.3 | 51 49 0 | Yb 83% |
| 100.4 | 99.6 | A | 3.85 | 0.0 | 88 11 1 | N 97%; turns N₂ groups |
| 103.5 | 96.6 | A | 0.262 | 0.0 | 1 99 0 | Yb 45%, Se 33% |
| 104.3 | 95.9 | A | 0.0848 | 0.0 | 1 99 0 | N 97%; turns N₂ groups |
| 105.2 | 95.1 | A | 1.76 | 0.0 | 21 76 3 | Se 49%, Yb 35% |
| 106.1 | 94.2 | A | 94.6 | 0.9 | 15 84 1 | Yb 43%, Pb 31%, Se 25% |
| 107.4 | 93.1 | A | 0.766 | 0.0 | 2 98 0 | Yb 48%, Se 26%, Pb 25% |
| 108.9 | 91.8 | A | 107 | 1.0 | 25 69 6 | Pb 49%, Yb 29%, Se 21% |
| 109.9 | 91.0 | A | 195 | 1.8 | 33 67 0 | Se 76% |
| 110.1 | 90.9 | A | 423 | 3.8 | 32 68 0 | Se 75% |
| 113.0 | 88.5 | A | 0.739 | 0.0 | 5 91 5 | Se 58%, Yb 21%, Pb 19% |
| 113.2 | 88.4 | A | 53.1 | 0.5 | 77 18 6 | Yb 47%, Pb 29%, Se 23% |
| 115.3 | 86.7 | A | 20.1 | 0.2 | 98 0 2 | Se 82% |
| 115.9 | 86.3 | A | 0.914 | 0.0 | 92 7 1 | Se 61%, Yb 33% |
| 116.7 | 85.7 | A | 0.0226 | 0.0 | 63 15 23 | Se 53%, Yb 42% |
| 116.8 | 85.6 | A | 1.67 | 0.0 | 5 93 2 | Yb 61%, Se 36% |
| 118.4 | 84.4 | A | 20.9 | 0.2 | 77 19 4 | Se 79% |
| 120.5 | 83.0 | A | 0.200 | 0.0 | 28 72 0 | Se 55%, Yb 32% |
| 127.2 | 78.6 | A | 0.0261 | 0.0 | 10 76 14 | Se 68%, Pb 24% |
| 129.4 | 77.3 | A | 11.6 | 0.1 | 0 5 94 | Se 65%, Yb 28% |
| 132.4 | 75.5 | A | 0.0636 | 0.0 | 10 59 32 | Se 56%, Yb 26%, Pb 18% |
| 139.5 | 71.7 | A | 5.96 | 0.1 | 43 57 0 | Yb 79%, Se 19% |
| 139.9 | 71.5 | A | 0.0124 | 0.0 | 22 38 40 | Yb 77%, Se 20% |
| 146.5 | 68.3 | A | 5.05 | 0.0 | 39 60 0 | Yb 50%, Se 45% |
| 146.5 | 68.2 | A | 3.32 | 0.0 | 45 55 0 | Yb 49%, Se 46% |
| 152.9 | 65.4 | A | 0.140 | 0.0 | 35 65 0 | Yb 57%, Se 41% |
| 154.2 | 64.8 | A | 62.0 | 0.6 | 63 36 0 | Yb 69%, Se 26% |
| 155.6 | 64.3 | A | 127 | 1.1 | 59 40 0 | Yb 83% |
| 157.4 | 63.6 | A | 0.0010 | 0.0 | 39 7 54 | Yb 96% |
| 196.4 | 50.9 | A | 1.16 | 0.0 | 67 31 2 | Yb 99% |
| 196.6 | 50.9 | A | 0.207 | 0.0 | 65 35 0 | Yb 96% |
| 196.7 | 50.8 | A | 0.0061 | 0.0 | 14 86 0 | Yb 97% |
| 200.2 | 49.9 | A | 0.124 | 0.0 | 89 11 0 | Yb 97% |
| 230.9 | 43.3 | A | 3143 | 28.3 | 61 39 0 | N 89%; stretches Yb–N |
| 255.3 | 39.2 | A | 1.37 | 0.0 | 61 39 0 | N 93%; stretches Yb–N |
| 332.5 | 30.1 | A | 0.227 | 0.0 | 79 21 0 | N 98%; stretches Yb–N |
| 371.8 | 26.9 | A | 52.9 | 0.5 | 64 36 0 | N 99%; stretches Yb–N |
| 373.6 | 26.8 | A | 311 | 2.8 | 67 33 0 | N 99%; stretches Yb–N |
| 383.9 | 26.0 | A | 1673 | 15.0 | 34 66 0 | N 96%; stretches Yb–N |
| 385.9 | 25.9 | A | 14.7 | 0.1 | 59 41 0 | N 97%; stretches Yb–N |
| 401.9 | 24.9 | A | 1004 | 9.0 | 73 27 0 | N 98%; stretches Yb–N |
| 403.9 | 24.8 | A | 16.6 | 0.1 | 92 8 0 | N 98%; stretches Yb–N |
| 404.8 | 24.7 | A | 380 | 3.4 | 0 100 0 | N 99%; stretches Yb–N |
| 408.4 | 24.5 | A | 20.2 | 0.2 | 44 53 3 | N 99%; stretches Yb–N |
| 410.8 | 24.3 | A | 450 | 4.0 | 18 79 4 | N 98%; stretches Yb–N |
| 418.1 | 23.9 | A | 1.06 | 0.0 | 75 23 3 | N 98%; stretches Yb–N |
| 419.3 | 23.8 | A | 473 | 4.3 | 45 55 0 | N 99%; stretches Yb–N |
| 447.5 | 22.3 | A | 25.7 | 0.2 | 44 55 0 | N 99%; stretches Yb–N |
| 449.0 | 22.3 | A | 2.80 | 0.0 | 37 63 0 | N 99%; stretches Yb–N |
| 464.5 | 21.5 | A | 1.03 | 0.0 | 99 0 1 | N 99%; stretches Yb–N |
| 466.0 | 21.5 | A | 4.41 | 0.0 | 76 24 0 | N 99%; stretches Yb–N |
| 521.0 | 19.2 | A | 557 | 5.0 | 0 0 99 | N 95%; stretches Yb–N |
| 538.8 | 18.6 | A | 0.0625 | 0.0 | 35 13 52 | N 97%; stretches Yb–N |
| 555.1 | 18.0 | A | 50.3 | 0.5 | 12 10 78 | N 99%; stretches Yb–N |
| 556.2 | 18.0 | A | 9.77 | 0.1 | 16 11 73 | N 98%; stretches Yb–N |
| 562.3 | 17.8 | A | 0.0661 | 0.0 | 11 29 61 | N 99%; stretches Yb–N |
| 563.4 | 17.7 | A | 31.1 | 0.3 | 36 55 10 | N 100%; stretches Yb–N |
| 2404.4 | 4.2 | A | 1.11 | 0.0 | 0 0 100 | N 100%; stretches N–N |
| 2404.6 | 4.2 | A | 0.766 | 0.0 | 0 0 100 | N 100%; stretches N–N |
| 2405.8 | 4.2 | A | 0.261 | 0.0 | 0 0 100 | N 100%; stretches N–N |
| 2405.8 | 4.2 | A | 0.238 | 0.0 | 0 0 100 | N 100%; stretches N–N |
| 2411.8 | 4.1 | A | 0 | 0.0 | 23 63 14 | N 100%; stretches N–N |
| 2413.1 | 4.1 | A | 0.0076 | 0.0 | 0 0 100 | N 100%; stretches N–N |
| 2413.2 | 4.1 | A | 0.0001 | 0.0 | 13 4 83 | N 100%; stretches N–N |
| 2413.2 | 4.1 | A | 0.0010 | 0.0 | 0 0 100 | N 100%; stretches N–N |

The modes at 10 cm⁻¹ (A), 14 cm⁻¹ (A), 27 cm⁻¹ (A), 27 cm⁻¹ (A), 28 cm⁻¹ (A), 43 cm⁻¹ (A), 44 cm⁻¹ (A), 44 cm⁻¹ (A) and 49 cm⁻¹ (A) can't be told from zero, as the noise in the force constants is worth up to 53 cm⁻¹ there.

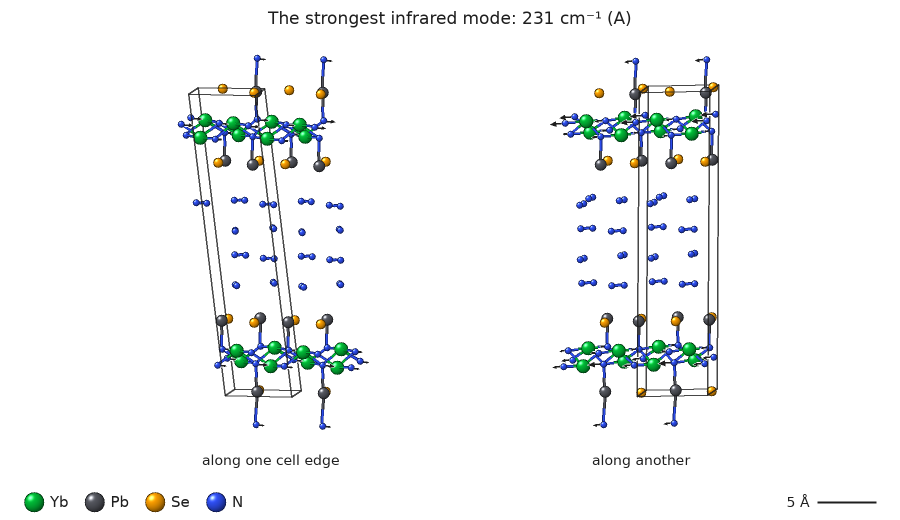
The strongest infrared mode of polymorph F1 of Yb4Pb3Se3N12, at 231 cm⁻¹ (A). Its kinetic energy and motion: N 89%; stretches Yb–N. The arrows give the atoms' displacements, much enlarged and seen along two edges of the cell. Those under 15% of the largest are left out.

### The spectrum

A line's oscillator tensor is S(αβ) = 4π(e²/4πε₀) p(α) p(β)/V, with e²/4πε₀ = 14.400 eV Å and V = 930.96 Å³, times 521.47² to put it in cm⁻². With ε∞, from the permittivity's run, in the last row:

| cm⁻¹ | S xx | yy | zz | yz | xz | xy |
| --- | --- | --- | --- | --- | --- | --- |
| 12.2 | 1052 | 1593 | 0 | -9 | 7 | -1295 |
| 18.9 | 155 | 196 | 0 | 0 | 0 | -175 |
| 21.5 | 1 | 2 | 0 | 0 | 0 | -1 |
| 31.9 | 2 | 2 | 0 | 0 | 0 | 2 |
| 32.5 | 1 | 1 | 0 | 0 | 0 | -1 |
| 33.9 | 1 | 1 | 18 | 4 | 5 | 1 |
| 37.1 | 2 | 1 | 0 | 0 | 0 | -2 |
| 37.1 | 2 | 0 | 0 | 0 | 0 | 0 |
| 40.2 | 139 | 72 | 0 | 0 | 0 | 100 |
| 40.9 | 3 | 1 | 0 | 0 | 0 | -1 |
| 41.0 | 2 | 0 | 0 | 0 | 0 | 1 |
| 41.6 | 736 | 441 | 0 | 0 | -1 | 570 |
| 44.2 | 3 | 2 | 0 | 0 | 0 | 3 |
| 47.3 | 10 | 8 | 0 | 0 | -1 | -9 |
| 47.5 | 0 | 0 | 0 | 0 | 0 | 0 |
| 54.3 | 161 | 37 | 1 | -5 | -10 | 77 |
| 54.4 | 13 | 1 | 0 | -1 | -2 | 3 |
| 55.0 | 0 | 1 | 0 | 0 | 0 | 0 |
| 57.3 | 49 | 88 | 0 | -1 | 1 | -66 |
| 57.8 | 0 | 0 | 0 | 0 | 0 | 0 |
| 58.7 | 29 | 14 | 8 | -10 | -15 | 20 |
| 59.3 | 24 | 17 | 22 | 20 | 23 | 20 |
| 59.7 | 1 | 2 | 0 | 0 | 0 | -2 |
| 59.8 | 123 | 118 | 0 | -1 | 1 | -120 |
| 61.1 | 18 | 18 | 37 | -26 | -26 | 18 |
| 63.7 | 3 | 0 | 0 | 0 | 0 | -1 |
| 65.1 | 1 | 1 | 0 | 0 | 0 | -1 |
| 66.8 | 137 | 9 | 0 | 0 | -1 | -35 |
| 66.8 | 301 | 235 | 0 | -2 | 3 | -266 |
| 70.1 | 619 | 336 | 0 | 9 | 12 | 456 |
| 71.2 | 18538 | 9930 | 8 | 277 | 379 | 13568 |
| 71.7 | 443 | 437 | 1 | 18 | 18 | 440 |
| 72.1 | 409 | 37 | 0 | 1 | 4 | 123 |
| 72.7 | 24 | 1 | 0 | 0 | -2 | 4 |
| 74.7 | 6 | 4 | 0 | 0 | 0 | 5 |
| 76.6 | 1425 | 113 | 18 | 45 | 161 | 402 |
| 77.1 | 11 | 0 | 0 | 0 | 0 | 1 |
| 77.3 | 82 | 3 | 0 | 0 | 0 | 15 |
| 80.9 | 749 | 11 | 0 | 0 | 3 | 89 |
| 82.1 | 3159 | 1104 | 1 | 36 | 61 | 1867 |
| 82.2 | 35283 | 11560 | 4 | 221 | 386 | 20196 |
| 82.3 | 5775 | 2222 | 3 | 85 | 136 | 3582 |
| 82.4 | 26 | 59 | 0 | -2 | -1 | 39 |
| 83.5 | 98 | 173 | 0 | -4 | -3 | 130 |
| 84.5 | 73 | 1 | 144 | 13 | -103 | -9 |
| 87.3 | 220 | 68 | 8 | -23 | -42 | 122 |
| 88.4 | 99 | 81 | 1 | -7 | 8 | -89 |
| 89.6 | 7 | 40 | 1 | -7 | -3 | 17 |
| 91.0 | 1657 | 38253 | 7 | -529 | -110 | 7962 |
| 94.7 | 36852 | 7028 | 55 | 621 | -1423 | -16094 |
| 95.6 | 1610 | 10 | 2 | -4 | -58 | 126 |
| 96.3 | 2 | 23 | 0 | 1 | 0 | -6 |
| 96.6 | 37 | 1 | 0 | 0 | -2 | -5 |
| 98.9 | 3 | 0 | 23 | 3 | 9 | 1 |
| 99.0 | 417 | 109 | 344 | -193 | 379 | -213 |
| 100.0 | 2050 | 1990 | 3 | -82 | 83 | -2019 |
| 100.4 | 368 | 44 | 5 | 15 | 44 | 127 |
| 103.5 | 0 | 28 | 0 | 1 | 0 | 2 |
| 104.3 | 0 | 9 | 0 | 0 | 0 | 1 |
| 105.2 | 41 | 144 | 6 | 28 | 15 | 77 |
| 106.1 | 1545 | 8582 | 137 | 1084 | 460 | 3641 |
| 107.4 | 2 | 81 | 0 | -3 | 0 | -13 |
| 108.9 | 2950 | 7990 | 696 | -2358 | -1432 | 4855 |
| 109.9 | 6994 | 14103 | 10 | 373 | -263 | -9931 |
| 110.1 | 14512 | 31337 | 13 | 650 | -443 | -21325 |
| 113.0 | 4 | 73 | 4 | -17 | 4 | -16 |
| 113.2 | 4421 | 1010 | 328 | 576 | 1205 | 2113 |
| 115.3 | 2134 | 5 | 42 | -15 | -299 | 105 |
| 115.9 | 91 | 7 | 1 | 3 | -11 | -24 |
| 116.7 | 2 | 0 | 1 | 0 | -1 | -1 |
| 116.8 | 9 | 168 | 4 | 25 | 6 | 39 |
| 118.4 | 1752 | 420 | 91 | 195 | 399 | 858 |
| 120.5 | 6 | 16 | 0 | 0 | 0 | 10 |
| 127.2 | 0 | 2 | 0 | 1 | 0 | 1 |
| 129.4 | 6 | 67 | 1182 | -282 | 85 | -20 |
| 132.4 | 1 | 4 | 2 | 3 | -1 | -2 |
| 139.5 | 280 | 365 | 1 | 21 | -19 | -320 |
| 139.9 | 0 | 1 | 1 | -1 | 0 | 0 |
| 146.5 | 216 | 331 | 0 | 11 | -9 | -267 |
| 146.5 | 161 | 198 | 1 | 12 | -11 | -179 |
| 152.9 | 5 | 10 | 0 | 0 | 0 | 7 |
| 154.2 | 4266 | 2433 | 20 | 223 | 295 | 3221 |
| 155.6 | 8159 | 5553 | 12 | -262 | -318 | 6731 |
| 157.4 | 0 | 0 | 0 | 0 | 0 | 0 |
| 196.4 | 85 | 39 | 2 | 9 | 13 | 57 |
| 196.6 | 15 | 8 | 0 | 1 | 1 | 11 |
| 196.7 | 0 | 1 | 0 | 0 | 0 | 0 |
| 200.2 | 12 | 2 | 0 | 0 | 0 | -4 |
| 230.9 | 207320 | 133536 | 1 | -385 | -480 | 166387 |
| 255.3 | 91 | 58 | 0 | -4 | -5 | 72 |
| 332.5 | 20 | 5 | 0 | 0 | 0 | 10 |
| 371.8 | 3671 | 2062 | 2 | 62 | 83 | 2751 |
| 373.6 | 22638 | 11113 | 9 | 311 | 444 | 15861 |
| 383.9 | 60966 | 120435 | 1 | -374 | 266 | -85688 |
| 385.9 | 945 | 643 | 0 | -8 | 10 | -780 |
| 401.9 | 79783 | 29024 | 39 | -1060 | 1758 | -48121 |
| 403.9 | 1657 | 138 | 5 | -26 | -89 | 478 |
| 404.8 | 1 | 41095 | 75 | -1759 | -10 | 239 |
| 408.4 | 966 | 1168 | 58 | -260 | -237 | 1062 |
| 410.8 | 8611 | 38285 | 1855 | 8427 | -3997 | -18156 |
| 418.1 | 86 | 26 | 3 | -9 | 17 | -47 |
| 419.3 | 23044 | 28044 | 222 | -2496 | 2263 | -25421 |
| 447.5 | 1235 | 1540 | 10 | -122 | 109 | -1379 |
| 449.0 | 112 | 190 | 1 | -11 | 8 | -146 |
| 464.5 | 111 | 0 | 1 | 0 | -12 | -4 |
| 466.0 | 364 | 113 | 1 | 9 | -16 | -203 |
| 521.0 | 257 | 90 | 60086 | -2329 | -3932 | 152 |
| 538.8 | 2 | 1 | 4 | 2 | 3 | 1 |
| 555.1 | 653 | 543 | 4259 | 1520 | 1667 | 595 |
| 556.2 | 167 | 115 | 778 | 299 | 361 | 138 |
| 562.3 | 1 | 2 | 4 | 3 | -2 | -1 |
| 563.4 | 1203 | 1842 | 328 | -778 | 628 | -1489 |
| 2404.4 | 0 | 0 | 120 | -2 | 2 | 0 |
| 2404.6 | 0 | 0 | 83 | 2 | 0 | 0 |
| 2405.8 | 0 | 0 | 28 | 1 | 1 | 0 |
| 2405.8 | 0 | 0 | 26 | 0 | 2 | 0 |
| 2411.8 | 0 | 0 | 0 | 0 | 0 | 0 |
| 2413.1 | 0 | 0 | 1 | 0 | 0 | 0 |
| 2413.2 | 0 | 0 | 0 | 0 | 0 | 0 |
| 2413.2 | 0 | 0 | 0 | 0 | 0 | 0 |
| ε∞ | 8.154 | 7.913 | 2.865 | 0.008 | -0.012 | 0.404 |

Each line is a damped oscillator, which adds S/(ω₀² − ω² − iγω) to ε∞. A harmonic calculation gives no γ, so for drawing and tabulating the curves it is set to 3 cm⁻¹ plus 2% of ω₀, which is a setting and not a result. The peaks' heights rest on that, and their areas don't. With the complex index N = √ε, the reflectivity at normal incidence is |(N − 1)/(N + 1)|² and the absorption coefficient is 4πω Im N, with ω in cm⁻¹. Where a line is strong enough for its longitudinal frequency to lie well above it compared with the damping, the real part of the permittivity along its polarisation is negative over much of the range between the two, so light of that polarisation is strongly reflected there (a reststrahlen band), with a peak reflectivity that depends on the assumed damping. The permittivity has off-diagonal entries, which mix the polarisations, so these curves from its diagonal are approximate.

| cm⁻¹ | ε xx (real, imaginary) | ε yy (real, imaginary) | ε zz (real, imaginary) | Reflectivity along x, y, z (%) | Mean absorption (cm⁻¹) |
| --- | --- | --- | --- | --- | --- |
| 40 | 40.07, 4.77 | 32.34, 2.92 | 3.41, 0.02 | 53.1 49.2 8.9 | 107 |
| 80 | 80.63, 71.64 | 59.52, 28.52 | 3.72, 0.15 | 69.7 61.7 10.1 | 1853 |
| 120 | -15.49, 8.30 | -22.18, 8.32 | 2.89, 0.42 | 80.2 86.9 7.0 | 4513 |
| 160 | 2.56, 4.53 | 2.02, 3.17 | 2.86, 0.03 | 22.3 16.7 6.6 | 1403 |
| 200 | 19.75, 2.04 | 14.97, 1.39 | 3.04, 0.01 | 40.2 34.9 7.3 | 344 |
| 240 | -34.15, 17.70 | -18.90, 11.47 | 3.11, 0.01 | 86.1 80.2 7.7 | 10612 |
| 280 | 0.26, 0.86 | 3.96, 0.64 | 3.17, 0.01 | 11.0 11.3 7.9 | 851 |
| 320 | 6.14, 0.51 | 8.76, 0.52 | 3.24, 0.01 | 18.1 24.6 8.2 | 261 |
| 360 | 13.05, 2.13 | 16.31, 2.35 | 3.35, 0.02 | 32.5 36.7 8.6 | 890 |
| 400 | 7.45, 19.14 | 8.30, 16.65 | 3.61, 0.14 | 48.4 45.5 9.7 | 8151 |
| 440 | 0.10, 1.11 | -1.73, 1.51 | 3.57, 0.08 | 15.1 51.1 9.5 | 3966 |
| 480 | 3.43, 0.26 | 2.67, 0.33 | 4.31, 0.23 | 9.0 6.0 12.3 | 456 |
| 520 | 4.82, 0.16 | 4.34, 0.17 | 4.23, 8.45 | 14.0 12.4 33.3 | 3685 |
| 560 | 5.53, 0.27 | 5.20, 0.33 | 1.18, 0.72 | 16.3 15.3 2.6 | 1049 |
| 600 | 5.97, 0.06 | 5.64, 0.06 | 2.07, 0.08 | 17.6 16.6 3.2 | 131 |
| 640 | 6.34, 0.04 | 6.05, 0.04 | 2.36, 0.03 | 18.6 17.8 4.5 | 69.4 |
| 680 | 6.61, 0.03 | 6.34, 0.03 | 2.50, 0.02 | 19.3 18.6 5.1 | 47.1 |
| 720 | 6.82, 0.02 | 6.56, 0.02 | 2.58, 0.01 | 19.9 19.2 5.4 | 35.4 |
| 760 | 6.98, 0.02 | 6.73, 0.02 | 2.64, 0.01 | 20.3 19.7 5.7 | 28.1 |
| 800 | 7.12, 0.01 | 6.87, 0.01 | 2.68, 0.01 | 20.7 20.0 5.8 | 23.1 |
| 840 | 7.23, 0.01 | 6.99, 0.01 | 2.70, 0.00 | 21.0 20.3 5.9 | 19.4 |
| 880 | 7.32, 0.01 | 7.08, 0.01 | 2.73, 0.00 | 21.2 20.6 6.0 | 16.7 |
| 920 | 7.40, 0.01 | 7.16, 0.01 | 2.74, 0.00 | 21.4 20.8 6.1 | 14.5 |
| 960 | 7.47, 0.01 | 7.23, 0.01 | 2.76, 0.00 | 21.5 21.0 6.2 | 12.8 |
| 1000 | 7.53, 0.01 | 7.29, 0.01 | 2.77, 0.00 | 21.7 21.1 6.2 | 11.4 |
| 1040 | 7.58, 0.01 | 7.34, 0.01 | 2.78, 0.00 | 21.8 21.2 6.3 | 10.2 |
| 1080 | 7.62, 0.00 | 7.39, 0.00 | 2.79, 0.00 | 21.9 21.4 6.3 | 9.24 |
| 1120 | 7.66, 0.00 | 7.43, 0.00 | 2.79, 0.00 | 22.0 21.5 6.3 | 8.40 |
| 1160 | 7.70, 0.00 | 7.46, 0.00 | 2.80, 0.00 | 22.1 21.5 6.3 | 7.67 |
| 1200 | 7.73, 0.00 | 7.50, 0.00 | 2.81, 0.00 | 22.2 21.6 6.4 | 7.04 |
| 1240 | 7.76, 0.00 | 7.52, 0.00 | 2.81, 0.00 | 22.2 21.7 6.4 | 6.49 |
| 1280 | 7.78, 0.00 | 7.55, 0.00 | 2.81, 0.00 | 22.3 21.7 6.4 | 6.01 |
| 1320 | 7.81, 0.00 | 7.57, 0.00 | 2.82, 0.00 | 22.4 21.8 6.4 | 5.58 |
| 1360 | 7.83, 0.00 | 7.59, 0.00 | 2.82, 0.00 | 22.4 21.9 6.4 | 5.20 |
| 1400 | 7.85, 0.00 | 7.61, 0.00 | 2.82, 0.00 | 22.5 21.9 6.4 | 4.85 |
| 1440 | 7.87, 0.00 | 7.63, 0.00 | 2.83, 0.00 | 22.5 21.9 6.5 | 4.55 |
| 1480 | 7.88, 0.00 | 7.65, 0.00 | 2.83, 0.00 | 22.5 22.0 6.5 | 4.27 |
| 1520 | 7.90, 0.00 | 7.66, 0.00 | 2.83, 0.00 | 22.6 22.0 6.5 | 4.01 |
| 1560 | 7.91, 0.00 | 7.67, 0.00 | 2.83, 0.00 | 22.6 22.0 6.5 | 3.78 |
| 1600 | 7.92, 0.00 | 7.69, 0.00 | 2.83, 0.00 | 22.6 22.1 6.5 | 3.57 |
| 1640 | 7.93, 0.00 | 7.70, 0.00 | 2.84, 0.00 | 22.7 22.1 6.5 | 3.38 |
| 1680 | 7.94, 0.00 | 7.71, 0.00 | 2.84, 0.00 | 22.7 22.1 6.5 | 3.21 |
| 1720 | 7.95, 0.00 | 7.72, 0.00 | 2.84, 0.00 | 22.7 22.1 6.5 | 3.04 |
| 1760 | 7.96, 0.00 | 7.73, 0.00 | 2.84, 0.00 | 22.7 22.2 6.5 | 2.89 |
| 1800 | 7.97, 0.00 | 7.73, 0.00 | 2.84, 0.00 | 22.7 22.2 6.5 | 2.76 |
| 1840 | 7.98, 0.00 | 7.74, 0.00 | 2.84, 0.00 | 22.8 22.2 6.5 | 2.63 |
| 1880 | 7.99, 0.00 | 7.75, 0.00 | 2.84, 0.00 | 22.8 22.2 6.5 | 2.51 |
| 1920 | 7.99, 0.00 | 7.76, 0.00 | 2.84, 0.00 | 22.8 22.2 6.5 | 2.40 |
| 1960 | 8.00, 0.00 | 7.76, 0.00 | 2.85, 0.00 | 22.8 22.3 6.5 | 2.30 |
| 2000 | 8.01, 0.00 | 7.77, 0.00 | 2.85, 0.00 | 22.8 22.3 6.5 | 2.21 |
| 2040 | 8.01, 0.00 | 7.78, 0.00 | 2.85, 0.00 | 22.8 22.3 6.5 | 2.12 |
| 2080 | 8.02, 0.00 | 7.78, 0.00 | 2.85, 0.00 | 22.9 22.3 6.5 | 2.04 |
| 2120 | 8.02, 0.00 | 7.79, 0.00 | 2.85, 0.00 | 22.9 22.3 6.5 | 1.97 |
| 2160 | 8.03, 0.00 | 7.79, 0.00 | 2.85, 0.00 | 22.9 22.3 6.6 | 1.91 |
| 2200 | 8.03, 0.00 | 7.79, 0.00 | 2.85, 0.00 | 22.9 22.3 6.6 | 1.87 |
| 2240 | 8.04, 0.00 | 7.80, 0.00 | 2.85, 0.00 | 22.9 22.3 6.6 | 1.85 |
| 2280 | 8.04, 0.00 | 7.80, 0.00 | 2.85, 0.00 | 22.9 22.4 6.6 | 1.89 |
| 2320 | 8.05, 0.00 | 7.81, 0.00 | 2.85, 0.00 | 22.9 22.4 6.6 | 2.10 |
| 2360 | 8.05, 0.00 | 7.81, 0.00 | 2.85, 0.00 | 22.9 22.4 6.6 | 3.05 |
| 2400 | 8.05, 0.00 | 7.81, 0.00 | 2.85, 0.00 | 22.9 22.4 6.6 | 7.54 |
| 2440 | 8.06, 0.00 | 7.82, 0.00 | 2.85, 0.00 | 22.9 22.4 6.6 | 3.62 |
| 2480 | 8.06, 0.00 | 7.82, 0.00 | 2.85, 0.00 | 22.9 22.4 6.6 | 2.05 |
| 2520 | 8.06, 0.00 | 7.82, 0.00 | 2.85, 0.00 | 23.0 22.4 6.6 | 1.65 |
| 2560 | 8.07, 0.00 | 7.83, 0.00 | 2.85, 0.00 | 23.0 22.4 6.6 | 1.47 |
| 2600 | 8.07, 0.00 | 7.83, 0.00 | 2.85, 0.00 | 23.0 22.4 6.6 | 1.37 |
| 2640 | 8.07, 0.00 | 7.83, 0.00 | 2.85, 0.00 | 23.0 22.4 6.6 | 1.29 |
| 2680 | 8.07, 0.00 | 7.83, 0.00 | 2.86, 0.00 | 23.0 22.4 6.6 | 1.24 |
| 2720 | 8.08, 0.00 | 7.84, 0.00 | 2.86, 0.00 | 23.0 22.4 6.6 | 1.19 |
| 2760 | 8.08, 0.00 | 7.84, 0.00 | 2.86, 0.00 | 23.0 22.4 6.6 | 1.14 |
| 2800 | 8.08, 0.00 | 7.84, 0.00 | 2.86, 0.00 | 23.0 22.4 6.6 | 1.10 |

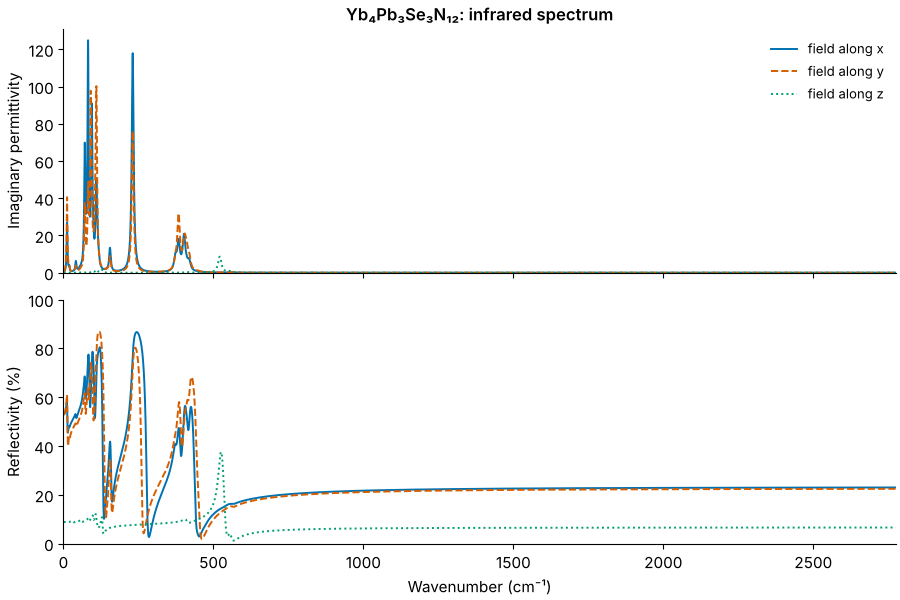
The imaginary permittivity (top) and the reflectivity at normal incidence (bottom) of polymorph F1 of Yb4Pb3Se3N12, for light polarised along each Cartesian axis. Each line has an assumed width of 3 cm⁻¹ plus 2% of its frequency.

Without damping, the widest bands of negative permittivity are 231–279 cm⁻¹ along x; 231–262 cm⁻¹ along y; 521–538 cm⁻¹ along z.

### Error bars

The whole strength is 11116 ± 35 km/mol per formula unit. Worked out again, it changes by 4.2 with every frequency raised by 3.36%, as the tests moved the first frozen mode, with its noise added in quadrature; by 34.1 with the field's response from the other k-mesh. In quadrature those give 34.3.

The error bars are numerical, and rounded up. They leave out the functional's own error, which is usually the larger, and all effects of temperature.

### Limits

Widths are assumed. Overtones, combinations, free carriers and the shifts that a powder's grains cause are left out.

